# Simulated properties of K7Na7Tl7Ag7Hg8O18, polymorph F1 (part 3 of 4)

The nominal charges in K7Na7Tl7Ag7Hg8O18 are K +1, Na +1, Tl +1, Ag +1, Hg +1 and O -2. A structure search gave the polymorphs and their orderings their names. “The learned potential” is the interatomic potential of that search. PET-MAD and PET-OMat are open learned potentials, and are named wherever they're used. Our DFT code, like VASP, is a plane-wave DFT code. These logs supplement a report on the compound, whose other calculations supply the inputs that aren't derived here.

F1-1, one ordering of polymorph F1, as relaxed in r²SCAN+rVV10 with no U, in fractional coordinates:
P1; a 8.854, b 10.853, c 11.428, α 70.9, β 82.3, γ 82.7
K 0.294 0.716 0.336
K 0.196 0.560 0.159
K 0.341 0.124 0.653
K 0.287 0.133 0.011
K 0.728 0.160 0.498
K 0.562 0.880 0.118
K 0.070 0.052 0.338
Na 0.748 0.096 0.151
Na 0.930 0.142 0.903
Na 0.203 0.281 0.389
Na 0.742 0.940 0.865
Na 0.885 0.708 0.033
Na 0.170 0.675 0.836
Na 0.278 0.435 0.624
Tl 0.440 0.296 0.159
Tl 0.958 0.291 0.624
Tl 0.496 0.414 0.393
Tl 0.942 0.363 0.161
Tl 0.407 0.837 0.890
Tl 0.477 0.005 0.381
Tl 0.586 0.238 0.791
Ag 0.772 0.511 0.297
Ag 0.585 0.521 0.107
Ag 0.503 0.512 0.770
Ag 0.385 0.795 0.566
Ag 0.830 0.510 0.685
Ag 0.691 0.365 0.943
Ag 0.998 0.528 0.454
Hg 0.065 0.892 0.073
Hg 0.016 0.966 0.676
Hg 0.745 0.634 0.850
Hg 0.680 0.847 0.623
Hg 0.844 0.820 0.322
Hg 0.041 0.714 0.583
Hg 0.630 0.610 0.499
Hg 0.069 0.406 0.873
O 0.282 0.835 0.103
O 0.125 0.272 0.777
O 0.637 0.721 0.992
O 0.510 0.317 0.598
O 0.892 0.255 0.039
O 0.494 0.036 0.863
O 0.035 0.526 0.982
O 0.072 0.132 0.539
O 0.461 0.212 0.380
O 0.937 0.669 0.258
O 0.766 0.986 0.360
O 0.957 0.809 0.816
O 0.188 0.271 0.194
O 0.303 0.617 0.681
O 0.490 0.086 0.178
O 0.248 0.475 0.407
O 0.848 0.945 0.044
O 0.817 0.139 0.736
K has 2 to 5 O at 2.53–3.10 Å; Na has 3 to 5 O at 2.22–2.60 Å; Tl has 3 O at 2.16–2.53 Å; Ag has 0 to 2 O at 2.10–2.35 Å; Hg has 0 to 2 O at 1.98–3.42 Å (uncounted ones from 2.57); Tl–Ag contacts of 2.69–2.75 Å; Ag–Ag contacts of 2.71 Å; Ag–Hg contacts of 2.63 Å.
By those neighbours, the K polyhedra share corners, edges and faces with one another and form a three-dimensional network; the Na polyhedra share corners, edges and faces with one another and form chains; the Tl polyhedra share corners and edges with one another and form isolated groups; the Ag polyhedra share corners with one another and form isolated groups; the Hg polyhedra share corners with one another and form isolated groups. All the bonds between cations and anions together form isolated groups and a three-dimensional network.

A calculation below may use another cell or other axes, or relax the structure again.

## Molecular dynamics of K7Na7Tl7Ag7Hg8O18, polymorph F1

Classical molecular dynamics in a learned interatomic potential, by velocity Verlet with stochastic rescaling of the velocities and of the cell, which sample the constant-temperature, constant-pressure ensemble. It asks whether the structure survives heat, where it melts, and how its atoms move. The nuclei are classical, which overstates the heat capacity and the expansion of light or stiffly bound atoms near room temperature, and understates their motion. The potential has no explicit electrons. The runs last tens of picoseconds in small boxes, so surviving them shows that nothing happens quickly, and says nothing of slow decomposition.

Polymorph F1 has several orderings. Only F1-1 was run, and it stands for orderings that have 100% of the weight at 300 K. No run is long enough for the orderings to come to equilibrium, so each keeps the one that it began with unless atoms are seen to move.

### The box

Relaxed again in the learned potential, the cell has 54 atoms, with a = 8.851, b = 10.806 and c = 11.495 Å, α = 70.9°, β = 82.0° and γ = 82.5°. Its volume is 18.978 Å³ per atom, the same as in r²SCAN+rVV10. This is the smallest cell with its shortest edges, and all directions below refer to it.

| Atom | Element | x | y | z |
| --- | --- | --- | --- | --- |
| 1 | O | 0.2814 | 0.8383 | 0.1050 |
| 2 | O | 0.1198 | 0.2763 | 0.7730 |
| 3 | O | 0.6337 | 0.7201 | 0.9921 |
| 4 | O | 0.5095 | 0.3163 | 0.5977 |
| 5 | O | 0.8938 | 0.2557 | 0.0364 |
| 6 | O | 0.4927 | 0.0384 | 0.8628 |
| 7 | O | 0.0364 | 0.5250 | 0.9821 |
| 8 | O | 0.0690 | 0.1358 | 0.5407 |
| 9 | O | 0.4616 | 0.2120 | 0.3795 |
| 10 | O | 0.9370 | 0.6662 | 0.2599 |
| 11 | O | 0.7696 | 0.9839 | 0.3602 |
| 12 | O | 0.9548 | 0.8078 | 0.8087 |
| 13 | O | 0.1888 | 0.2720 | 0.1956 |
| 14 | O | 0.2995 | 0.6199 | 0.6802 |
| 15 | O | 0.4921 | 0.0851 | 0.1817 |
| 16 | O | 0.2523 | 0.4767 | 0.4053 |
| 17 | O | 0.8500 | 0.9431 | 0.0430 |
| 18 | O | 0.8146 | 0.1418 | 0.7352 |
| 19 | Na | 0.7515 | 0.0956 | 0.1507 |
| 20 | Na | 0.9294 | 0.1415 | 0.9015 |
| 21 | Na | 0.2018 | 0.2826 | 0.3895 |
| 22 | Na | 0.7413 | 0.9413 | 0.8638 |
| 23 | Na | 0.8831 | 0.7073 | 0.0311 |
| 24 | Na | 0.1720 | 0.6770 | 0.8385 |
| 25 | Na | 0.2785 | 0.4360 | 0.6235 |
| 26 | K | 0.2946 | 0.7180 | 0.3363 |
| 27 | K | 0.1955 | 0.5587 | 0.1601 |
| 28 | K | 0.3380 | 0.1236 | 0.6543 |
| 29 | K | 0.2876 | 0.1359 | 0.0132 |
| 30 | K | 0.7273 | 0.1587 | 0.5000 |
| 31 | K | 0.5637 | 0.8815 | 0.1168 |
| 32 | K | 0.0718 | 0.0530 | 0.3416 |
| 33 | Ag | 0.7765 | 0.5027 | 0.2986 |
| 34 | Ag | 0.5854 | 0.5170 | 0.1103 |
| 35 | Ag | 0.5027 | 0.5121 | 0.7674 |
| 36 | Ag | 0.3896 | 0.7944 | 0.5630 |
| 37 | Ag | 0.8265 | 0.5160 | 0.6831 |
| 38 | Ag | 0.6881 | 0.3636 | 0.9420 |
| 39 | Ag | 0.9997 | 0.5314 | 0.4559 |
| 40 | Hg | 0.0653 | 0.8914 | 0.0754 |
| 41 | Hg | 0.0134 | 0.9684 | 0.6746 |
| 42 | Hg | 0.7348 | 0.6332 | 0.8511 |
| 43 | Hg | 0.6850 | 0.8406 | 0.6196 |
| 44 | Hg | 0.8452 | 0.8165 | 0.3233 |
| 45 | Hg | 0.0463 | 0.7100 | 0.5893 |
| 46 | Hg | 0.6316 | 0.6042 | 0.4960 |
| 47 | Hg | 0.0646 | 0.4075 | 0.8709 |
| 48 | Tl | 0.4405 | 0.2943 | 0.1628 |
| 49 | Tl | 0.9538 | 0.2948 | 0.6241 |
| 50 | Tl | 0.4970 | 0.4130 | 0.3949 |
| 51 | Tl | 0.9447 | 0.3630 | 0.1566 |
| 52 | Tl | 0.4055 | 0.8402 | 0.8931 |
| 53 | Tl | 0.4833 | 0.0049 | 0.3813 |
| 54 | Tl | 0.5841 | 0.2392 | 0.7880 |

It was repeated 2×2×2 times, which gives 432 atoms and a box 17.5 Å wide at its narrowest. The time step was 2 fs, set by the lightest atom.

### Heating until it flows

Three independent runs began at 100 K and were heated at 20 K/ps at zero pressure, with the cell free to change size and shape. The first run's table has every element. Each row is a mean over 2 ps. An element's order is the projection of its 20 strongest Bragg amplitudes on those of the crystal at rest, Re Σ F(hkl) F₀(hkl)* / Σ |F₀(hkl)|². Vibration lowers it gently, and melting takes it to 0. Its move is the mean squared shift, in Å², of its atoms' mean positions since two rows before. The order counts as lost from where its mean over the atoms stays under 0.25, which sliding layers or turning groups can bring about too. The box flows from where every element's move stays over 1.5 Å².

| T (K) | Enthalpy (meV/atom) | V (Å³/atom) | O order | Na order | K order | Ag order | Hg order | Tl order | Mean order | O move | Na move | K move | Ag move | Hg move | Tl move |
| --- | --- | --- | --- | --- | --- | --- | --- | --- | --- | --- | --- | --- | --- | --- | --- |
| 120 | 0.0 | 19.192 | 0.99 | 0.99 | 0.98 | 0.97 | 0.97 | 0.99 | 0.98 | 0.00 | 0.00 | 0.00 | 0.00 | 0.00 | 0.00 |
| 160 | 10.1 | 19.147 | 0.98 | 0.98 | 0.98 | 0.97 | 0.97 | 0.99 | 0.98 | 0.00 | 0.00 | 0.00 | 0.00 | 0.00 | 0.00 |
| 200 | 21.7 | 19.303 | 0.97 | 0.97 | 0.97 | 0.96 | 0.96 | 0.98 | 0.97 | 0.00 | 0.00 | 0.00 | 0.01 | 0.01 | 0.00 |
| 240 | 34.0 | 19.283 | 0.97 | 0.96 | 0.96 | 0.94 | 0.95 | 0.97 | 0.96 | 0.00 | 0.00 | 0.00 | 0.01 | 0.01 | 0.00 |
| 280 | 41.8 | 19.406 | 0.97 | 0.96 | 0.96 | 0.94 | 0.95 | 0.97 | 0.96 | 0.00 | 0.00 | 0.00 | 0.00 | 0.01 | 0.00 |
| 320 | 55.0 | 19.382 | 0.97 | 0.95 | 0.95 | 0.93 | 0.94 | 0.97 | 0.95 | 0.01 | 0.01 | 0.01 | 0.01 | 0.01 | 0.01 |
| 360 | 64.3 | 19.462 | 0.95 | 0.94 | 0.94 | 0.92 | 0.92 | 0.96 | 0.94 | 0.01 | 0.01 | 0.01 | 0.01 | 0.02 | 0.00 |
| 400 | 76.9 | 19.510 | 0.94 | 0.94 | 0.92 | 0.89 | 0.90 | 0.96 | 0.93 | 0.01 | 0.01 | 0.01 | 0.02 | 0.02 | 0.01 |
| 440 | 86.7 | 19.591 | 0.94 | 0.93 | 0.92 | 0.90 | 0.91 | 0.96 | 0.93 | 0.01 | 0.01 | 0.01 | 0.02 | 0.02 | 0.01 |
| 480 | 96.0 | 19.694 | 0.93 | 0.92 | 0.90 | 0.87 | 0.89 | 0.95 | 0.91 | 0.02 | 0.01 | 0.02 | 0.02 | 0.03 | 0.01 |
| 520 | 108.6 | 19.713 | 0.92 | 0.92 | 0.89 | 0.86 | 0.88 | 0.95 | 0.91 | 0.01 | 0.01 | 0.01 | 0.02 | 0.02 | 0.01 |
| 560 | 120.8 | 19.835 | 0.91 | 0.91 | 0.87 | 0.84 | 0.87 | 0.93 | 0.89 | 0.03 | 0.02 | 0.03 | 0.03 | 0.04 | 0.02 |
| 600 | 130.9 | 19.785 | 0.89 | 0.90 | 0.86 | 0.77 | 0.83 | 0.92 | 0.87 | 0.05 | 0.03 | 0.05 | 0.09 | 0.06 | 0.04 |
| 640 | 146.6 | 19.952 | 0.85 | 0.88 | 0.82 | 0.73 | 0.81 | 0.90 | 0.83 | 0.05 | 0.03 | 0.07 | 0.08 | 0.06 | 0.04 |
| 680 | 158.3 | 20.053 | 0.85 | 0.85 | 0.82 | 0.73 | 0.83 | 0.91 | 0.84 | 0.09 | 0.05 | 0.09 | 0.15 | 0.08 | 0.07 |
| 720 | 171.6 | 20.236 | 0.84 | 0.86 | 0.81 | 0.74 | 0.82 | 0.90 | 0.83 | 0.07 | 0.04 | 0.12 | 0.20 | 0.10 | 0.06 |
| 760 | 189.1 | 20.390 | 0.84 | 0.84 | 0.80 | 0.68 | 0.81 | 0.89 | 0.82 | 0.10 | 0.04 | 0.09 | 0.19 | 0.07 | 0.08 |
| 800 | 198.8 | 20.444 | 0.86 | 0.86 | 0.77 | 0.71 | 0.80 | 0.89 | 0.82 | 0.08 | 0.05 | 0.13 | 0.23 | 0.12 | 0.08 |
| 840 | 209.7 | 20.426 | 0.83 | 0.83 | 0.78 | 0.68 | 0.78 | 0.88 | 0.81 | 0.14 | 0.07 | 0.14 | 0.39 | 0.17 | 0.10 |
| 880 | 219.2 | 20.547 | 0.80 | 0.80 | 0.76 | 0.66 | 0.76 | 0.86 | 0.78 | 0.12 | 0.08 | 0.11 | 0.31 | 0.14 | 0.07 |
| 920 | 242.8 | 20.888 | 0.73 | 0.74 | 0.69 | 0.53 | 0.66 | 0.80 | 0.70 | 0.29 | 0.18 | 0.28 | 0.95 | 0.43 | 0.25 |
| 960 | 252.0 | 20.933 | 0.67 | 0.72 | 0.68 | 0.46 | 0.63 | 0.81 | 0.66 | 0.33 | 0.21 | 0.24 | 0.98 | 0.41 | 0.16 |
| 1000 | 270.9 | 21.128 | 0.64 | 0.64 | 0.60 | 0.43 | 0.56 | 0.72 | 0.61 | 0.47 | 0.38 | 0.45 | 1.00 | 0.84 | 0.33 |
| 1040 | 284.1 | 21.411 | 0.56 | 0.60 | 0.54 | 0.40 | 0.51 | 0.68 | 0.55 | 0.54 | 0.38 | 0.50 | 1.51 | 0.92 | 0.43 |
| 1080 | 308.8 | 21.736 | 0.49 | 0.52 | 0.44 | 0.29 | 0.41 | 0.63 | 0.47 | 0.84 | 0.79 | 1.09 | 2.46 | 1.17 | 0.75 |
| 1120 | 344.0 | 22.317 | 0.30 | 0.36 | 0.32 | 0.10 | 0.29 | 0.50 | 0.31 | 1.47 | 1.73 | 1.26 | 1.84 | 1.16 | 0.96 |
| 1160 | 360.6 | 22.966 | 0.13 | 0.19 | 0.18 | 0.11 | 0.17 | 0.30 | 0.17 | 2.70 | 2.38 | 2.68 | 2.64 | 2.45 | 1.61 |
| 1200 | 375.2 | 23.436 | 0.04 | 0.10 | 0.07 | 0.12 | 0.14 | 0.14 | 0.09 | 4.41 | 4.71 | 4.68 | 5.02 | 4.40 | 2.96 |
| 1240 | 401.4 | 24.318 | 0.04 | 0.06 | 0.01 | 0.03 | 0.07 | 0.09 | 0.05 | 5.11 | 5.28 | 7.10 | 7.34 | 6.10 | 4.48 |
| 1280 | 420.3 | 24.933 | 0.05 | 0.07 | 0.03 | 0.03 | 0.02 | 0.09 | 0.05 | 6.04 | 6.47 | 5.61 | 6.38 | 6.91 | 4.84 |
| 1320 | 437.4 | 24.885 | 0.00 | 0.06 | -0.01 | 0.06 | 0.03 | 0.05 | 0.03 | 6.74 | 7.71 | 7.46 | 7.23 | 8.12 | 6.74 |
| 1360 | 450.0 | 24.627 | 0.02 | -0.01 | 0.00 | 0.02 | 0.04 | 0.00 | 0.01 | 7.13 | 9.14 | 7.00 | 7.17 | 9.81 | 7.87 |

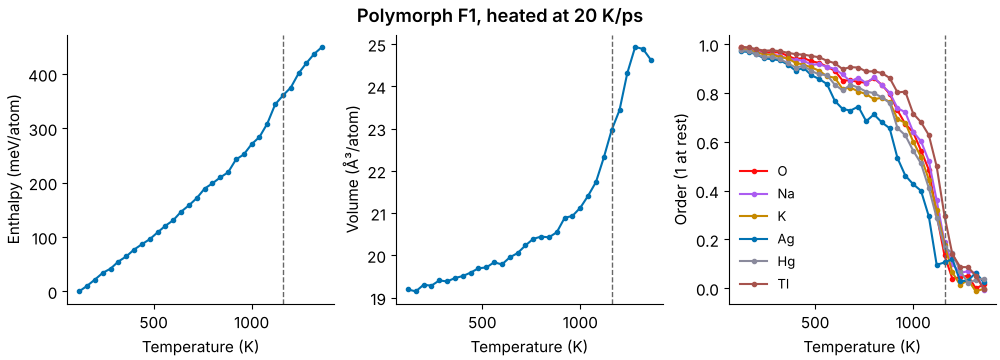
The enthalpy (from the first point), volume and each element's order as polymorph F1 is heated at 20 K/ps in the learned potential. The dashed line, at 1160 K, is where the order's mean over the atoms falls under 0.25 for good.

Heated at 20 K/ps, the crystal lost its order at about 1160 K and flowed from there. A perfect crystal with no surface superheats at this rate, so it would melt below where it flowed.

Another run, with the order's mean over the atoms, and the least move among the elements:

| T (K) | Enthalpy (meV/atom) | V (Å³/atom) | Mean order | Move |
| --- | --- | --- | --- | --- |
| 120 | 0.0 | 19.137 | 0.98 | 0.00 |
| 160 | 10.0 | 19.169 | 0.98 | 0.00 |
| 200 | 19.8 | 19.234 | 0.97 | 0.00 |
| 240 | 31.4 | 19.226 | 0.97 | 0.00 |
| 280 | 43.4 | 19.294 | 0.96 | 0.00 |
| 320 | 54.6 | 19.440 | 0.95 | 0.00 |
| 360 | 64.5 | 19.504 | 0.94 | 0.00 |
| 400 | 76.3 | 19.497 | 0.94 | 0.00 |
| 440 | 85.3 | 19.518 | 0.93 | 0.01 |
| 480 | 93.2 | 19.591 | 0.92 | 0.01 |
| 520 | 108.9 | 19.701 | 0.92 | 0.01 |
| 560 | 120.3 | 19.869 | 0.90 | 0.01 |
| 600 | 130.3 | 20.038 | 0.89 | 0.02 |
| 640 | 139.5 | 19.976 | 0.88 | 0.02 |
| 680 | 151.4 | 19.999 | 0.87 | 0.04 |
| 720 | 172.6 | 20.115 | 0.84 | 0.04 |
| 760 | 183.5 | 20.417 | 0.82 | 0.06 |
| 800 | 192.1 | 20.466 | 0.82 | 0.07 |
| 840 | 203.1 | 20.476 | 0.83 | 0.08 |
| 880 | 215.8 | 20.545 | 0.77 | 0.07 |
| 920 | 234.8 | 20.670 | 0.75 | 0.14 |
| 960 | 240.6 | 20.679 | 0.75 | 0.12 |
| 1000 | 268.0 | 21.197 | 0.64 | 0.29 |
| 1040 | 292.8 | 21.513 | 0.46 | 0.73 |
| 1080 | 320.5 | 21.954 | 0.28 | 1.05 |
| 1120 | 335.0 | 22.417 | 0.16 | 2.04 |
| 1160 | 347.2 | 22.685 | 0.09 | 2.41 |
| 1200 | 377.1 | 23.701 | 0.09 | 2.61 |
| 1240 | 402.0 | 23.820 | 0.06 | 4.17 |
| 1280 | 409.4 | 24.145 | 0.03 | 4.98 |

Another run, with the order's mean over the atoms, and the least move among the elements:

| T (K) | Enthalpy (meV/atom) | V (Å³/atom) | Mean order | Move |
| --- | --- | --- | --- | --- |
| 120 | 0.0 | 19.130 | 0.98 | 0.00 |
| 160 | 9.3 | 19.149 | 0.98 | 0.00 |
| 200 | 20.8 | 19.244 | 0.97 | 0.00 |
| 240 | 31.4 | 19.303 | 0.96 | 0.00 |
| 280 | 40.8 | 19.378 | 0.96 | 0.00 |
| 320 | 52.4 | 19.490 | 0.95 | 0.01 |
| 360 | 62.6 | 19.405 | 0.94 | 0.00 |
| 400 | 73.4 | 19.587 | 0.94 | 0.00 |
| 440 | 86.4 | 19.649 | 0.92 | 0.01 |
| 480 | 93.5 | 19.701 | 0.91 | 0.01 |
| 520 | 109.6 | 19.683 | 0.90 | 0.01 |
| 560 | 116.0 | 19.742 | 0.87 | 0.03 |
| 600 | 133.2 | 19.783 | 0.88 | 0.02 |
| 640 | 140.0 | 19.944 | 0.88 | 0.05 |
| 680 | 150.7 | 19.987 | 0.88 | 0.03 |
| 720 | 169.7 | 20.043 | 0.86 | 0.04 |
| 760 | 176.9 | 20.111 | 0.84 | 0.04 |
| 800 | 190.8 | 20.228 | 0.84 | 0.04 |
| 840 | 207.1 | 20.406 | 0.78 | 0.07 |
| 880 | 222.1 | 20.620 | 0.76 | 0.08 |
| 920 | 236.2 | 20.855 | 0.73 | 0.16 |
| 960 | 252.9 | 20.923 | 0.68 | 0.21 |
| 1000 | 260.4 | 20.774 | 0.63 | 0.30 |
| 1040 | 276.6 | 21.050 | 0.59 | 0.30 |
| 1080 | 288.9 | 21.215 | 0.57 | 0.40 |
| 1120 | 301.6 | 21.450 | 0.51 | 0.37 |
| 1160 | 323.7 | 22.182 | 0.39 | 0.74 |
| 1200 | 360.6 | 22.518 | 0.31 | 1.14 |
| 1240 | 385.7 | 22.917 | 0.18 | 1.96 |
| 1280 | 405.4 | 23.671 | 0.08 | 4.89 |
| 1320 | 440.8 | 23.881 | 0.05 | 6.12 |
| 1360 | 440.8 | 23.841 | 0.02 | 7.40 |
| 1400 | 454.5 | 24.366 | -0.01 | 7.71 |
| 1440 | 472.7 | 25.208 | 0.01 | 7.21 |

Read in the same way, the runs give:

| Run | Order lost (K) | Flows (K) |
| --- | --- | --- |
| 1 | 1160 | 1160 |
| 2 | 1120 | 1120 |
| 3 | 1240 | 1240 |

Over 3 independent heating runs the order was lost at 1173 ± 35 K. That error is the runs' scatter, and leaves out the potential's own. It is the standard error of the mean, or half the step between rows if that is larger.

### The crystal beside its own melt

A second copy of the box was melted, and cooled to 840 K. That melt and the crystal were each followed there for 8 ps at zero pressure. The enthalpy is from the crystal at rest. Errors are from five blocks, and are doubled, since blocks so short are correlated.

|  | Enthalpy (meV/atom) | V (Å³/atom) |
| --- | --- | --- |
| Crystal | 239.3 ± 4.7 | 20.556 ± 0.125 |
| Melt | 293.7 ± 4.2 | 22.539 ± 0.213 |

So the heat of melting at that temperature is 293.7 − 239.3 = 54 ± 6 meV per atom, and the volume changes by 22.539/20.556 − 1 = 10%. A melt that is thick at that temperature may not have had time to settle, which those errors leave out.

A surface takes away the barrier to melting, so such a melt was stacked on a slab of the crystal 44.4 Å thick, cut across the c axis where that leaves the least dipole. That gave 1296 atoms, 69.8 Å long, with two interfaces of 397 Å². Copies settled for 4 ps at each temperature and then ran for 40 ps at zero pressure. Melting takes up heat and freezing gives it out, so the enthalpy shows which side grows. The table has it in meV per atom, from the mean of each run's first three values.

| Time (ps) | 670 K | 760 K | 840 K | 920 K | 1010 K | 1090 K |
| --- | --- | --- | --- | --- | --- | --- |
| 1 | 2.2 | -2.2 | 5.6 | -2.4 | -1.7 | -4.8 |
| 3 | -0.1 | -0.1 | -3.3 | 3.2 | 3.8 | -0.9 |
| 5 | -2.1 | 2.3 | -2.2 | -0.8 | -2.1 | 5.7 |
| 7 | -1.1 | -2.3 | -1.8 | 0.0 | 4.5 | 0.9 |
| 9 | -1.3 | -1.6 | -3.7 | 0.1 | 6.8 | 0.9 |
| 11 | -3.9 | 0.2 | 3.9 | 1.8 | 4.8 | 5.7 |
| 13 | -3.7 | -4.3 | 7.5 | -1.9 | 2.5 | 6.0 |
| 15 | -4.7 | -6.8 | 5.8 | -1.7 | 7.5 | 5.2 |
| 17 | -1.3 | -3.1 | 1.7 | 4.1 | 15.1 | 11.3 |
| 19 | -5.0 | -2.1 | -2.5 | 2.6 | 7.8 | 10.5 |
| 21 | -4.9 | -0.8 | 3.1 | 6.5 | 12.2 | 9.3 |
| 23 | -2.7 | -0.3 | 0.4 | -1.5 | 11.5 | 19.1 |
| 25 | -5.2 | -0.1 | 0.7 | -3.3 | 11.7 | 19.4 |
| 27 | -6.2 | -4.8 | 3.5 | 2.4 | 10.9 | 17.7 |
| 29 | -5.4 | -3.7 | 3.1 | 9.4 | 15.3 | 8.7 |
| 31 | -5.6 | -0.4 | 4.1 | 9.1 | 13.0 | 12.3 |
| 33 | -2.5 | -2.5 | 7.3 | 5.5 | 20.1 | 8.0 |
| 35 | -2.5 | -0.3 | 4.1 | 11.1 | 16.7 | 8.1 |
| 37 | -3.2 | -3.3 | 10.6 | 8.1 | 15.9 | 14.8 |
| 39 | -2.0 | -7.2 | 11.5 | 5.7 | 16.1 | 7.3 |

The mean of the last three values, over the heat of melting of 54 meV per atom, is the run's rise, which is about the share of the box that melted between those times. It misses what melted sooner, so it can be small in a hot run whose slab has gone. Its error is from the scatter between successive values, taken 1.6 times since they are correlated. The table also gives the share of each element's atoms in the slab that ended within 1.5 Å of where they began, and the share of the melt's atoms within 0.7 Å of the crystal's lattice, carried on beyond its faces, at the start and at the end. A run melts if its rise is over 6% and over twice its error. If instead no element kept 30% of its places, its slab counts as gone, by melting while it settled, provided that a colder run melted. Otherwise it has only left its places, as sliding would do too. It grows if half the melt ends on the lattice, or if the enthalpy fell by 6% and the share on the lattice rose by 10 points, since a cold melt also gives out heat by relaxing.

| T (K) | Rise (%) | O kept (%) | Na kept (%) | K kept (%) | Ag kept (%) | Hg kept (%) | Tl kept (%) | Melt on the lattice (%) | Verdict |
| --- | --- | --- | --- | --- | --- | --- | --- | --- | --- |
| 670 | -5 ± 3 | 89 | 89 | 83 | 80 | 84 | 91 | 2 to 2 | steady |
| 760 | -7 ± 5 | 77 | 80 | 71 | 54 | 65 | 78 | 1 to 1 | steady |
| 840 | 16 ± 7 | 67 | 62 | 57 | 46 | 55 | 74 | 2 to 1 | melts |
| 920 | 15 ± 7 | 12 | 16 | 12 | 6 | 12 | 21 | 3 to 2 | melts |
| 1010 | 30 ± 7 | 5 | 2 | 2 | 4 | 6 | 4 | 2 to 2 | melts |
| 1090 | 19 ± 8 | 3 | 0 | 6 | 2 | 4 | 2 | 1 to 2 | melts |

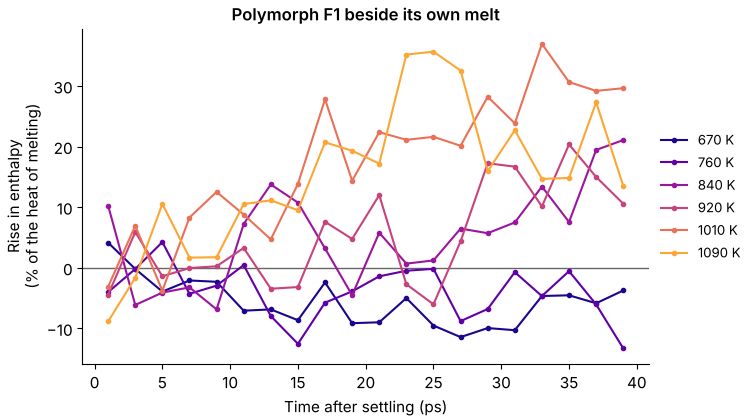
The enthalpy of a box of polymorph F1 and its melt against time, at 6 temperatures, from each run's start and as a share of the heat of melting. A rising line is melting, and a falling one is growth or a relaxing melt. A level line is a slab that neither melts nor grows, or one that has already gone.

Beside its own melt it melted from 840 K, and at 760 K did not clearly melt in 40 ps. It was never seen to grow, so the melting point may be well below 840 K, and below runs in which the slab stood. A complex crystal grows far more slowly than it melts, and a slab this thin can melt a little below the bulk. This is melting to a liquid of the same composition, and a real sample may first split into other compounds, which takes longer than any of these runs.

### Runs at fixed temperatures

Independent runs began from the crystal at rest. Each settled for 10 ps and was measured for 20 ps at zero pressure, and then ran for 20 ps in its mean cell with a weak thermostat, so that the vibrations are undisturbed. The temperatures were chosen from the runs above. The enthalpy is measured from the crystal at rest, and errors are from five blocks.

| T set (K) | T found (K) | Enthalpy (meV/atom) | V (Å³/atom) | a (Å) | b (Å) | c (Å) | α (°) | β (°) | γ (°) |
| --- | --- | --- | --- | --- | --- | --- | --- | --- | --- |
| 300 | 295 | 78.2 ± 0.5 | 19.372 ± 0.008 | 8.914 ± 0.008 | 10.930 ± 0.012 | 11.545 ± 0.018 | 71.00 ± 0.10 | 81.51 ± 0.06 | 81.61 ± 0.15 |
| 425 | 426 | 114.2 ± 1.4 | 19.585 ± 0.029 | 8.981 ± 0.019 | 10.953 ± 0.011 | 11.541 ± 0.008 | 71.08 ± 0.11 | 82.01 ± 0.12 | 81.77 ± 0.11 |
| 550 | 548 | 148.9 ± 1.2 | 19.824 ± 0.015 | 8.973 ± 0.007 | 11.012 ± 0.015 | 11.620 ± 0.008 | 71.55 ± 0.15 | 81.50 ± 0.10 | 81.28 ± 0.19 |
| 650 | 644 | 178.2 ± 2.8 | 20.010 ± 0.055 | 9.040 ± 0.016 | 11.037 ± 0.022 | 11.604 ± 0.017 | 71.50 ± 0.07 | 81.62 ± 0.15 | 81.88 ± 0.30 |
| 775 | 781 | 226.0 ± 3.0 | 20.560 ± 0.095 | 9.188 ± 0.028 | 11.205 ± 0.044 | 11.523 ± 0.025 | 71.98 ± 0.13 | 81.98 ± 0.27 | 81.62 ± 0.22 |

A run that is still changing shows a drift. These are successive tenths of each measured stretch, as the enthalpy in meV per atom and V in Å³ per atom.

| Tenth | 300 K | 425 K | 550 K | 650 K | 775 K |
| --- | --- | --- | --- | --- | --- |
| 1 | 78.5, 19.385 | 111.9, 19.500 | 145.9, 19.756 | 175.7, 20.048 | 221.4, 20.417 |
| 2 | 76.6, 19.340 | 113.2, 19.504 | 147.6, 19.886 | 169.8, 19.924 | 218.2, 20.307 |
| 3 | 77.9, 19.329 | 112.7, 19.522 | 146.8, 19.859 | 177.2, 19.988 | 221.0, 20.223 |
| 4 | 78.5, 19.372 | 109.6, 19.558 | 149.7, 19.825 | 175.2, 19.778 | 220.3, 20.425 |
| 5 | 79.0, 19.338 | 110.5, 19.615 | 149.2, 19.851 | 175.0, 19.881 | 225.1, 20.587 |
| 6 | 79.5, 19.396 | 113.7, 19.638 | 147.6, 19.831 | 181.7, 19.973 | 226.9, 20.700 |
| 7 | 78.0, 19.388 | 116.4, 19.633 | 155.9, 19.733 | 191.0, 20.216 | 222.8, 20.616 |
| 8 | 75.3, 19.381 | 117.8, 19.689 | 151.0, 19.801 | 186.4, 20.176 | 230.6, 20.676 |
| 9 | 78.5, 19.415 | 117.9, 19.627 | 150.0, 19.841 | 175.7, 20.181 | 239.4, 20.878 |
| 10 | 80.0, 19.375 | 118.0, 19.568 | 145.2, 19.851 | 174.3, 19.935 | 234.3, 20.774 |

Straight lines were put through the runs at 300, 425 and 550 K. They take the two coldest runs, and further ones for as long as the framework stands, no element diffuses and the relaxed frame stays within 3 meV per atom of the coldest's (below). A line's slope is Σ (T − T̄) y / Σ (T − T̄)², where T is the temperature found and Σ (T − T̄)² = 32018 K². With y = ln V, the volume's expansion is 2.913/32018 = 91 ± 4 × 10⁻⁶/K. The same for a, b and c gives 26 ± 18, 29 ± 8 and 25 ± 17 × 10⁻⁶/K. With y the enthalpy in meV, the heat capacity is 8946/32018 = 0.2794 meV/K per atom, or 3.24 ± 0.06 k. The errors are from the blocks' errors, or from the points' scatter about the line where that is larger. These are means over that range with classical nuclei, and a classical harmonic crystal has exactly 3 k.

### Whether it survives

The last frame of each run was relaxed at 0 K, cell and all. A crystal that only vibrated returns to its starting energy, one that gathered defects ends above it, and an end below it is a lower structure or distortion that this box can hold. The framework counts as standing if the order's mean over the atoms is over 0.2 and some element's is over 0.3.

| T (K) | O order | Na order | K order | Ag order | Hg order | Tl order | Mean order | Relaxed energy (meV/atom) | Relaxed V (Å³/atom) | Atoms off their sites |
| --- | --- | --- | --- | --- | --- | --- | --- | --- | --- | --- |
| 300 | 0.96 | 0.95 | 0.95 | 0.93 | 0.94 | 0.97 | 0.95 | 0.0 | 18.974 | 0 |
| 425 | 0.94 | 0.94 | 0.92 | 0.89 | 0.91 | 0.96 | 0.93 | 0.0 | 18.976 | 0 |
| 550 | 0.91 | 0.91 | 0.88 | 0.83 | 0.87 | 0.94 | 0.89 | 0.6 | 18.980 | 1 O, 1 Ag |
| 650 | 0.83 | 0.85 | 0.81 | 0.61 | 0.72 | 0.88 | 0.79 | 4.5 | 19.160 | 16 O, 2 Na, 5 K, 13 Ag, 11 Hg, 6 Tl |
| 775 | 0.65 | 0.64 | 0.53 | 0.37 | 0.44 | 0.71 | 0.57 | 12.8 | 19.482 | 51 O, 16 Na, 23 K, 31 Ag, 37 Hg, 20 Tl |

The framework stood for 50 ps at 300, 425, 550, 650 and 775 K. Relaxed at 0 K, the last frame from 300 and 425 K returned to the starting structure. That from 775 K ended 12.8 meV per atom above the starting structure, with 178 atoms more than 0.7 Å from any starting site of their element, and 550 and 650 K gave a higher state too. Most O atoms were at some time over 1 Å from their first site at 775 K, though no D was resolved. Wide swings, groups that turn or tilt, and a few hops can each do that. Most K atoms were at some time over 1 Å from their first site at 775 K, though no D was resolved. Wide swings, groups that turn or tilt, and a few hops can each do that. Ag changed place at 775 K without travelling far, whether by hops, by groups that turn or by a part that slid. Hg changed place at 775 K without travelling far, whether by hops, by groups that turn or by a part that slid. Most Tl atoms were at some time over 1 Å from their first site at 775 K, though no D was resolved. Wide swings, groups that turn or tilt, and a few hops can each do that.

### Thermal motion

The atoms' paths were followed over the last 40 ps of each run.

The mean squared displacement of O, in Å²:

| Time (ps) | 300 K | 425 K | 550 K | 650 K | 775 K |
| --- | --- | --- | --- | --- | --- |
| 0.05 | 0.055 | 0.080 | 0.102 | 0.123 | 0.152 |
| 0.10 | 0.073 | 0.108 | 0.145 | 0.177 | 0.231 |
| 0.15 | 0.084 | 0.123 | 0.166 | 0.204 | 0.273 |
| 0.25 | 0.108 | 0.157 | 0.215 | 0.263 | 0.359 |
| 0.45 | 0.129 | 0.188 | 0.265 | 0.332 | 0.477 |
| 0.75 | 0.129 | 0.192 | 0.270 | 0.348 | 0.526 |
| 1.35 | 0.123 | 0.191 | 0.266 | 0.353 | 0.564 |
| 2.30 | 0.122 | 0.186 | 0.266 | 0.358 | 0.601 |
| 4.00 | 0.119 | 0.189 | 0.267 | 0.380 | 0.651 |
| 6.00 | 0.121 | 0.187 | 0.264 | 0.390 | 0.700 |
| 8.00 | 0.117 | 0.181 | 0.263 | 0.392 | 0.735 |
| 10.00 | 0.116 | 0.182 | 0.267 | 0.401 | 0.787 |
| 12.00 | 0.124 | 0.186 | 0.257 | 0.405 | 0.810 |
| 14.00 | 0.120 | 0.186 | 0.259 | 0.417 | 0.855 |
| 16.00 | 0.118 | 0.171 | 0.262 | 0.395 | 0.846 |

The mean squared displacement of Na, in Å²:

| Time (ps) | 300 K | 425 K | 550 K | 650 K | 775 K |
| --- | --- | --- | --- | --- | --- |
| 0.05 | 0.059 | 0.083 | 0.108 | 0.128 | 0.158 |
| 0.10 | 0.103 | 0.147 | 0.196 | 0.238 | 0.313 |
| 0.15 | 0.092 | 0.133 | 0.183 | 0.230 | 0.322 |
| 0.25 | 0.103 | 0.150 | 0.206 | 0.258 | 0.365 |
| 0.45 | 0.125 | 0.178 | 0.251 | 0.317 | 0.464 |
| 0.75 | 0.127 | 0.183 | 0.259 | 0.329 | 0.517 |
| 1.35 | 0.123 | 0.184 | 0.255 | 0.325 | 0.554 |
| 2.30 | 0.123 | 0.180 | 0.256 | 0.330 | 0.581 |
| 4.00 | 0.119 | 0.184 | 0.261 | 0.344 | 0.643 |
| 6.00 | 0.122 | 0.178 | 0.253 | 0.354 | 0.709 |
| 8.00 | 0.118 | 0.182 | 0.257 | 0.352 | 0.782 |
| 10.00 | 0.120 | 0.181 | 0.247 | 0.369 | 0.846 |
| 12.00 | 0.121 | 0.194 | 0.259 | 0.360 | 0.903 |
| 14.00 | 0.114 | 0.181 | 0.252 | 0.359 | 0.969 |
| 16.00 | 0.128 | 0.175 | 0.270 | 0.358 | 1.001 |

The mean squared displacement of K, in Å²:

| Time (ps) | 300 K | 425 K | 550 K | 650 K | 775 K |
| --- | --- | --- | --- | --- | --- |
| 0.05 | 0.043 | 0.060 | 0.076 | 0.091 | 0.110 |
| 0.10 | 0.118 | 0.167 | 0.212 | 0.256 | 0.313 |
| 0.15 | 0.159 | 0.225 | 0.293 | 0.356 | 0.446 |
| 0.25 | 0.156 | 0.224 | 0.309 | 0.382 | 0.506 |
| 0.45 | 0.168 | 0.247 | 0.341 | 0.432 | 0.606 |
| 0.75 | 0.175 | 0.253 | 0.347 | 0.461 | 0.681 |
| 1.35 | 0.163 | 0.250 | 0.336 | 0.465 | 0.744 |
| 2.30 | 0.165 | 0.244 | 0.337 | 0.484 | 0.792 |
| 4.00 | 0.165 | 0.248 | 0.346 | 0.509 | 0.904 |
| 6.00 | 0.160 | 0.247 | 0.320 | 0.546 | 1.047 |
| 8.00 | 0.155 | 0.235 | 0.357 | 0.557 | 1.141 |
| 10.00 | 0.158 | 0.238 | 0.326 | 0.562 | 1.226 |
| 12.00 | 0.169 | 0.245 | 0.325 | 0.556 | 1.361 |
| 14.00 | 0.155 | 0.226 | 0.362 | 0.560 | 1.438 |
| 16.00 | 0.162 | 0.233 | 0.340 | 0.548 | 1.409 |

The mean squared displacement of Ag, in Å²:

| Time (ps) | 300 K | 425 K | 550 K | 650 K | 775 K |
| --- | --- | --- | --- | --- | --- |
| 0.05 | 0.016 | 0.023 | 0.030 | 0.035 | 0.042 |
| 0.10 | 0.052 | 0.075 | 0.098 | 0.115 | 0.139 |
| 0.15 | 0.089 | 0.130 | 0.171 | 0.201 | 0.245 |
| 0.25 | 0.138 | 0.203 | 0.274 | 0.328 | 0.420 |
| 0.45 | 0.168 | 0.252 | 0.357 | 0.447 | 0.640 |
| 0.75 | 0.167 | 0.253 | 0.369 | 0.488 | 0.786 |
| 1.35 | 0.155 | 0.248 | 0.372 | 0.497 | 0.918 |
| 2.30 | 0.153 | 0.235 | 0.370 | 0.516 | 1.093 |
| 4.00 | 0.150 | 0.241 | 0.366 | 0.564 | 1.321 |
| 6.00 | 0.149 | 0.244 | 0.367 | 0.616 | 1.562 |
| 8.00 | 0.149 | 0.233 | 0.360 | 0.635 | 1.876 |
| 10.00 | 0.147 | 0.238 | 0.356 | 0.671 | 2.118 |
| 12.00 | 0.151 | 0.235 | 0.367 | 0.699 | 2.454 |
| 14.00 | 0.155 | 0.228 | 0.357 | 0.713 | 2.789 |
| 16.00 | 0.147 | 0.227 | 0.364 | 0.707 | 3.105 |

The mean squared displacement of Hg, in Å²:

| Time (ps) | 300 K | 425 K | 550 K | 650 K | 775 K |
| --- | --- | --- | --- | --- | --- |
| 0.05 | 0.009 | 0.013 | 0.017 | 0.019 | 0.024 |
| 0.10 | 0.032 | 0.045 | 0.059 | 0.068 | 0.085 |
| 0.15 | 0.061 | 0.086 | 0.115 | 0.132 | 0.166 |
| 0.25 | 0.119 | 0.168 | 0.226 | 0.262 | 0.338 |
| 0.45 | 0.171 | 0.245 | 0.331 | 0.404 | 0.564 |
| 0.75 | 0.178 | 0.258 | 0.344 | 0.447 | 0.686 |
| 1.35 | 0.155 | 0.243 | 0.321 | 0.438 | 0.775 |
| 2.30 | 0.151 | 0.228 | 0.318 | 0.468 | 0.871 |
| 4.00 | 0.152 | 0.238 | 0.320 | 0.527 | 1.088 |
| 6.00 | 0.148 | 0.230 | 0.312 | 0.575 | 1.295 |
| 8.00 | 0.140 | 0.236 | 0.314 | 0.606 | 1.480 |
| 10.00 | 0.146 | 0.232 | 0.321 | 0.658 | 1.618 |
| 12.00 | 0.144 | 0.239 | 0.313 | 0.681 | 1.769 |
| 14.00 | 0.149 | 0.229 | 0.311 | 0.697 | 1.987 |
| 16.00 | 0.139 | 0.223 | 0.330 | 0.697 | 2.219 |

The mean squared displacement of Tl, in Å²:

| Time (ps) | 300 K | 425 K | 550 K | 650 K | 775 K |
| --- | --- | --- | --- | --- | --- |
| 0.05 | 0.009 | 0.012 | 0.016 | 0.019 | 0.023 |
| 0.10 | 0.029 | 0.041 | 0.054 | 0.063 | 0.077 |
| 0.15 | 0.052 | 0.074 | 0.097 | 0.115 | 0.141 |
| 0.25 | 0.086 | 0.124 | 0.168 | 0.200 | 0.252 |
| 0.45 | 0.097 | 0.143 | 0.206 | 0.255 | 0.348 |
| 0.75 | 0.093 | 0.139 | 0.201 | 0.259 | 0.372 |
| 1.35 | 0.086 | 0.134 | 0.191 | 0.251 | 0.388 |
| 2.30 | 0.087 | 0.132 | 0.193 | 0.257 | 0.403 |
| 4.00 | 0.084 | 0.134 | 0.190 | 0.277 | 0.435 |
| 6.00 | 0.085 | 0.134 | 0.193 | 0.283 | 0.477 |
| 8.00 | 0.080 | 0.133 | 0.202 | 0.283 | 0.511 |
| 10.00 | 0.083 | 0.130 | 0.191 | 0.290 | 0.508 |
| 12.00 | 0.085 | 0.143 | 0.181 | 0.303 | 0.548 |
| 14.00 | 0.084 | 0.129 | 0.194 | 0.305 | 0.595 |
| 16.00 | 0.084 | 0.126 | 0.201 | 0.289 | 0.584 |

U is the variance of an atom's position along one direction, for the atoms that kept to one site, with their mean position over each picosecond within 1 Å of it, and B = 8π²U is the thermal factor that diffraction would measure. Their errors are from the scatter among copies of one site, and from how far the run was off its temperature, and are doubled, since the copies don't move independently. The counts and the furthest move compare an atom's mean position in the last picosecond with that in the first, so they leave out vibration and fast turning. D is a sixth of the slope of the mean squared displacement, between a tenth and four tenths of the run. It is resolved if it's over three times its error, from resampling the atoms, and ten atoms went beyond 2 Å, or if it's over twice its error and five went beyond 6 Å. The element then diffuses if two went beyond 6 Å, and otherwise D is an upper limit. Short of that, it changes place if any atom went beyond 2 Å, and strays if over a quarter of its atoms didn't keep to one site. Otherwise it vibrates, off its site if half its atoms ended over 0.5 Å from any.

| T (K) | Element | Atoms | Kept one site | Median from a site (Å) | U (Å²) | B (Å²) | Over 2 Å | Over 6 Å | Furthest (Å) | D (cm²/s) | Verdict |
| --- | --- | --- | --- | --- | --- | --- | --- | --- | --- | --- | --- |
| 300 | O | 144 | 143 | 0.08 | 0.0198 ± 0.0007 | 1.57 ± 0.05 | 0 | 0 | 0.6 | not resolved | vibrates |
| 300 | Na | 56 | 56 | 0.07 | 0.0199 ± 0.0007 | 1.57 ± 0.05 | 0 | 0 | 0.3 | not resolved | vibrates |
| 300 | K | 56 | 56 | 0.10 | 0.0271 ± 0.0009 | 2.14 ± 0.07 | 0 | 0 | 0.4 | not resolved | vibrates |
| 300 | Ag | 56 | 56 | 0.13 | 0.0252 ± 0.0009 | 1.99 ± 0.07 | 0 | 0 | 0.5 | not resolved | vibrates |
| 300 | Hg | 64 | 64 | 0.12 | 0.0252 ± 0.0010 | 1.99 ± 0.08 | 0 | 0 | 0.6 | not resolved | vibrates |
| 300 | Tl | 56 | 56 | 0.06 | 0.0141 ± 0.0005 | 1.12 ± 0.04 | 0 | 0 | 0.3 | not resolved | vibrates |
| 425 | O | 144 | 143 | 0.10 | 0.0304 ± 0.0005 | 2.40 ± 0.04 | 0 | 0 | 0.5 | not resolved | vibrates |
| 425 | Na | 56 | 56 | 0.08 | 0.0298 ± 0.0006 | 2.35 ± 0.05 | 0 | 0 | 0.6 | not resolved | vibrates |
| 425 | K | 56 | 56 | 0.11 | 0.0405 ± 0.0009 | 3.20 ± 0.07 | 0 | 0 | 0.4 | not resolved | vibrates |
| 425 | Ag | 56 | 56 | 0.16 | 0.0397 ± 0.0010 | 3.14 ± 0.08 | 0 | 0 | 0.5 | not resolved | vibrates |
| 425 | Hg | 64 | 62 | 0.14 | 0.0377 ± 0.0008 | 2.98 ± 0.07 | 0 | 0 | 0.8 | not resolved | vibrates |
| 425 | Tl | 56 | 56 | 0.09 | 0.0217 ± 0.0005 | 1.71 ± 0.04 | 0 | 0 | 0.4 | not resolved | vibrates |
| 550 | O | 144 | 139 | 0.16 | 0.0429 ± 0.0007 | 3.39 ± 0.05 | 0 | 0 | 0.8 | not resolved | vibrates |
| 550 | Na | 56 | 56 | 0.15 | 0.0418 ± 0.0013 | 3.30 ± 0.11 | 0 | 0 | 0.6 | not resolved | vibrates |
| 550 | K | 56 | 56 | 0.17 | 0.0561 ± 0.0012 | 4.43 ± 0.09 | 0 | 0 | 0.6 | not resolved | vibrates |
| 550 | Ag | 56 | 49 | 0.19 | 0.0569 ± 0.0021 | 4.49 ± 0.16 | 0 | 0 | 0.6 | not resolved | vibrates |
| 550 | Hg | 64 | 60 | 0.19 | 0.0501 ± 0.0015 | 3.96 ± 0.12 | 0 | 0 | 0.6 | not resolved | vibrates |
| 550 | Tl | 56 | 56 | 0.14 | 0.0317 ± 0.0008 | 2.50 ± 0.06 | 0 | 0 | 0.4 | not resolved | vibrates |
| 650 | O | 144 | 123 | 0.31 | 0.0570 ± 0.0020 | 4.50 ± 0.16 | 0 | 0 | 1.8 | not resolved | vibrates |
| 650 | Na | 56 | 54 | 0.28 | 0.0557 ± 0.0025 | 4.40 ± 0.20 | 0 | 0 | 1.6 | not resolved | vibrates |
| 650 | K | 56 | 49 | 0.37 | 0.0767 ± 0.0028 | 6.05 ± 0.22 | 0 | 0 | 1.1 | not resolved | vibrates |
| 650 | Ag | 56 | 33 | 0.47 | 0.0774 ± 0.0047 | 6.11 ± 0.37 | 2 | 0 | 3.1 | not resolved | changes place |
| 650 | Hg | 64 | 49 | 0.45 | 0.0638 ± 0.0031 | 5.04 ± 0.25 | 2 | 0 | 3.0 | not resolved | changes place |
| 650 | Tl | 56 | 47 | 0.29 | 0.0427 ± 0.0017 | 3.37 ± 0.14 | 0 | 0 | 1.0 | not resolved | vibrates |
| 775 | O | 144 | 70 | 0.49 | 0.0902 ± 0.0046 | 7.12 ± 0.36 | 4 | 0 | 2.8 | not resolved | changes place |
| 775 | Na | 56 | 31 | 0.47 | 0.0898 ± 0.0076 | 7.09 ± 0.60 | 4 | 0 | 4.3 | not resolved | changes place |
| 775 | K | 56 | 17 | 0.60 | 0.1052 ± 0.0065 | 8.31 ± 0.51 | 7 | 0 | 4.4 | not resolved | changes place |
| 775 | Ag | 56 | 3 | 0.87 | none | none | 16 | 1 | 6.8 | at most 2.50e-6 ± 5.58e-7 | changes place |
| 775 | Hg | 64 | 19 | 0.86 | 0.0776 ± 0.0066 | 6.13 ± 0.52 | 13 | 1 | 6.3 | at most 1.51e-6 ± 3.67e-7 | changes place |
| 775 | Tl | 56 | 24 | 0.54 | 0.0643 ± 0.0039 | 5.08 ± 0.31 | 1 | 0 | 2.3 | not resolved | changes place |

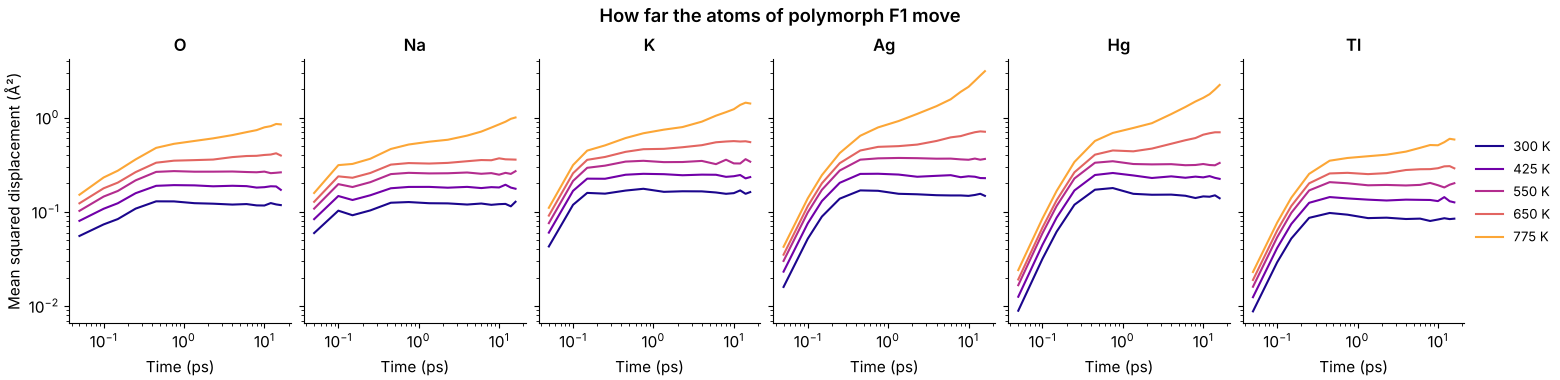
Each element's mean squared displacement against time in polymorph F1, with no defects put in. A level line is bounded motion, such as vibration or a group's turning, and one that keeps rising is hopping, diffusion or the sliding of layers or chains.

### Radial distributions

g(r) is the density of one element's atoms at a distance r from another's, over their mean density. It was gathered in the mean cell in steps of 0.05 Å, and is printed in steps of 0.1 Å from the first that isn't empty.

At 300 K:

| r (Å) | O–O | O–Na | O–K | O–Ag | O–Hg | O–Tl | Na–Na | Na–K | Na–Ag | Na–Hg | Na–Tl | K–K | K–Ag | K–Hg | K–Tl | Ag–Ag | Ag–Hg | Ag–Tl | Hg–Hg | Hg–Tl | Tl–Tl |
| --- | --- | --- | --- | --- | --- | --- | --- | --- | --- | --- | --- | --- | --- | --- | --- | --- | --- | --- | --- | --- | --- |
| 1.85 | 0 | 0 | 0 | 0 | 0.09 | 0 | 0 | 0 | 0 | 0 | 0 | 0 | 0 | 0 | 0 | 0 | 0 | 0 | 0 | 0 | 0 |
| 1.95 | 0 | 0.01 | 0 | 0 | 5.16 | 0 | 0 | 0 | 0 | 0 | 0 | 0 | 0 | 0 | 0 | 0 | 0 | 0 | 0 | 0 | 0 |
| 2.05 | 0 | 0.42 | 0 | 0.78 | 5.83 | 0.61 | 0 | 0 | 0 | 0 | 0 | 0 | 0 | 0 | 0 | 0 | 0 | 0 | 0 | 0 | 0 |
| 2.15 | 0 | 3.77 | 0 | 2.46 | 1.29 | 6.23 | 0 | 0 | 0 | 0 | 0 | 0 | 0 | 0 | 0 | 0 | 0 | 0 | 0 | 0 | 0 |
| 2.25 | 0 | 9.51 | 0.01 | 2.71 | 0.31 | 8.95 | 0 | 0 | 0 | 0 | 0 | 0 | 0 | 0 | 0 | 0 | 0 | 0 | 0 | 0 | 0 |
| 2.35 | 0 | 9.17 | 0.19 | 1.95 | 0.27 | 5.64 | 0 | 0 | 0 | 0 | 0 | 0 | 0 | 0 | 0 | 0 | 0 | 0 | 0 | 0 | 0 |
| 2.45 | 0 | 5.54 | 1.49 | 0.83 | 0.70 | 2.56 | 0.01 | 0 | 0 | 0 | 0 | 0 | 0 | 0 | 0 | 0 | 0.01 | 0.01 | 0 | 0 | 0 |
| 2.55 | 0 | 2.66 | 3.46 | 0.21 | 0.95 | 1.12 | 0.04 | 0 | 0 | 0 | 0 | 0 | 0 | 0 | 0 | 0.10 | 0.53 | 0.50 | 0 | 0 | 0 |
| 2.65 | 0 | 1.34 | 4.64 | 0.08 | 0.84 | 0.55 | 0.26 | 0 | 0 | 0.01 | 0 | 0 | 0 | 0 | 0 | 2.13 | 1.90 | 3.85 | 0.02 | 0 | 0 |
| 2.75 | 0.02 | 0.68 | 4.48 | 0.03 | 0.74 | 0.26 | 0.97 | 0.03 | 0.07 | 0.18 | 0 | 0 | 0 | 0 | 0 | 5.63 | 3.80 | 6.64 | 0.20 | 0 | 0 |
| 2.85 | 0.19 | 0.38 | 3.72 | 0.02 | 0.61 | 0.12 | 1.66 | 0.25 | 0.45 | 0.92 | 0.13 | 0.01 | 0 | 0 | 0 | 7.14 | 5.14 | 4.77 | 0.78 | 0 | 0 |
| 2.95 | 0.57 | 0.22 | 2.68 | 0.07 | 0.63 | 0.07 | 2.48 | 0.65 | 1.30 | 2.67 | 1.11 | 0.02 | 0.05 | 0 | 0.03 | 5.52 | 4.86 | 2.96 | 1.86 | 0.20 | 0 |
| 3.05 | 0.81 | 0.16 | 1.79 | 0.09 | 0.72 | 0.02 | 3.21 | 1.46 | 2.19 | 4.10 | 2.96 | 0.19 | 0.31 | 0.10 | 0.37 | 3.84 | 3.45 | 1.47 | 2.42 | 0.55 | 0.01 |
| 3.15 | 1.34 | 0.09 | 1.30 | 0.15 | 0.74 | 0.02 | 2.78 | 2.82 | 2.55 | 3.91 | 4.49 | 0.57 | 0.61 | 0.47 | 1.51 | 2.27 | 2.57 | 0.91 | 3.10 | 1.18 | 0.14 |
| 3.25 | 2.19 | 0.05 | 0.91 | 0.16 | 0.80 | 0.01 | 1.56 | 3.04 | 2.61 | 3.18 | 4.49 | 1.30 | 0.94 | 1.31 | 3.29 | 1.45 | 1.86 | 0.68 | 3.29 | 1.57 | 1.04 |
| 3.35 | 2.54 | 0.04 | 0.57 | 0.25 | 0.67 | 0.01 | 0.80 | 2.92 | 2.24 | 2.08 | 3.78 | 2.28 | 1.13 | 2.51 | 4.21 | 1.11 | 1.51 | 0.62 | 2.75 | 1.81 | 2.24 |
| 3.45 | 2.44 | 0.02 | 0.53 | 0.27 | 0.59 | 0.05 | 0.47 | 2.20 | 1.66 | 1.73 | 2.71 | 2.57 | 1.04 | 2.95 | 4.52 | 0.93 | 1.31 | 0.68 | 2.74 | 1.47 | 2.23 |
| 3.55 | 2.18 | 0.05 | 0.48 | 0.31 | 0.43 | 0.09 | 0.36 | 1.63 | 0.89 | 1.58 | 2.23 | 2.81 | 1.15 | 2.75 | 3.96 | 0.60 | 1.03 | 0.80 | 2.51 | 1.31 | 1.75 |
| 3.65 | 1.79 | 0.08 | 0.50 | 0.51 | 0.44 | 0.22 | 0.49 | 1.29 | 0.49 | 1.31 | 1.87 | 2.83 | 0.94 | 2.25 | 3.26 | 0.20 | 0.92 | 0.94 | 2.27 | 1.19 | 0.86 |
| 3.75 | 1.63 | 0.16 | 0.48 | 0.80 | 0.49 | 0.41 | 0.68 | 0.93 | 0.37 | 1.03 | 1.28 | 2.36 | 1.02 | 1.63 | 2.71 | 0.13 | 0.81 | 0.82 | 1.87 | 1.00 | 0.25 |
| 3.85 | 1.65 | 0.21 | 0.51 | 1.17 | 0.65 | 0.56 | 0.69 | 0.73 | 0.55 | 0.92 | 0.58 | 1.73 | 1.03 | 1.25 | 2.29 | 0.11 | 0.64 | 0.80 | 1.38 | 0.71 | 0.03 |
| 3.95 | 2.00 | 0.31 | 0.59 | 1.52 | 0.92 | 0.72 | 0.96 | 0.59 | 0.76 | 0.83 | 0.22 | 1.20 | 1.00 | 0.79 | 1.96 | 0.11 | 0.51 | 0.76 | 0.94 | 0.69 | 0.01 |
| 4.05 | 1.58 | 0.44 | 0.60 | 1.69 | 1.22 | 0.67 | 0.93 | 0.56 | 0.78 | 0.98 | 0.10 | 0.89 | 1.01 | 0.73 | 1.48 | 0.25 | 0.53 | 0.70 | 0.66 | 0.71 | 0.01 |
| 4.15 | 1.01 | 0.66 | 0.59 | 1.66 | 1.36 | 0.86 | 0.99 | 0.59 | 0.76 | 1.02 | 0.13 | 0.68 | 0.87 | 0.58 | 1.10 | 0.34 | 0.48 | 0.83 | 0.44 | 0.66 | 0.12 |
| 4.25 | 0.65 | 0.85 | 0.63 | 1.58 | 1.35 | 0.94 | 0.94 | 0.79 | 0.62 | 0.91 | 0.41 | 0.46 | 0.89 | 0.63 | 0.93 | 0.50 | 0.51 | 0.81 | 0.54 | 0.65 | 0.51 |
| 4.35 | 0.42 | 1.01 | 0.61 | 1.59 | 1.15 | 0.97 | 0.99 | 0.90 | 0.54 | 0.71 | 0.85 | 0.32 | 0.86 | 0.93 | 0.80 | 0.61 | 0.58 | 1.02 | 0.69 | 0.64 | 1.72 |
| 4.45 | 0.33 | 1.08 | 0.74 | 1.68 | 0.96 | 1.04 | 0.97 | 1.11 | 0.51 | 0.50 | 1.06 | 0.19 | 0.74 | 1.18 | 0.78 | 0.72 | 0.74 | 1.09 | 0.84 | 0.67 | 3.06 |
| 4.55 | 0.33 | 1.21 | 0.82 | 1.67 | 0.85 | 1.02 | 0.96 | 1.29 | 0.62 | 0.52 | 0.90 | 0.22 | 0.71 | 1.38 | 0.85 | 0.89 | 0.76 | 0.90 | 0.78 | 0.74 | 3.37 |
| 4.65 | 0.35 | 1.42 | 0.93 | 1.69 | 0.83 | 1.05 | 1.08 | 1.33 | 0.83 | 0.54 | 0.68 | 0.33 | 0.74 | 1.20 | 0.86 | 0.71 | 0.89 | 0.86 | 0.65 | 0.75 | 1.97 |
| 4.75 | 0.41 | 1.55 | 0.95 | 1.65 | 0.78 | 1.42 | 0.85 | 1.26 | 0.96 | 0.67 | 0.41 | 0.57 | 0.81 | 0.96 | 0.83 | 0.42 | 0.98 | 0.69 | 0.45 | 0.96 | 0.99 |
| 4.85 | 0.50 | 1.53 | 0.92 | 1.44 | 0.85 | 1.70 | 0.84 | 1.19 | 1.00 | 0.73 | 0.38 | 0.86 | 1.00 | 0.76 | 0.64 | 0.53 | 1.02 | 0.66 | 0.36 | 1.05 | 0.58 |
| 4.95 | 0.61 | 1.47 | 0.93 | 1.23 | 0.96 | 1.90 | 0.53 | 1.14 | 1.11 | 0.73 | 0.42 | 1.06 | 1.20 | 0.65 | 0.47 | 0.70 | 0.98 | 0.58 | 0.35 | 0.93 | 0.45 |
| 5.05 | 0.77 | 1.32 | 1.08 | 1.11 | 1.10 | 1.83 | 0.32 | 1.10 | 1.06 | 0.91 | 0.48 | 1.00 | 1.38 | 0.62 | 0.46 | 0.93 | 1.00 | 0.64 | 0.41 | 0.71 | 0.55 |
| 5.15 | 0.78 | 1.36 | 1.23 | 1.08 | 1.22 | 1.70 | 0.20 | 0.99 | 1.17 | 0.90 | 0.55 | 0.99 | 1.36 | 0.62 | 0.52 | 1.06 | 0.98 | 0.69 | 0.51 | 0.65 | 0.63 |
| 5.25 | 0.90 | 1.23 | 1.36 | 1.01 | 1.21 | 1.60 | 0.22 | 0.78 | 1.34 | 0.89 | 0.56 | 0.89 | 1.31 | 0.58 | 0.58 | 0.98 | 1.02 | 0.84 | 0.67 | 0.62 | 0.67 |
| 5.35 | 0.86 | 1.19 | 1.40 | 0.99 | 1.17 | 1.49 | 0.27 | 0.58 | 1.54 | 0.82 | 0.52 | 0.85 | 1.17 | 0.60 | 0.65 | 0.85 | 1.03 | 1.08 | 0.80 | 0.64 | 0.76 |
| 5.45 | 0.82 | 1.02 | 1.37 | 1.02 | 1.16 | 1.29 | 0.38 | 0.51 | 1.57 | 0.72 | 0.37 | 0.62 | 1.16 | 0.69 | 0.68 | 0.84 | 1.25 | 1.21 | 0.73 | 0.81 | 0.51 |
| 5.55 | 0.73 | 0.84 | 1.27 | 0.99 | 1.08 | 1.08 | 0.46 | 0.51 | 1.57 | 0.65 | 0.31 | 0.52 | 1.15 | 0.72 | 0.66 | 0.85 | 1.30 | 1.21 | 0.75 | 0.94 | 0.45 |
| 5.65 | 0.74 | 0.65 | 1.15 | 0.92 | 1.07 | 0.91 | 0.66 | 0.61 | 1.57 | 0.84 | 0.49 | 0.46 | 1.15 | 0.91 | 0.64 | 1.08 | 1.33 | 1.05 | 1.00 | 1.28 | 0.51 |
| 5.75 | 0.76 | 0.58 | 1.14 | 0.81 | 1.05 | 0.85 | 0.77 | 0.73 | 1.68 | 1.03 | 0.84 | 0.47 | 1.03 | 1.03 | 0.56 | 1.30 | 1.30 | 0.96 | 1.10 | 1.52 | 0.67 |
| 5.85 | 0.93 | 0.63 | 1.07 | 0.82 | 1.07 | 0.85 | 0.71 | 0.88 | 1.75 | 1.25 | 1.24 | 0.66 | 0.93 | 1.18 | 0.50 | 1.29 | 1.07 | 1.05 | 1.26 | 1.67 | 0.84 |
| 5.95 | 1.02 | 0.66 | 1.04 | 0.81 | 0.95 | 0.88 | 0.70 | 1.03 | 1.68 | 1.44 | 1.67 | 0.84 | 0.89 | 1.31 | 0.67 | 1.30 | 1.03 | 1.10 | 1.14 | 1.64 | 1.06 |

At 425 K:

| r (Å) | O–O | O–Na | O–K | O–Ag | O–Hg | O–Tl | Na–Na | Na–K | Na–Ag | Na–Hg | Na–Tl | K–K | K–Ag | K–Hg | K–Tl | Ag–Ag | Ag–Hg | Ag–Tl | Hg–Hg | Hg–Tl | Tl–Tl |
| --- | --- | --- | --- | --- | --- | --- | --- | --- | --- | --- | --- | --- | --- | --- | --- | --- | --- | --- | --- | --- | --- |
| 1.85 | 0 | 0 | 0 | 0 | 0.23 | 0 | 0 | 0 | 0 | 0 | 0 | 0 | 0 | 0 | 0 | 0 | 0 | 0 | 0 | 0 | 0 |
| 1.95 | 0 | 0.03 | 0 | 0.05 | 5.24 | 0.01 | 0 | 0 | 0 | 0 | 0 | 0 | 0 | 0 | 0 | 0 | 0 | 0 | 0 | 0 | 0 |
| 2.05 | 0 | 0.75 | 0 | 0.79 | 5.57 | 1.02 | 0 | 0 | 0 | 0 | 0 | 0 | 0 | 0 | 0 | 0 | 0 | 0 | 0 | 0 | 0 |
| 2.15 | 0 | 4.37 | 0 | 2.44 | 1.36 | 6.12 | 0 | 0 | 0 | 0 | 0 | 0 | 0 | 0 | 0 | 0 | 0 | 0 | 0 | 0 | 0 |
| 2.25 | 0 | 8.44 | 0.03 | 2.57 | 0.45 | 8.37 | 0 | 0 | 0 | 0 | 0 | 0 | 0 | 0 | 0 | 0 | 0 | 0 | 0 | 0 | 0 |
| 2.35 | 0 | 8.15 | 0.36 | 1.85 | 0.38 | 5.34 | 0 | 0 | 0 | 0 | 0 | 0 | 0 | 0 | 0 | 0 | 0 | 0 | 0 | 0 | 0 |
| 2.45 | 0 | 5.60 | 1.57 | 0.82 | 0.61 | 2.68 | 0.01 | 0 | 0 | 0 | 0 | 0 | 0 | 0 | 0 | 0.01 | 0.06 | 0.05 | 0 | 0 | 0 |
| 2.55 | 0 | 3.07 | 3.25 | 0.32 | 0.85 | 1.37 | 0.12 | 0 | 0.01 | 0.01 | 0 | 0 | 0 | 0 | 0 | 0.39 | 0.66 | 0.78 | 0 | 0 | 0 |
| 2.65 | 0 | 1.59 | 4.37 | 0.19 | 0.80 | 0.67 | 0.32 | 0.01 | 0.02 | 0.06 | 0.01 | 0 | 0 | 0 | 0 | 2.51 | 2.27 | 3.79 | 0.03 | 0 | 0 |
| 2.75 | 0.05 | 0.87 | 4.39 | 0.08 | 0.77 | 0.32 | 0.92 | 0.06 | 0.21 | 0.29 | 0.05 | 0 | 0.01 | 0 | 0 | 5.51 | 3.71 | 5.76 | 0.24 | 0 | 0 |
| 2.85 | 0.22 | 0.48 | 3.62 | 0.06 | 0.72 | 0.13 | 1.52 | 0.31 | 0.59 | 1.22 | 0.23 | 0.01 | 0.04 | 0 | 0 | 6.24 | 4.54 | 4.83 | 0.89 | 0.10 | 0 |
| 2.95 | 0.52 | 0.29 | 2.65 | 0.07 | 0.67 | 0.09 | 2.10 | 0.81 | 1.22 | 2.49 | 0.97 | 0.08 | 0.09 | 0.02 | 0.09 | 5.11 | 4.50 | 2.75 | 1.86 | 0.28 | 0 |
| 3.05 | 0.84 | 0.19 | 1.87 | 0.09 | 0.71 | 0.05 | 2.77 | 1.59 | 2.12 | 3.52 | 2.59 | 0.23 | 0.29 | 0.20 | 0.47 | 3.65 | 3.31 | 1.68 | 2.49 | 0.62 | 0.03 |
| 3.15 | 1.38 | 0.12 | 1.49 | 0.14 | 0.66 | 0.03 | 2.52 | 2.39 | 2.33 | 3.83 | 4.36 | 0.72 | 0.58 | 0.63 | 1.74 | 2.65 | 2.79 | 1.10 | 2.87 | 1.07 | 0.22 |
| 3.25 | 1.90 | 0.08 | 0.92 | 0.15 | 0.63 | 0.03 | 1.76 | 2.81 | 2.37 | 3.06 | 4.28 | 1.24 | 0.82 | 1.43 | 3.16 | 1.75 | 2.03 | 0.85 | 3.15 | 1.42 | 0.93 |
| 3.35 | 2.44 | 0.06 | 0.70 | 0.23 | 0.64 | 0.04 | 1.26 | 2.88 | 2.08 | 2.32 | 3.90 | 2.16 | 1.05 | 2.28 | 4.16 | 1.31 | 1.62 | 0.70 | 3.12 | 1.60 | 2.13 |
| 3.45 | 2.37 | 0.04 | 0.58 | 0.27 | 0.57 | 0.06 | 0.66 | 2.29 | 1.59 | 1.75 | 2.96 | 2.36 | 1.19 | 2.69 | 4.19 | 1.02 | 1.27 | 0.83 | 2.39 | 1.51 | 2.13 |
| 3.55 | 2.24 | 0.06 | 0.50 | 0.39 | 0.58 | 0.11 | 0.57 | 1.77 | 1.04 | 1.62 | 2.30 | 2.68 | 1.08 | 2.58 | 3.79 | 0.50 | 1.05 | 0.86 | 2.47 | 1.29 | 1.67 |
| 3.65 | 1.79 | 0.12 | 0.48 | 0.55 | 0.54 | 0.25 | 0.51 | 1.32 | 0.73 | 1.44 | 1.74 | 2.41 | 0.95 | 2.19 | 3.19 | 0.37 | 1.01 | 0.90 | 2.07 | 1.25 | 0.94 |
| 3.75 | 1.64 | 0.16 | 0.49 | 0.83 | 0.57 | 0.38 | 0.73 | 1.05 | 0.56 | 1.13 | 1.22 | 2.27 | 1.01 | 1.71 | 2.89 | 0.25 | 0.80 | 0.92 | 1.73 | 1.00 | 0.41 |
| 3.85 | 1.68 | 0.24 | 0.56 | 1.08 | 0.72 | 0.54 | 0.82 | 0.76 | 0.65 | 0.90 | 0.82 | 1.89 | 0.91 | 1.17 | 2.21 | 0.15 | 0.64 | 0.78 | 1.40 | 0.83 | 0.12 |
| 3.95 | 1.95 | 0.32 | 0.54 | 1.48 | 0.85 | 0.63 | 0.80 | 0.64 | 0.68 | 0.85 | 0.35 | 1.45 | 0.97 | 0.96 | 1.89 | 0.20 | 0.65 | 0.79 | 1.06 | 0.74 | 0.02 |
| 4.05 | 1.64 | 0.47 | 0.57 | 1.56 | 1.13 | 0.76 | 0.93 | 0.61 | 0.63 | 1.00 | 0.21 | 1.01 | 0.94 | 0.68 | 1.51 | 0.31 | 0.44 | 0.78 | 0.72 | 0.70 | 0.06 |
| 4.15 | 1.09 | 0.63 | 0.59 | 1.57 | 1.29 | 0.82 | 0.95 | 0.63 | 0.76 | 1.09 | 0.21 | 0.77 | 0.92 | 0.70 | 1.13 | 0.37 | 0.51 | 0.75 | 0.69 | 0.68 | 0.17 |
| 4.25 | 0.69 | 0.80 | 0.60 | 1.56 | 1.22 | 0.91 | 0.90 | 0.81 | 0.64 | 0.83 | 0.51 | 0.51 | 0.88 | 0.79 | 1.10 | 0.48 | 0.60 | 0.89 | 0.69 | 0.66 | 0.67 |
| 4.35 | 0.49 | 0.96 | 0.71 | 1.56 | 1.13 | 0.97 | 0.85 | 0.83 | 0.61 | 0.68 | 0.74 | 0.34 | 0.82 | 0.85 | 0.83 | 0.54 | 0.58 | 0.88 | 0.73 | 0.66 | 1.68 |
| 4.45 | 0.40 | 1.06 | 0.74 | 1.65 | 1.01 | 0.97 | 0.98 | 1.00 | 0.51 | 0.55 | 0.89 | 0.28 | 0.84 | 1.15 | 0.83 | 0.60 | 0.67 | 0.92 | 0.72 | 0.62 | 2.57 |
| 4.55 | 0.39 | 1.24 | 0.84 | 1.66 | 0.90 | 1.01 | 1.02 | 1.18 | 0.72 | 0.52 | 0.85 | 0.27 | 0.79 | 1.24 | 0.92 | 0.61 | 0.82 | 0.92 | 0.74 | 0.70 | 2.64 |
| 4.65 | 0.40 | 1.31 | 0.92 | 1.76 | 0.84 | 1.14 | 0.93 | 1.22 | 0.86 | 0.54 | 0.67 | 0.42 | 0.77 | 1.16 | 0.86 | 0.72 | 0.85 | 0.90 | 0.64 | 0.78 | 2.09 |
| 4.75 | 0.45 | 1.46 | 0.89 | 1.63 | 0.86 | 1.37 | 0.98 | 1.23 | 0.93 | 0.66 | 0.44 | 0.57 | 0.89 | 1.12 | 0.78 | 0.57 | 0.87 | 0.77 | 0.42 | 0.93 | 1.38 |
| 4.85 | 0.48 | 1.46 | 0.90 | 1.48 | 0.88 | 1.57 | 0.73 | 1.19 | 1.04 | 0.64 | 0.39 | 0.86 | 0.94 | 0.77 | 0.62 | 0.59 | 1.00 | 0.64 | 0.41 | 1.00 | 0.99 |
| 4.95 | 0.60 | 1.50 | 0.94 | 1.33 | 0.96 | 1.81 | 0.57 | 1.29 | 1.01 | 0.82 | 0.43 | 0.84 | 1.15 | 0.66 | 0.58 | 0.82 | 0.97 | 0.59 | 0.40 | 0.90 | 0.61 |
| 5.05 | 0.68 | 1.33 | 1.09 | 1.10 | 1.09 | 1.80 | 0.38 | 1.10 | 1.06 | 0.83 | 0.44 | 0.89 | 1.30 | 0.59 | 0.55 | 0.84 | 1.00 | 0.70 | 0.49 | 0.76 | 0.52 |
| 5.15 | 0.76 | 1.33 | 1.19 | 1.09 | 1.16 | 1.71 | 0.31 | 0.91 | 1.16 | 0.88 | 0.54 | 0.92 | 1.26 | 0.66 | 0.54 | 0.96 | 1.08 | 0.77 | 0.56 | 0.71 | 0.62 |
| 5.25 | 0.82 | 1.32 | 1.38 | 1.00 | 1.22 | 1.62 | 0.25 | 0.82 | 1.23 | 0.86 | 0.55 | 0.92 | 1.30 | 0.62 | 0.60 | 0.99 | 1.09 | 0.91 | 0.60 | 0.69 | 0.64 |
| 5.35 | 0.82 | 1.15 | 1.34 | 1.05 | 1.17 | 1.52 | 0.31 | 0.70 | 1.49 | 0.81 | 0.48 | 0.88 | 1.27 | 0.66 | 0.59 | 0.87 | 1.06 | 1.01 | 0.72 | 0.66 | 0.78 |
| 5.45 | 0.79 | 1.01 | 1.33 | 0.99 | 1.14 | 1.33 | 0.35 | 0.57 | 1.62 | 0.85 | 0.43 | 0.76 | 1.08 | 0.68 | 0.62 | 0.89 | 1.13 | 1.09 | 0.74 | 0.82 | 0.55 |
| 5.55 | 0.79 | 0.86 | 1.26 | 0.98 | 1.07 | 1.16 | 0.46 | 0.61 | 1.52 | 0.81 | 0.41 | 0.60 | 1.18 | 0.81 | 0.58 | 0.89 | 1.17 | 1.12 | 0.77 | 1.03 | 0.50 |
| 5.65 | 0.78 | 0.78 | 1.20 | 0.91 | 1.09 | 0.98 | 0.60 | 0.67 | 1.63 | 0.89 | 0.54 | 0.46 | 1.14 | 0.84 | 0.61 | 1.12 | 1.32 | 1.09 | 0.93 | 1.27 | 0.45 |
| 5.75 | 0.83 | 0.68 | 1.09 | 0.85 | 1.03 | 0.89 | 0.72 | 0.71 | 1.52 | 0.97 | 0.75 | 0.59 | 1.10 | 1.01 | 0.54 | 1.17 | 1.29 | 1.04 | 1.08 | 1.45 | 0.64 |
| 5.85 | 0.88 | 0.65 | 1.07 | 0.80 | 1.05 | 0.83 | 0.74 | 0.82 | 1.65 | 1.21 | 1.16 | 0.62 | 1.02 | 1.09 | 0.63 | 1.21 | 1.19 | 1.03 | 1.19 | 1.56 | 0.80 |
| 5.95 | 1.01 | 0.67 | 1.06 | 0.79 | 1.00 | 0.87 | 0.69 | 0.94 | 1.53 | 1.35 | 1.48 | 0.73 | 1.00 | 1.17 | 0.61 | 1.20 | 1.03 | 1.01 | 1.18 | 1.52 | 1.08 |

At 550 K:

| r (Å) | O–O | O–Na | O–K | O–Ag | O–Hg | O–Tl | Na–Na | Na–K | Na–Ag | Na–Hg | Na–Tl | K–K | K–Ag | K–Hg | K–Tl | Ag–Ag | Ag–Hg | Ag–Tl | Hg–Hg | Hg–Tl | Tl–Tl |
| --- | --- | --- | --- | --- | --- | --- | --- | --- | --- | --- | --- | --- | --- | --- | --- | --- | --- | --- | --- | --- | --- |
| 1.85 | 0 | 0 | 0 | 0 | 0.31 | 0 | 0 | 0 | 0 | 0 | 0 | 0 | 0 | 0 | 0 | 0 | 0 | 0 | 0 | 0 | 0 |
| 1.95 | 0 | 0.06 | 0 | 0.05 | 5.18 | 0.02 | 0 | 0 | 0 | 0 | 0 | 0 | 0 | 0 | 0 | 0 | 0 | 0 | 0 | 0 | 0 |
| 2.05 | 0 | 0.95 | 0 | 0.81 | 5.53 | 1.34 | 0 | 0 | 0 | 0 | 0 | 0 | 0 | 0 | 0 | 0 | 0 | 0 | 0 | 0 | 0 |
| 2.15 | 0 | 4.42 | 0 | 2.40 | 1.52 | 6.04 | 0 | 0 | 0 | 0 | 0 | 0 | 0 | 0 | 0 | 0 | 0 | 0 | 0 | 0 | 0 |
| 2.25 | 0 | 7.73 | 0.03 | 2.46 | 0.59 | 7.68 | 0 | 0 | 0 | 0 | 0 | 0 | 0 | 0 | 0 | 0 | 0 | 0 | 0 | 0 | 0 |
| 2.35 | 0 | 7.92 | 0.47 | 1.64 | 0.50 | 5.28 | 0 | 0 | 0 | 0 | 0 | 0 | 0 | 0 | 0 | 0 | 0 | 0 | 0 | 0 | 0 |
| 2.45 | 0 | 5.33 | 1.70 | 0.91 | 0.61 | 2.87 | 0.07 | 0 | 0 | 0 | 0 | 0 | 0 | 0 | 0 | 0.06 | 0.09 | 0.09 | 0 | 0 | 0 |
| 2.55 | 0 | 3.12 | 3.45 | 0.40 | 0.75 | 1.39 | 0.09 | 0 | 0.01 | 0 | 0 | 0 | 0 | 0 | 0 | 0.73 | 0.68 | 1.12 | 0.01 | 0 | 0 |
| 2.65 | 0.01 | 1.77 | 4.20 | 0.25 | 0.77 | 0.73 | 0.37 | 0.03 | 0.06 | 0.09 | 0.01 | 0 | 0 | 0 | 0 | 2.82 | 2.50 | 3.34 | 0.04 | 0 | 0 |
| 2.75 | 0.07 | 1.00 | 4.04 | 0.15 | 0.67 | 0.40 | 0.68 | 0.08 | 0.32 | 0.35 | 0.06 | 0 | 0.01 | 0 | 0 | 4.80 | 3.96 | 5.13 | 0.31 | 0.02 | 0 |
| 2.85 | 0.25 | 0.55 | 3.45 | 0.10 | 0.62 | 0.21 | 1.26 | 0.39 | 0.68 | 1.13 | 0.39 | 0.05 | 0.06 | 0.01 | 0.01 | 5.97 | 4.53 | 4.71 | 0.99 | 0.14 | 0 |
| 2.95 | 0.49 | 0.37 | 2.56 | 0.07 | 0.67 | 0.09 | 2.21 | 0.91 | 1.31 | 2.15 | 1.26 | 0.15 | 0.12 | 0.05 | 0.16 | 4.44 | 4.05 | 3.26 | 1.71 | 0.28 | 0 |
| 3.05 | 0.82 | 0.29 | 1.94 | 0.10 | 0.63 | 0.09 | 2.56 | 1.50 | 2.16 | 3.45 | 2.78 | 0.45 | 0.36 | 0.24 | 0.58 | 3.57 | 3.18 | 2.02 | 2.70 | 0.71 | 0.03 |
| 3.15 | 1.31 | 0.18 | 1.48 | 0.14 | 0.67 | 0.06 | 2.16 | 2.04 | 2.34 | 3.80 | 3.63 | 0.92 | 0.56 | 0.75 | 1.76 | 2.48 | 2.71 | 1.21 | 2.92 | 0.94 | 0.23 |
| 3.25 | 1.80 | 0.12 | 1.08 | 0.19 | 0.69 | 0.07 | 1.85 | 2.65 | 2.16 | 3.07 | 4.06 | 1.27 | 0.84 | 1.40 | 3.16 | 1.78 | 2.00 | 0.95 | 2.72 | 1.40 | 0.91 |
| 3.35 | 2.28 | 0.09 | 0.87 | 0.22 | 0.62 | 0.07 | 1.37 | 2.56 | 1.88 | 2.46 | 3.41 | 2.02 | 0.89 | 1.97 | 3.66 | 1.56 | 1.63 | 0.83 | 2.84 | 1.56 | 1.92 |
| 3.45 | 2.31 | 0.10 | 0.70 | 0.31 | 0.63 | 0.07 | 0.91 | 2.26 | 1.44 | 1.98 | 3.11 | 2.39 | 1.01 | 2.35 | 4.03 | 1.08 | 1.45 | 0.84 | 2.56 | 1.58 | 2.10 |
| 3.55 | 2.13 | 0.10 | 0.59 | 0.44 | 0.56 | 0.15 | 0.73 | 1.86 | 1.14 | 1.54 | 2.34 | 2.24 | 1.10 | 2.38 | 3.78 | 0.71 | 1.13 | 0.85 | 2.28 | 1.30 | 1.62 |
| 3.65 | 1.89 | 0.10 | 0.50 | 0.66 | 0.61 | 0.26 | 0.61 | 1.45 | 0.88 | 1.39 | 1.91 | 2.37 | 1.05 | 2.10 | 3.26 | 0.52 | 0.98 | 0.78 | 2.05 | 1.20 | 1.03 |
| 3.75 | 1.62 | 0.19 | 0.49 | 0.83 | 0.65 | 0.42 | 0.70 | 1.15 | 0.71 | 1.16 | 1.29 | 2.16 | 1.01 | 1.81 | 2.89 | 0.44 | 0.89 | 0.83 | 1.50 | 1.08 | 0.46 |
| 3.85 | 1.75 | 0.26 | 0.47 | 1.06 | 0.77 | 0.51 | 0.94 | 0.95 | 0.64 | 1.06 | 0.88 | 1.90 | 0.91 | 1.33 | 2.36 | 0.33 | 0.67 | 0.67 | 1.36 | 0.98 | 0.27 |
| 3.95 | 1.92 | 0.33 | 0.53 | 1.34 | 0.95 | 0.64 | 0.90 | 0.75 | 0.68 | 0.96 | 0.49 | 1.34 | 0.99 | 1.11 | 2.02 | 0.26 | 0.59 | 0.74 | 1.12 | 0.71 | 0.09 |
| 4.05 | 1.60 | 0.47 | 0.58 | 1.49 | 1.06 | 0.74 | 0.85 | 0.68 | 0.72 | 0.89 | 0.36 | 1.11 | 1.00 | 0.83 | 1.48 | 0.23 | 0.57 | 0.74 | 0.99 | 0.69 | 0.08 |
| 4.15 | 1.10 | 0.63 | 0.59 | 1.63 | 1.15 | 0.76 | 0.95 | 0.66 | 0.66 | 0.99 | 0.24 | 0.82 | 0.92 | 0.74 | 1.24 | 0.42 | 0.53 | 0.77 | 0.79 | 0.61 | 0.34 |
| 4.25 | 0.78 | 0.74 | 0.65 | 1.53 | 1.06 | 0.87 | 0.91 | 0.87 | 0.64 | 0.80 | 0.49 | 0.68 | 0.87 | 0.84 | 1.11 | 0.43 | 0.49 | 0.85 | 0.69 | 0.61 | 0.74 |
| 4.35 | 0.63 | 0.90 | 0.68 | 1.56 | 1.05 | 0.87 | 0.90 | 0.81 | 0.63 | 0.71 | 0.65 | 0.39 | 0.90 | 0.92 | 0.96 | 0.53 | 0.66 | 0.90 | 0.68 | 0.62 | 1.65 |
| 4.45 | 0.51 | 1.05 | 0.74 | 1.64 | 0.97 | 0.98 | 0.94 | 0.90 | 0.62 | 0.58 | 0.96 | 0.35 | 0.85 | 1.13 | 0.91 | 0.55 | 0.71 | 0.92 | 0.67 | 0.64 | 2.27 |
| 4.55 | 0.44 | 1.16 | 0.83 | 1.68 | 0.96 | 1.01 | 1.02 | 1.11 | 0.68 | 0.60 | 0.80 | 0.42 | 0.85 | 1.14 | 0.88 | 0.62 | 0.74 | 0.87 | 0.61 | 0.70 | 2.65 |
| 4.65 | 0.44 | 1.35 | 0.87 | 1.63 | 0.88 | 1.18 | 0.90 | 1.17 | 0.75 | 0.60 | 0.72 | 0.42 | 0.85 | 1.15 | 0.76 | 0.62 | 0.85 | 0.85 | 0.58 | 0.86 | 2.05 |
| 4.75 | 0.44 | 1.38 | 0.86 | 1.64 | 0.89 | 1.30 | 0.86 | 1.14 | 0.86 | 0.56 | 0.53 | 0.51 | 0.86 | 0.99 | 0.70 | 0.72 | 0.87 | 0.73 | 0.53 | 0.96 | 1.50 |
| 4.85 | 0.50 | 1.41 | 0.91 | 1.44 | 0.96 | 1.56 | 0.74 | 1.26 | 0.94 | 0.66 | 0.41 | 0.68 | 0.91 | 0.91 | 0.65 | 0.65 | 0.91 | 0.72 | 0.46 | 0.92 | 0.99 |
| 4.95 | 0.53 | 1.45 | 0.98 | 1.36 | 1.03 | 1.76 | 0.57 | 1.24 | 0.93 | 0.74 | 0.45 | 0.89 | 1.12 | 0.67 | 0.54 | 0.75 | 0.93 | 0.69 | 0.54 | 0.91 | 0.67 |
| 5.05 | 0.65 | 1.36 | 1.00 | 1.19 | 1.11 | 1.74 | 0.50 | 1.10 | 1.05 | 0.79 | 0.42 | 0.84 | 1.16 | 0.63 | 0.50 | 0.77 | 0.98 | 0.70 | 0.57 | 0.78 | 0.54 |
| 5.15 | 0.72 | 1.34 | 1.18 | 1.11 | 1.13 | 1.68 | 0.39 | 0.94 | 1.14 | 0.84 | 0.48 | 0.94 | 1.13 | 0.67 | 0.55 | 0.97 | 1.07 | 0.78 | 0.56 | 0.68 | 0.59 |
| 5.25 | 0.76 | 1.27 | 1.31 | 1.03 | 1.18 | 1.58 | 0.30 | 0.88 | 1.35 | 0.87 | 0.46 | 0.91 | 1.24 | 0.61 | 0.55 | 0.96 | 1.03 | 0.87 | 0.67 | 0.70 | 0.57 |
| 5.35 | 0.79 | 1.23 | 1.32 | 0.98 | 1.12 | 1.53 | 0.35 | 0.74 | 1.46 | 0.80 | 0.49 | 0.81 | 1.27 | 0.68 | 0.61 | 0.87 | 1.16 | 0.97 | 0.67 | 0.71 | 0.66 |
| 5.45 | 0.84 | 1.07 | 1.32 | 0.94 | 1.07 | 1.37 | 0.41 | 0.67 | 1.51 | 0.90 | 0.49 | 0.77 | 1.18 | 0.75 | 0.64 | 1.06 | 1.14 | 1.09 | 0.77 | 0.87 | 0.63 |
| 5.55 | 0.81 | 0.88 | 1.29 | 0.97 | 1.09 | 1.21 | 0.45 | 0.66 | 1.55 | 0.86 | 0.53 | 0.68 | 1.06 | 0.75 | 0.65 | 0.89 | 1.26 | 1.10 | 0.78 | 0.97 | 0.51 |
| 5.65 | 0.78 | 0.78 | 1.18 | 0.90 | 1.08 | 1.04 | 0.53 | 0.65 | 1.63 | 0.95 | 0.62 | 0.62 | 1.17 | 0.90 | 0.58 | 0.99 | 1.21 | 1.10 | 0.95 | 1.22 | 0.49 |
| 5.75 | 0.84 | 0.72 | 1.13 | 0.85 | 1.09 | 1.00 | 0.67 | 0.74 | 1.55 | 1.10 | 0.85 | 0.54 | 1.05 | 0.87 | 0.69 | 1.10 | 1.23 | 1.09 | 0.98 | 1.31 | 0.60 |
| 5.85 | 0.87 | 0.69 | 1.11 | 0.84 | 1.03 | 0.92 | 0.73 | 0.78 | 1.67 | 1.20 | 1.10 | 0.62 | 1.07 | 1.03 | 0.62 | 1.20 | 1.19 | 1.03 | 1.05 | 1.46 | 0.73 |
| 5.95 | 1.01 | 0.67 | 1.09 | 0.84 | 1.02 | 0.89 | 0.65 | 0.94 | 1.54 | 1.34 | 1.40 | 0.75 | 1.03 | 1.09 | 0.67 | 1.08 | 1.05 | 1.05 | 1.12 | 1.57 | 0.92 |

At 650 K:

| r (Å) | O–O | O–Na | O–K | O–Ag | O–Hg | O–Tl | Na–Na | Na–K | Na–Ag | Na–Hg | Na–Tl | K–K | K–Ag | K–Hg | K–Tl | Ag–Ag | Ag–Hg | Ag–Tl | Hg–Hg | Hg–Tl | Tl–Tl |
| --- | --- | --- | --- | --- | --- | --- | --- | --- | --- | --- | --- | --- | --- | --- | --- | --- | --- | --- | --- | --- | --- |
| 1.85 | 0 | 0 | 0 | 0 | 0.46 | 0 | 0 | 0 | 0 | 0 | 0 | 0 | 0 | 0 | 0 | 0 | 0 | 0 | 0 | 0 | 0 |
| 1.95 | 0 | 0.14 | 0 | 0.15 | 5.24 | 0.04 | 0 | 0 | 0 | 0 | 0 | 0 | 0 | 0 | 0 | 0 | 0 | 0 | 0 | 0 | 0 |
| 2.05 | 0 | 1.55 | 0 | 1.08 | 5.29 | 1.73 | 0 | 0 | 0 | 0 | 0 | 0 | 0 | 0 | 0 | 0 | 0 | 0 | 0 | 0 | 0 |
| 2.15 | 0 | 4.84 | 0 | 2.22 | 1.63 | 5.92 | 0 | 0 | 0 | 0 | 0 | 0 | 0 | 0 | 0 | 0 | 0 | 0 | 0 | 0 | 0 |
| 2.25 | 0 | 7.59 | 0.07 | 2.33 | 0.59 | 7.62 | 0 | 0 | 0 | 0 | 0 | 0 | 0 | 0 | 0 | 0 | 0 | 0 | 0 | 0 | 0 |
| 2.35 | 0 | 6.80 | 0.57 | 1.46 | 0.61 | 5.08 | 0.02 | 0 | 0 | 0 | 0 | 0 | 0 | 0 | 0 | 0 | 0 | 0 | 0 | 0 | 0 |
| 2.45 | 0 | 5.19 | 1.70 | 0.81 | 0.64 | 2.86 | 0 | 0 | 0 | 0 | 0 | 0 | 0 | 0 | 0 | 0.07 | 0.09 | 0.11 | 0 | 0 | 0 |
| 2.55 | 0 | 3.04 | 3.26 | 0.41 | 0.68 | 1.48 | 0.18 | 0 | 0.03 | 0.01 | 0 | 0 | 0 | 0 | 0 | 0.99 | 0.91 | 1.33 | 0.01 | 0 | 0 |
| 2.65 | 0.02 | 1.84 | 4.05 | 0.24 | 0.67 | 0.64 | 0.46 | 0.06 | 0.13 | 0.12 | 0.02 | 0.01 | 0 | 0 | 0 | 3.38 | 2.47 | 3.69 | 0.10 | 0.01 | 0 |
| 2.75 | 0.07 | 1.07 | 4.08 | 0.13 | 0.69 | 0.38 | 0.95 | 0.18 | 0.45 | 0.48 | 0.09 | 0.01 | 0 | 0 | 0.01 | 5.12 | 3.77 | 5.10 | 0.49 | 0.02 | 0 |
| 2.85 | 0.22 | 0.61 | 3.33 | 0.12 | 0.64 | 0.22 | 1.53 | 0.52 | 0.84 | 1.23 | 0.45 | 0.09 | 0.02 | 0 | 0.03 | 5.38 | 4.07 | 4.56 | 1.05 | 0.15 | 0.01 |
| 2.95 | 0.50 | 0.38 | 2.67 | 0.10 | 0.70 | 0.16 | 2.04 | 0.93 | 1.36 | 2.32 | 1.31 | 0.15 | 0.12 | 0.10 | 0.19 | 4.83 | 3.51 | 3.22 | 1.92 | 0.32 | 0.03 |
| 3.05 | 0.91 | 0.29 | 2.14 | 0.12 | 0.66 | 0.13 | 2.38 | 1.49 | 1.77 | 2.99 | 2.65 | 0.46 | 0.31 | 0.32 | 0.63 | 3.30 | 3.05 | 2.03 | 2.47 | 0.64 | 0.16 |
| 3.15 | 1.44 | 0.22 | 1.51 | 0.15 | 0.63 | 0.08 | 2.10 | 2.18 | 2.08 | 3.52 | 3.53 | 0.99 | 0.55 | 0.96 | 1.64 | 2.55 | 2.39 | 1.48 | 2.69 | 1.07 | 0.48 |
| 3.25 | 1.90 | 0.18 | 1.21 | 0.23 | 0.62 | 0.08 | 1.88 | 2.33 | 2.14 | 3.01 | 3.66 | 1.49 | 0.64 | 1.46 | 2.79 | 1.96 | 2.01 | 1.33 | 2.81 | 1.38 | 1.04 |
| 3.35 | 2.17 | 0.14 | 0.93 | 0.29 | 0.61 | 0.09 | 1.27 | 2.44 | 1.76 | 2.56 | 3.49 | 1.95 | 0.88 | 1.90 | 3.62 | 1.43 | 1.52 | 1.10 | 2.78 | 1.58 | 1.61 |
| 3.45 | 2.19 | 0.13 | 0.73 | 0.37 | 0.58 | 0.15 | 0.94 | 2.20 | 1.45 | 2.06 | 2.69 | 2.15 | 0.97 | 2.15 | 3.80 | 0.92 | 1.37 | 0.89 | 2.32 | 1.36 | 1.77 |
| 3.55 | 2.04 | 0.14 | 0.54 | 0.44 | 0.62 | 0.19 | 0.64 | 1.77 | 1.28 | 1.76 | 2.16 | 2.31 | 1.09 | 2.01 | 3.98 | 0.65 | 1.10 | 0.78 | 2.12 | 1.38 | 1.43 |
| 3.65 | 1.88 | 0.16 | 0.52 | 0.67 | 0.58 | 0.29 | 0.72 | 1.49 | 0.96 | 1.52 | 1.85 | 2.12 | 1.14 | 1.95 | 3.50 | 0.55 | 1.11 | 0.75 | 1.84 | 1.18 | 0.97 |
| 3.75 | 1.66 | 0.21 | 0.48 | 0.83 | 0.67 | 0.38 | 0.72 | 1.20 | 0.85 | 1.27 | 1.42 | 2.28 | 1.08 | 1.65 | 2.96 | 0.31 | 0.91 | 0.68 | 1.49 | 1.01 | 0.60 |
| 3.85 | 1.62 | 0.29 | 0.50 | 1.03 | 0.80 | 0.46 | 0.93 | 0.97 | 0.80 | 1.09 | 1.05 | 1.62 | 1.11 | 1.32 | 2.50 | 0.44 | 0.73 | 0.57 | 1.26 | 0.86 | 0.41 |
| 3.95 | 1.80 | 0.36 | 0.49 | 1.23 | 0.84 | 0.57 | 0.83 | 0.82 | 0.67 | 1.10 | 0.72 | 1.42 | 0.98 | 1.14 | 2.18 | 0.34 | 0.73 | 0.65 | 1.11 | 0.75 | 0.15 |
| 4.05 | 1.60 | 0.48 | 0.52 | 1.34 | 0.97 | 0.70 | 0.76 | 0.75 | 0.58 | 1.06 | 0.52 | 1.14 | 0.95 | 0.92 | 1.58 | 0.33 | 0.67 | 0.55 | 0.91 | 0.72 | 0.22 |
| 4.15 | 1.16 | 0.61 | 0.60 | 1.52 | 1.01 | 0.71 | 0.95 | 0.76 | 0.65 | 0.94 | 0.54 | 0.87 | 1.03 | 0.87 | 1.21 | 0.36 | 0.59 | 0.57 | 0.83 | 0.68 | 0.44 |
| 4.25 | 0.81 | 0.78 | 0.60 | 1.59 | 1.09 | 0.78 | 0.87 | 0.89 | 0.54 | 0.87 | 0.61 | 0.75 | 0.94 | 0.90 | 1.12 | 0.37 | 0.67 | 0.76 | 0.76 | 0.74 | 0.94 |
| 4.35 | 0.66 | 0.84 | 0.67 | 1.54 | 1.14 | 0.90 | 0.94 | 0.70 | 0.59 | 0.71 | 0.69 | 0.54 | 0.86 | 1.01 | 0.86 | 0.40 | 0.68 | 0.76 | 0.61 | 0.69 | 1.64 |
| 4.45 | 0.60 | 1.08 | 0.72 | 1.64 | 0.98 | 0.88 | 0.88 | 0.84 | 0.66 | 0.60 | 0.80 | 0.51 | 0.83 | 1.07 | 0.84 | 0.46 | 0.77 | 0.89 | 0.69 | 0.62 | 2.15 |
| 4.55 | 0.53 | 1.09 | 0.78 | 1.68 | 1.01 | 1.01 | 0.89 | 0.99 | 0.77 | 0.56 | 0.73 | 0.51 | 0.88 | 1.12 | 0.78 | 0.54 | 0.81 | 0.76 | 0.72 | 0.73 | 2.12 |
| 4.65 | 0.50 | 1.25 | 0.89 | 1.70 | 1.04 | 1.12 | 0.78 | 0.96 | 0.73 | 0.61 | 0.72 | 0.47 | 0.86 | 1.13 | 0.76 | 0.57 | 0.86 | 0.76 | 0.57 | 0.80 | 1.77 |
| 4.75 | 0.50 | 1.36 | 0.84 | 1.64 | 1.03 | 1.32 | 0.78 | 1.11 | 0.90 | 0.60 | 0.47 | 0.64 | 1.00 | 0.92 | 0.76 | 0.70 | 0.90 | 0.72 | 0.49 | 0.90 | 1.57 |
| 4.85 | 0.55 | 1.38 | 0.94 | 1.53 | 1.08 | 1.48 | 0.68 | 1.29 | 0.95 | 0.58 | 0.40 | 0.65 | 1.03 | 0.86 | 0.64 | 0.68 | 0.99 | 0.76 | 0.51 | 0.89 | 1.08 |
| 4.95 | 0.56 | 1.39 | 1.03 | 1.39 | 1.08 | 1.64 | 0.60 | 1.11 | 0.94 | 0.68 | 0.40 | 0.83 | 1.09 | 0.80 | 0.62 | 0.74 | 1.00 | 0.73 | 0.54 | 0.88 | 0.91 |
| 5.05 | 0.59 | 1.37 | 1.05 | 1.25 | 1.05 | 1.73 | 0.51 | 1.09 | 1.13 | 0.69 | 0.41 | 0.72 | 1.01 | 0.69 | 0.63 | 0.88 | 1.04 | 0.79 | 0.65 | 0.85 | 0.75 |
| 5.15 | 0.66 | 1.31 | 1.19 | 1.13 | 1.11 | 1.71 | 0.48 | 1.05 | 1.15 | 0.76 | 0.46 | 0.84 | 1.06 | 0.70 | 0.58 | 0.84 | 1.01 | 0.88 | 0.63 | 0.82 | 0.72 |
| 5.25 | 0.73 | 1.28 | 1.27 | 1.03 | 1.15 | 1.69 | 0.39 | 0.87 | 1.29 | 0.85 | 0.52 | 0.94 | 1.21 | 0.68 | 0.57 | 0.87 | 1.12 | 0.98 | 0.64 | 0.80 | 0.64 |
| 5.35 | 0.77 | 1.12 | 1.28 | 0.96 | 1.11 | 1.56 | 0.37 | 0.80 | 1.34 | 0.88 | 0.51 | 0.84 | 1.12 | 0.65 | 0.58 | 0.89 | 1.06 | 1.04 | 0.71 | 0.79 | 0.66 |
| 5.45 | 0.79 | 1.07 | 1.33 | 0.94 | 1.06 | 1.35 | 0.44 | 0.74 | 1.33 | 0.92 | 0.49 | 0.71 | 1.16 | 0.76 | 0.57 | 0.89 | 1.11 | 1.12 | 0.80 | 0.90 | 0.53 |
| 5.55 | 0.83 | 0.96 | 1.25 | 0.94 | 1.01 | 1.23 | 0.50 | 0.74 | 1.51 | 1.01 | 0.56 | 0.63 | 1.21 | 0.76 | 0.57 | 1.05 | 1.11 | 1.15 | 0.83 | 1.05 | 0.57 |
| 5.65 | 0.85 | 0.83 | 1.23 | 0.83 | 1.05 | 1.13 | 0.49 | 0.76 | 1.54 | 0.98 | 0.69 | 0.65 | 1.13 | 0.81 | 0.56 | 1.04 | 1.12 | 1.14 | 0.91 | 1.16 | 0.57 |
| 5.75 | 0.87 | 0.82 | 1.15 | 0.84 | 1.03 | 1.00 | 0.68 | 0.82 | 1.56 | 1.08 | 0.91 | 0.63 | 1.11 | 0.88 | 0.60 | 1.06 | 1.21 | 1.05 | 1.06 | 1.27 | 0.52 |
| 5.85 | 0.94 | 0.77 | 1.16 | 0.84 | 1.04 | 0.88 | 0.64 | 0.90 | 1.57 | 1.19 | 1.08 | 0.75 | 1.18 | 1.00 | 0.62 | 1.06 | 1.09 | 1.04 | 1.19 | 1.40 | 0.69 |
| 5.95 | 1.00 | 0.73 | 1.06 | 0.84 | 1.01 | 0.88 | 0.73 | 0.95 | 1.63 | 1.26 | 1.38 | 0.85 | 1.19 | 1.04 | 0.62 | 0.98 | 1.05 | 1.02 | 1.14 | 1.42 | 0.98 |

At 775 K:

| r (Å) | O–O | O–Na | O–K | O–Ag | O–Hg | O–Tl | Na–Na | Na–K | Na–Ag | Na–Hg | Na–Tl | K–K | K–Ag | K–Hg | K–Tl | Ag–Ag | Ag–Hg | Ag–Tl | Hg–Hg | Hg–Tl | Tl–Tl |
| --- | --- | --- | --- | --- | --- | --- | --- | --- | --- | --- | --- | --- | --- | --- | --- | --- | --- | --- | --- | --- | --- |
| 1.85 | 0 | 0 | 0 | 0 | 0.85 | 0 | 0 | 0 | 0 | 0 | 0 | 0 | 0 | 0 | 0 | 0 | 0 | 0 | 0 | 0 | 0 |
| 1.95 | 0 | 0.26 | 0 | 0.27 | 5.70 | 0.16 | 0 | 0 | 0 | 0 | 0 | 0 | 0 | 0 | 0 | 0 | 0 | 0 | 0 | 0 | 0 |
| 2.05 | 0 | 1.76 | 0 | 1.28 | 4.91 | 1.68 | 0 | 0 | 0 | 0 | 0 | 0 | 0 | 0 | 0 | 0 | 0 | 0 | 0 | 0 | 0 |
| 2.15 | 0 | 4.90 | 0.01 | 2.36 | 1.72 | 5.83 | 0 | 0 | 0 | 0 | 0 | 0 | 0 | 0 | 0 | 0 | 0 | 0 | 0 | 0 | 0 |
| 2.25 | 0 | 7.02 | 0.14 | 2.26 | 0.81 | 6.91 | 0.02 | 0 | 0 | 0 | 0 | 0 | 0 | 0 | 0 | 0 | 0 | 0 | 0 | 0 | 0 |
| 2.35 | 0 | 6.31 | 0.77 | 1.55 | 0.61 | 5.09 | 0.03 | 0.01 | 0 | 0 | 0 | 0 | 0 | 0 | 0 | 0.02 | 0 | 0.01 | 0 | 0 | 0 |
| 2.45 | 0 | 4.70 | 1.95 | 0.82 | 0.54 | 3.04 | 0.17 | 0.01 | 0.02 | 0 | 0 | 0 | 0 | 0 | 0 | 0.18 | 0.14 | 0.26 | 0.01 | 0 | 0 |
| 2.55 | 0 | 3.15 | 3.34 | 0.48 | 0.57 | 1.58 | 0.23 | 0.10 | 0.05 | 0.05 | 0 | 0 | 0.01 | 0 | 0 | 1.58 | 0.99 | 1.27 | 0.06 | 0.01 | 0 |
| 2.65 | 0.01 | 1.98 | 3.86 | 0.31 | 0.54 | 0.90 | 0.52 | 0.18 | 0.28 | 0.16 | 0.03 | 0 | 0.01 | 0 | 0 | 4.29 | 2.54 | 3.33 | 0.33 | 0.07 | 0 |
| 2.75 | 0.07 | 1.19 | 3.71 | 0.20 | 0.54 | 0.52 | 0.97 | 0.39 | 0.65 | 0.51 | 0.20 | 0.02 | 0.03 | 0.02 | 0 | 5.96 | 3.50 | 4.35 | 0.55 | 0.09 | 0 |
| 2.85 | 0.23 | 0.79 | 3.24 | 0.19 | 0.52 | 0.36 | 1.23 | 0.72 | 0.99 | 1.09 | 0.65 | 0.14 | 0.11 | 0.04 | 0.06 | 5.80 | 3.53 | 4.21 | 1.14 | 0.20 | 0 |
| 2.95 | 0.49 | 0.51 | 2.63 | 0.16 | 0.52 | 0.21 | 1.54 | 1.20 | 1.26 | 1.82 | 1.48 | 0.44 | 0.17 | 0.27 | 0.24 | 5.12 | 3.02 | 3.18 | 1.81 | 0.35 | 0.07 |
| 3.05 | 0.87 | 0.43 | 1.96 | 0.20 | 0.50 | 0.17 | 1.73 | 1.52 | 1.64 | 2.76 | 2.36 | 0.81 | 0.31 | 0.56 | 0.61 | 3.55 | 2.61 | 2.35 | 1.75 | 0.82 | 0.30 |
| 3.15 | 1.32 | 0.31 | 1.47 | 0.22 | 0.53 | 0.16 | 1.98 | 2.16 | 1.82 | 2.82 | 3.29 | 0.94 | 0.52 | 1.19 | 1.41 | 2.56 | 2.10 | 2.00 | 2.04 | 1.07 | 0.68 |
| 3.25 | 1.69 | 0.26 | 1.21 | 0.28 | 0.54 | 0.13 | 1.90 | 2.38 | 1.79 | 2.89 | 3.29 | 1.13 | 0.72 | 1.64 | 2.21 | 1.95 | 1.80 | 1.49 | 2.04 | 1.34 | 1.18 |
| 3.35 | 1.99 | 0.22 | 0.95 | 0.31 | 0.53 | 0.14 | 1.38 | 2.27 | 1.64 | 2.54 | 3.25 | 1.49 | 0.80 | 2.02 | 3.22 | 1.45 | 1.47 | 1.41 | 2.19 | 1.43 | 1.53 |
| 3.45 | 2.01 | 0.22 | 0.88 | 0.41 | 0.59 | 0.19 | 1.15 | 2.10 | 1.45 | 2.23 | 2.75 | 1.65 | 1.00 | 2.25 | 3.89 | 0.93 | 1.29 | 1.08 | 2.04 | 1.37 | 1.58 |
| 3.55 | 1.93 | 0.21 | 0.68 | 0.53 | 0.67 | 0.20 | 0.97 | 1.92 | 1.25 | 1.85 | 2.22 | 1.72 | 0.99 | 2.19 | 3.80 | 0.87 | 1.06 | 0.90 | 1.61 | 1.31 | 1.21 |
| 3.65 | 1.76 | 0.25 | 0.66 | 0.71 | 0.69 | 0.26 | 0.86 | 1.60 | 0.89 | 1.68 | 1.91 | 1.67 | 0.81 | 1.90 | 3.14 | 0.85 | 1.00 | 0.84 | 1.61 | 1.11 | 1.14 |
| 3.75 | 1.69 | 0.29 | 0.55 | 0.78 | 0.74 | 0.32 | 0.92 | 1.36 | 0.89 | 1.44 | 1.34 | 1.68 | 0.98 | 1.84 | 2.82 | 0.64 | 0.94 | 0.75 | 1.32 | 0.95 | 0.80 |
| 3.85 | 1.70 | 0.35 | 0.57 | 0.92 | 0.82 | 0.41 | 0.80 | 1.13 | 0.78 | 1.22 | 1.12 | 1.54 | 0.92 | 1.53 | 2.56 | 0.49 | 0.91 | 0.66 | 1.18 | 0.92 | 0.63 |
| 3.95 | 1.84 | 0.39 | 0.55 | 0.99 | 0.85 | 0.50 | 0.70 | 1.05 | 0.83 | 1.15 | 0.88 | 1.33 | 0.91 | 1.46 | 2.14 | 0.46 | 0.82 | 0.57 | 1.07 | 0.83 | 0.46 |
| 4.05 | 1.64 | 0.46 | 0.57 | 1.06 | 0.97 | 0.60 | 0.75 | 0.94 | 0.72 | 1.05 | 0.79 | 1.16 | 0.89 | 1.24 | 1.60 | 0.42 | 0.79 | 0.64 | 1.00 | 0.74 | 0.49 |
| 4.15 | 1.28 | 0.59 | 0.60 | 1.21 | 0.96 | 0.68 | 0.73 | 0.84 | 0.62 | 0.98 | 0.65 | 1.11 | 0.88 | 0.99 | 1.42 | 0.40 | 0.76 | 0.64 | 0.93 | 0.68 | 0.83 |
| 4.25 | 1.01 | 0.69 | 0.62 | 1.38 | 1.00 | 0.81 | 0.83 | 0.79 | 0.70 | 0.92 | 0.64 | 0.99 | 0.96 | 1.04 | 1.30 | 0.35 | 0.79 | 0.60 | 0.82 | 0.69 | 1.20 |
| 4.35 | 0.89 | 0.80 | 0.63 | 1.44 | 1.07 | 0.88 | 0.80 | 0.74 | 0.69 | 0.72 | 0.72 | 0.90 | 0.75 | 1.04 | 0.90 | 0.44 | 0.84 | 0.68 | 0.79 | 0.67 | 1.65 |
| 4.45 | 0.80 | 1.00 | 0.74 | 1.54 | 1.14 | 0.98 | 0.85 | 0.78 | 0.66 | 0.68 | 0.71 | 0.80 | 0.85 | 0.94 | 0.89 | 0.46 | 0.86 | 0.64 | 0.70 | 0.73 | 1.62 |
| 4.55 | 0.72 | 1.11 | 0.84 | 1.59 | 1.06 | 1.06 | 0.81 | 0.85 | 0.79 | 0.59 | 0.66 | 0.68 | 0.88 | 0.91 | 0.81 | 0.53 | 0.92 | 0.67 | 0.61 | 0.79 | 1.79 |
| 4.65 | 0.66 | 1.18 | 0.82 | 1.62 | 1.19 | 1.22 | 0.83 | 0.89 | 0.77 | 0.56 | 0.55 | 0.58 | 0.97 | 0.95 | 0.86 | 0.47 | 0.92 | 0.66 | 0.65 | 0.76 | 1.67 |
| 4.75 | 0.62 | 1.30 | 0.86 | 1.66 | 1.19 | 1.28 | 0.75 | 1.02 | 0.90 | 0.60 | 0.48 | 0.58 | 0.99 | 0.82 | 0.84 | 0.60 | 0.96 | 0.76 | 0.74 | 0.92 | 1.42 |
| 4.85 | 0.64 | 1.33 | 0.95 | 1.60 | 1.21 | 1.39 | 0.70 | 1.00 | 0.89 | 0.57 | 0.44 | 0.65 | 0.91 | 0.84 | 0.80 | 0.59 | 1.01 | 0.82 | 0.72 | 0.89 | 1.21 |
| 4.95 | 0.63 | 1.38 | 1.01 | 1.48 | 1.21 | 1.48 | 0.59 | 1.05 | 0.95 | 0.65 | 0.43 | 0.56 | 0.96 | 0.67 | 0.86 | 0.69 | 1.03 | 0.83 | 0.74 | 0.93 | 0.95 |
| 5.05 | 0.59 | 1.28 | 1.07 | 1.29 | 1.20 | 1.53 | 0.54 | 1.04 | 1.05 | 0.73 | 0.45 | 0.64 | 1.01 | 0.62 | 0.77 | 0.83 | 1.05 | 0.87 | 0.67 | 0.98 | 0.82 |
| 5.15 | 0.65 | 1.34 | 1.17 | 1.19 | 1.18 | 1.57 | 0.61 | 1.00 | 1.19 | 0.78 | 0.45 | 0.63 | 1.08 | 0.64 | 0.71 | 0.92 | 1.16 | 0.91 | 0.74 | 1.00 | 0.70 |
| 5.25 | 0.69 | 1.18 | 1.23 | 1.08 | 1.16 | 1.60 | 0.60 | 0.96 | 1.19 | 0.81 | 0.48 | 0.81 | 0.95 | 0.69 | 0.64 | 0.83 | 1.07 | 1.01 | 0.74 | 1.03 | 0.56 |
| 5.35 | 0.70 | 1.12 | 1.26 | 1.02 | 1.11 | 1.46 | 0.55 | 0.92 | 1.23 | 0.86 | 0.57 | 0.79 | 1.01 | 0.65 | 0.56 | 0.95 | 1.13 | 0.96 | 0.82 | 1.01 | 0.55 |
| 5.45 | 0.70 | 1.04 | 1.26 | 0.89 | 1.07 | 1.40 | 0.62 | 0.87 | 1.37 | 0.95 | 0.58 | 0.80 | 1.11 | 0.72 | 0.56 | 0.82 | 1.07 | 1.02 | 0.85 | 0.96 | 0.54 |
| 5.55 | 0.70 | 1.01 | 1.20 | 0.89 | 1.06 | 1.23 | 0.66 | 0.87 | 1.49 | 1.02 | 0.69 | 0.88 | 1.09 | 0.72 | 0.53 | 0.96 | 1.14 | 1.16 | 0.92 | 1.10 | 0.55 |
| 5.65 | 0.77 | 0.94 | 1.17 | 0.88 | 1.03 | 1.14 | 0.71 | 0.93 | 1.38 | 1.02 | 0.75 | 0.82 | 1.14 | 0.76 | 0.49 | 0.95 | 1.14 | 1.17 | 1.04 | 1.10 | 0.58 |
| 5.75 | 0.82 | 0.91 | 1.10 | 0.83 | 0.96 | 1.04 | 0.74 | 0.89 | 1.47 | 1.04 | 0.94 | 0.97 | 1.24 | 0.80 | 0.57 | 0.99 | 1.08 | 1.09 | 1.03 | 1.23 | 0.57 |
| 5.85 | 0.85 | 0.82 | 1.12 | 0.81 | 0.99 | 0.98 | 0.81 | 0.95 | 1.47 | 1.08 | 1.00 | 0.87 | 1.29 | 0.86 | 0.59 | 0.83 | 1.04 | 1.14 | 1.13 | 1.22 | 0.63 |
| 5.95 | 0.91 | 0.82 | 1.08 | 0.86 | 0.97 | 0.94 | 0.81 | 1.07 | 1.45 | 1.10 | 1.14 | 0.94 | 1.36 | 0.82 | 0.57 | 0.90 | 1.05 | 1.05 | 1.04 | 1.23 | 0.80 |

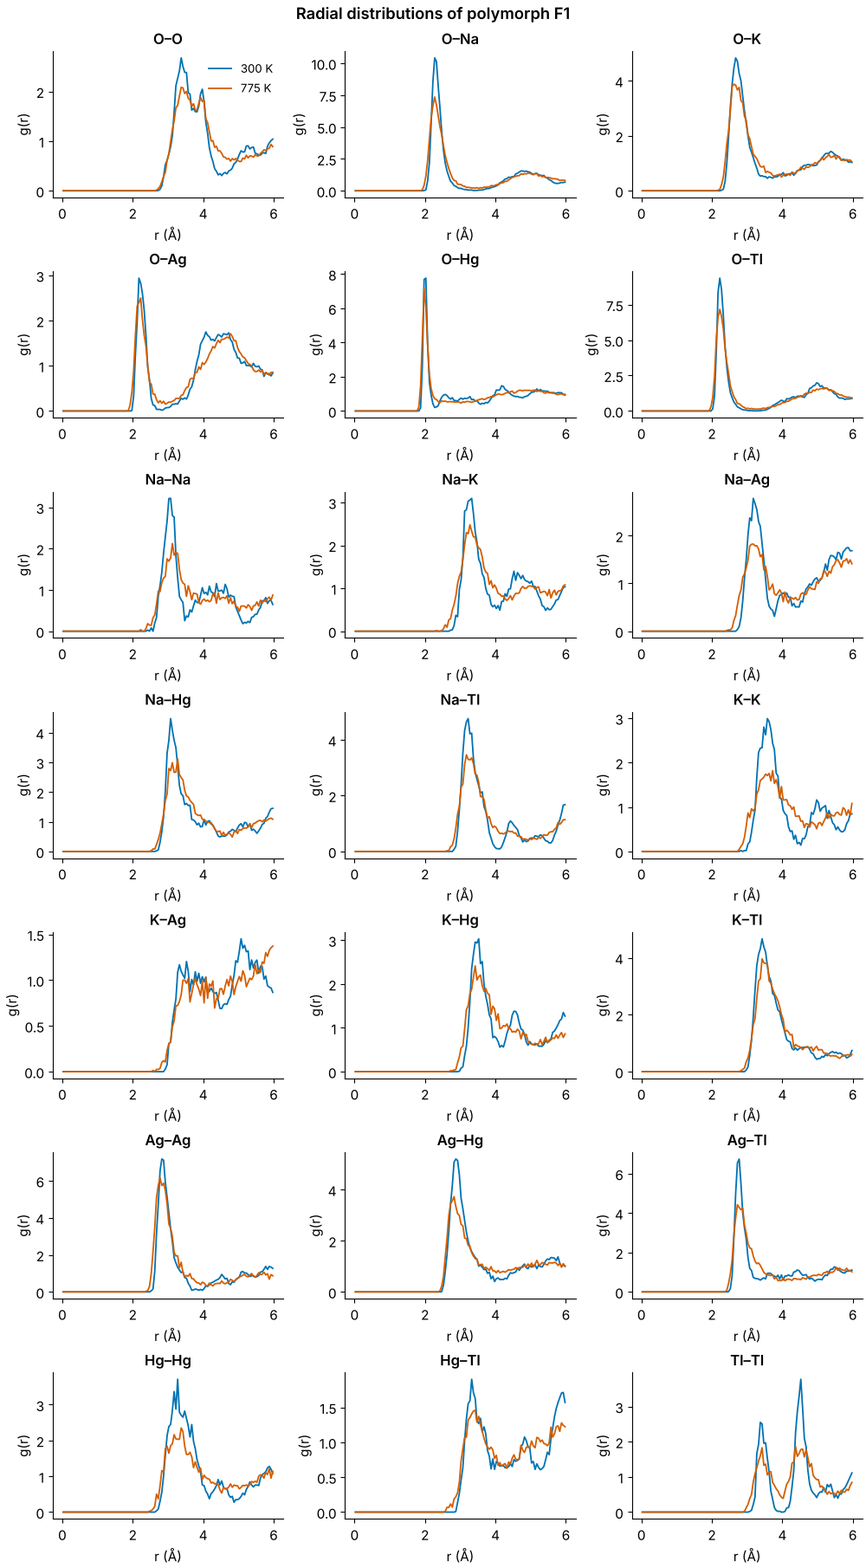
The radial distribution of each pair of elements in polymorph F1, at 300 and 775 K.

The number of neighbours is the integral of 4πr²ρ g(r) out to the minimum after the first peak, on the finer steps. A peak under 0.8 doesn't count, and a pair is left out unless g(r), smoothed, then falls to under 1 and under 0.6 of the peak within the range gathered.

| T (K) | Pair | Peak (Å) | Height | Minimum (Å) | Of the second round the first | Of the first round the second |
| --- | --- | --- | --- | --- | --- | --- |
| 300 | O–O | 3.38 | 2.7 | 4.55 | 6.72 | 6.72 |
| 425 | O–O | 3.38 | 2.5 | 4.55 | 6.70 | 6.70 |
| 550 | O–O | 3.38 | 2.4 | 4.65 | 6.88 | 6.88 |
| 650 | O–O | 3.38 | 2.2 | 4.65 | 6.85 | 6.85 |
| 775 | O–O | 3.38 | 2.1 | 5.05 | 8.11 | 8.11 |
| 300 | O–Na | 2.27 | 10.4 | 3.45 | 1.61 | 4.14 |
| 425 | O–Na | 2.27 | 9.0 | 3.45 | 1.61 | 4.14 |
| 550 | O–Na | 2.33 | 8.7 | 3.50 | 1.60 | 4.13 |
| 650 | O–Na | 2.27 | 8.1 | 3.45 | 1.59 | 4.08 |
| 775 | O–Na | 2.27 | 7.4 | 3.45 | 1.56 | 4.02 |
| 300 | O–K | 2.68 | 4.8 | 3.70 | 1.83 | 4.70 |
| 425 | O–K | 2.68 | 4.6 | 3.70 | 1.82 | 4.67 |
| 550 | O–K | 2.62 | 4.2 | 3.80 | 1.88 | 4.83 |
| 650 | O–K | 2.73 | 4.3 | 3.95 | 1.97 | 5.08 |
| 775 | O–K | 2.62 | 3.9 | 4.00 | 1.99 | 5.13 |
| 300 | O–Ag | 2.18 | 2.9 | 2.80 | 0.39 | 1.00 |
| 425 | O–Ag | 2.18 | 2.9 | 2.85 | 0.39 | 1.01 |
| 550 | O–Ag | 2.18 | 2.9 | 2.95 | 0.40 | 1.02 |
| 650 | O–Ag | 2.23 | 2.4 | 2.95 | 0.38 | 0.98 |
| 775 | O–Ag | 2.23 | 2.5 | 2.95 | 0.41 | 1.05 |
| 300 | O–Hg | 2.02 | 7.8 | 2.35 | 0.51 | 1.14 |
| 425 | O–Hg | 1.98 | 7.4 | 2.35 | 0.51 | 1.15 |
| 550 | O–Hg | 2.02 | 7.0 | 2.35 | 0.52 | 1.17 |
| 650 | O–Hg | 1.98 | 6.9 | 2.35 | 0.52 | 1.17 |
| 775 | O–Hg | 1.98 | 7.1 | 3.05 | 0.78 | 1.76 |
| 300 | O–Tl | 2.23 | 9.4 | 3.30 | 1.16 | 2.99 |
| 425 | O–Tl | 2.23 | 8.6 | 3.25 | 1.16 | 2.98 |
| 550 | O–Tl | 2.23 | 8.0 | 3.25 | 1.15 | 2.97 |
| 650 | O–Tl | 2.23 | 8.0 | 3.20 | 1.15 | 2.95 |
| 775 | O–Tl | 2.23 | 7.2 | 3.30 | 1.15 | 2.97 |
| 300 | Na–Na | 3.08 | 3.2 | 3.55 | 1.14 | 1.14 |
| 425 | Na–Na | 3.12 | 2.9 | 3.60 | 1.16 | 1.16 |
| 550 | Na–Na | 3.03 | 2.8 | 3.65 | 1.17 | 1.17 |
| 650 | Na–Na | 3.03 | 2.5 | 5.35 | 3.18 | 3.18 |
| 775 | Na–Na | 3.12 | 2.1 | 5.05 | 2.71 | 2.71 |
| 300 | Na–K | 3.33 | 3.1 | 4.05 | 1.81 | 1.81 |
| 425 | Na–K | 3.33 | 3.2 | 4.05 | 1.81 | 1.81 |
| 550 | Na–K | 3.23 | 2.7 | 4.15 | 1.90 | 1.90 |
| 650 | Na–K | 3.38 | 2.5 | 4.10 | 1.84 | 1.84 |
| 775 | Na–K | 3.28 | 2.5 | 4.35 | 2.23 | 2.23 |
| 300 | Na–Ag | 3.18 | 2.8 | 3.80 | 1.32 | 1.32 |
| 425 | Na–Ag | 3.23 | 2.6 | 4.45 | 1.91 | 1.91 |
| 550 | Na–Ag | 3.12 | 2.5 | 4.45 | 1.92 | 1.92 |
| 650 | Na–Ag | 3.28 | 2.2 | 4.35 | 1.78 | 1.78 |
| 775 | Na–Ag | 3.18 | 1.8 | 4.20 | 1.59 | 1.59 |
| 300 | Na–Hg | 3.08 | 4.5 | 4.55 | 3.31 | 2.89 |
| 425 | Na–Hg | 3.12 | 3.9 | 4.60 | 3.34 | 2.92 |
| 550 | Na–Hg | 3.12 | 3.8 | 4.75 | 3.49 | 3.05 |
| 650 | Na–Hg | 3.18 | 3.6 | 4.60 | 3.37 | 2.95 |
| 775 | Na–Hg | 3.12 | 3.0 | 4.80 | 3.50 | 3.07 |
| 300 | Na–Tl | 3.23 | 4.8 | 4.10 | 2.43 | 2.43 |
| 425 | Na–Tl | 3.23 | 4.5 | 4.10 | 2.43 | 2.43 |
| 550 | Na–Tl | 3.28 | 4.1 | 4.15 | 2.43 | 2.43 |
| 650 | Na–Tl | 3.28 | 3.9 | 4.95 | 3.24 | 3.24 |
| 775 | Na–Tl | 3.18 | 3.5 | 4.95 | 3.14 | 3.14 |
| 300 | K–K | 3.58 | 3.0 | 4.55 | 2.30 | 2.30 |
| 425 | K–K | 3.58 | 2.7 | 4.50 | 2.29 | 2.29 |
| 550 | K–K | 3.43 | 2.5 | 4.45 | 2.26 | 2.26 |
| 650 | K–K | 3.53 | 2.3 | 4.60 | 2.39 | 2.39 |
| 775 | K–K | 3.73 | 1.8 | 5.00 | 2.69 | 2.69 |
| 300 | K–Hg | 3.53 | 3.0 | 4.20 | 2.14 | 1.88 |
| 425 | K–Hg | 3.48 | 2.7 | 4.15 | 2.06 | 1.80 |
| 550 | K–Hg | 3.48 | 2.4 | 4.20 | 2.09 | 1.82 |
| 650 | K–Hg | 3.48 | 2.2 | 5.35 | 4.15 | 3.63 |
| 775 | K–Hg | 3.43 | 2.4 | 5.10 | 3.76 | 3.29 |
| 300 | K–Tl | 3.43 | 4.7 | 5.05 | 4.44 | 4.44 |
| 425 | K–Tl | 3.38 | 4.6 | 5.10 | 4.49 | 4.49 |
| 550 | K–Tl | 3.43 | 4.3 | 5.05 | 4.37 | 4.37 |
| 650 | K–Tl | 3.53 | 4.1 | 5.50 | 4.96 | 4.96 |
| 775 | K–Tl | 3.43 | 4.0 | 5.65 | 5.10 | 5.10 |
| 300 | Ag–Ag | 2.83 | 7.2 | 3.90 | 2.31 | 2.31 |
| 425 | Ag–Ag | 2.83 | 6.8 | 3.90 | 2.33 | 2.33 |
| 550 | Ag–Ag | 2.88 | 6.2 | 4.05 | 2.37 | 2.37 |
| 650 | Ag–Ag | 2.83 | 5.5 | 4.05 | 2.38 | 2.38 |
| 775 | Ag–Ag | 2.78 | 6.2 | 4.15 | 2.69 | 2.69 |
| 300 | Ag–Hg | 2.88 | 5.2 | 4.20 | 2.98 | 2.61 |
| 425 | Ag–Hg | 2.93 | 4.9 | 4.10 | 2.88 | 2.52 |
| 550 | Ag–Hg | 2.83 | 4.6 | 4.20 | 2.96 | 2.59 |
| 650 | Ag–Hg | 2.88 | 4.3 | 4.15 | 2.80 | 2.45 |
| 775 | Ag–Hg | 2.83 | 3.7 | 4.15 | 2.61 | 2.28 |
| 300 | Ag–Tl | 2.78 | 6.7 | 4.95 | 3.40 | 3.40 |
| 425 | Ag–Tl | 2.78 | 6.0 | 4.95 | 3.38 | 3.38 |
| 550 | Ag–Tl | 2.78 | 5.5 | 5.00 | 3.40 | 3.40 |
| 650 | Ag–Tl | 2.78 | 5.2 | 4.10 | 2.17 | 2.17 |
| 775 | Ag–Tl | 2.73 | 4.4 | 4.00 | 2.11 | 2.11 |
| 300 | Hg–Hg | 3.28 | 3.7 | 4.20 | 3.05 | 3.05 |
| 425 | Hg–Hg | 3.28 | 3.3 | 4.90 | 3.86 | 3.86 |
| 550 | Hg–Hg | 3.18 | 3.0 | 4.90 | 3.77 | 3.77 |
| 650 | Hg–Hg | 3.33 | 3.1 | 4.85 | 3.62 | 3.62 |
| 775 | Hg–Hg | 3.38 | 2.4 | 4.55 | 2.85 | 2.85 |
| 300 | Hg–Tl | 3.33 | 1.9 | 4.30 | 1.47 | 1.69 |
| 425 | Hg–Tl | 3.38 | 1.6 | 4.45 | 1.62 | 1.85 |
| 550 | Hg–Tl | 3.43 | 1.8 | 4.30 | 1.45 | 1.66 |
| 650 | Hg–Tl | 3.33 | 1.6 | 4.50 | 1.66 | 1.89 |
| 775 | Hg–Tl | 3.43 | 1.5 | 4.30 | 1.41 | 1.61 |
| 300 | Tl–Tl | 3.38 | 2.6 | 4.00 | 0.86 | 0.86 |
| 425 | Tl–Tl | 3.43 | 2.3 | 4.00 | 0.86 | 0.86 |
| 550 | Tl–Tl | 3.43 | 2.3 | 4.05 | 0.86 | 0.86 |
| 650 | Tl–Tl | 3.43 | 1.8 | 4.00 | 0.85 | 0.85 |
| 775 | Tl–Tl | 3.43 | 1.8 | 4.00 | 0.93 | 0.93 |

### Vibrational spectra

Each element's spectrum is the power of the Fourier transform of its velocities, in overlapping windows of 4 ps, with the frequencies corrected for the time step. For comparison the 1296 harmonic modes of the same box were found at 0 K by finite displacements, up to 19.4 THz, and none is imaginary beyond 0.3i THz. The difference between the two is from expansion and anharmonic motion.

The spectrum of O in 1/THz, smoothed by a Gaussian of σ = 0.15 THz, up to 22.1 THz and without the empty rows:

| THz | Harmonic | 300 K | 425 K | 550 K | 650 K | 775 K |
| --- | --- | --- | --- | --- | --- | --- |
| 0.12 | 0.001 | 0.001 | 0.001 | 0.002 | 0.002 | 0.003 |
| 0.38 | 0.002 | 0.004 | 0.004 | 0.006 | 0.006 | 0.008 |
| 0.62 | 0.007 | 0.009 | 0.009 | 0.011 | 0.012 | 0.016 |
| 0.88 | 0.011 | 0.015 | 0.014 | 0.017 | 0.017 | 0.021 |
| 1.12 | 0.017 | 0.019 | 0.020 | 0.023 | 0.022 | 0.025 |
| 1.38 | 0.021 | 0.022 | 0.023 | 0.027 | 0.025 | 0.027 |
| 1.62 | 0.023 | 0.024 | 0.024 | 0.028 | 0.026 | 0.028 |
| 1.88 | 0.024 | 0.024 | 0.023 | 0.026 | 0.026 | 0.028 |
| 2.12 | 0.022 | 0.023 | 0.022 | 0.025 | 0.025 | 0.028 |
| 2.38 | 0.019 | 0.023 | 0.023 | 0.025 | 0.025 | 0.029 |
| 2.62 | 0.017 | 0.024 | 0.024 | 0.027 | 0.027 | 0.032 |
| 2.88 | 0.019 | 0.027 | 0.027 | 0.031 | 0.032 | 0.036 |
| 3.12 | 0.021 | 0.031 | 0.032 | 0.035 | 0.036 | 0.041 |
| 3.38 | 0.027 | 0.035 | 0.037 | 0.039 | 0.041 | 0.046 |
| 3.62 | 0.032 | 0.039 | 0.041 | 0.044 | 0.046 | 0.051 |
| 3.88 | 0.039 | 0.043 | 0.045 | 0.048 | 0.052 | 0.055 |
| 4.12 | 0.045 | 0.046 | 0.049 | 0.051 | 0.056 | 0.060 |
| 4.38 | 0.043 | 0.049 | 0.052 | 0.055 | 0.059 | 0.064 |
| 4.62 | 0.056 | 0.055 | 0.055 | 0.059 | 0.064 | 0.067 |
| 4.88 | 0.056 | 0.059 | 0.057 | 0.061 | 0.068 | 0.072 |
| 5.12 | 0.047 | 0.062 | 0.059 | 0.066 | 0.071 | 0.077 |
| 5.38 | 0.045 | 0.067 | 0.065 | 0.074 | 0.075 | 0.080 |
| 5.62 | 0.052 | 0.073 | 0.073 | 0.080 | 0.080 | 0.082 |
| 5.88 | 0.053 | 0.080 | 0.080 | 0.082 | 0.083 | 0.084 |
| 6.12 | 0.064 | 0.085 | 0.084 | 0.085 | 0.086 | 0.086 |
| 6.38 | 0.079 | 0.085 | 0.086 | 0.088 | 0.089 | 0.087 |
| 6.62 | 0.106 | 0.084 | 0.090 | 0.088 | 0.090 | 0.089 |
| 6.88 | 0.104 | 0.086 | 0.094 | 0.090 | 0.091 | 0.091 |
| 7.12 | 0.068 | 0.093 | 0.098 | 0.094 | 0.091 | 0.093 |
| 7.38 | 0.066 | 0.102 | 0.099 | 0.097 | 0.091 | 0.095 |
| 7.62 | 0.112 | 0.107 | 0.100 | 0.096 | 0.094 | 0.094 |
| 7.88 | 0.093 | 0.105 | 0.102 | 0.096 | 0.096 | 0.092 |
| 8.12 | 0.058 | 0.104 | 0.104 | 0.100 | 0.097 | 0.090 |
| 8.38 | 0.098 | 0.105 | 0.106 | 0.103 | 0.098 | 0.088 |
| 8.62 | 0.130 | 0.108 | 0.111 | 0.103 | 0.098 | 0.086 |
| 8.88 | 0.138 | 0.108 | 0.111 | 0.100 | 0.096 | 0.085 |
| 9.12 | 0.132 | 0.108 | 0.104 | 0.095 | 0.092 | 0.085 |
| 9.38 | 0.131 | 0.101 | 0.096 | 0.090 | 0.088 | 0.083 |
| 9.62 | 0.114 | 0.086 | 0.089 | 0.084 | 0.086 | 0.079 |
| 9.88 | 0.093 | 0.080 | 0.083 | 0.078 | 0.080 | 0.076 |
| 10.12 | 0.084 | 0.078 | 0.075 | 0.071 | 0.072 | 0.073 |
| 10.38 | 0.062 | 0.072 | 0.068 | 0.065 | 0.067 | 0.070 |
| 10.62 | 0.082 | 0.067 | 0.063 | 0.061 | 0.063 | 0.067 |
| 10.88 | 0.062 | 0.061 | 0.059 | 0.056 | 0.058 | 0.065 |
| 11.12 | 0.063 | 0.055 | 0.056 | 0.053 | 0.056 | 0.061 |
| 11.38 | 0.056 | 0.052 | 0.054 | 0.052 | 0.056 | 0.057 |
| 11.62 | 0.058 | 0.049 | 0.052 | 0.052 | 0.055 | 0.053 |
| 11.88 | 0.053 | 0.049 | 0.052 | 0.052 | 0.054 | 0.050 |
| 12.12 | 0.052 | 0.050 | 0.052 | 0.052 | 0.051 | 0.047 |
| 12.38 | 0.036 | 0.050 | 0.051 | 0.052 | 0.050 | 0.046 |
| 12.62 | 0.055 | 0.052 | 0.050 | 0.051 | 0.049 | 0.043 |
| 12.88 | 0.052 | 0.054 | 0.049 | 0.049 | 0.049 | 0.040 |
| 13.12 | 0.067 | 0.056 | 0.048 | 0.047 | 0.046 | 0.038 |
| 13.38 | 0.066 | 0.055 | 0.047 | 0.046 | 0.043 | 0.036 |
| 13.62 | 0.048 | 0.051 | 0.047 | 0.045 | 0.041 | 0.033 |
| 13.88 | 0.077 | 0.047 | 0.047 | 0.042 | 0.039 | 0.031 |
| 14.12 | 0.059 | 0.048 | 0.044 | 0.039 | 0.038 | 0.030 |
| 14.38 | 0.074 | 0.047 | 0.040 | 0.036 | 0.037 | 0.029 |
| 14.62 | 0.057 | 0.042 | 0.038 | 0.035 | 0.036 | 0.028 |
| 14.88 | 0.051 | 0.036 | 0.038 | 0.034 | 0.034 | 0.027 |
| 15.12 | 0.018 | 0.032 | 0.037 | 0.034 | 0.034 | 0.028 |
| 15.38 | 0.025 | 0.031 | 0.037 | 0.035 | 0.034 | 0.029 |
| 15.62 | 0.081 | 0.032 | 0.035 | 0.035 | 0.033 | 0.030 |
| 15.88 | 0.032 | 0.029 | 0.030 | 0.032 | 0.033 | 0.031 |
| 16.12 | 0.001 | 0.024 | 0.027 | 0.030 | 0.033 | 0.033 |
| 16.38 | 0.000 | 0.020 | 0.027 | 0.029 | 0.033 | 0.034 |
| 16.62 | 0.004 | 0.022 | 0.031 | 0.032 | 0.035 | 0.037 |
| 16.88 | 0.059 | 0.029 | 0.035 | 0.036 | 0.035 | 0.039 |
| 17.12 | 0.066 | 0.035 | 0.034 | 0.035 | 0.036 | 0.041 |
| 17.38 | 0.008 | 0.031 | 0.031 | 0.033 | 0.036 | 0.039 |
| 17.62 | 0.002 | 0.029 | 0.031 | 0.034 | 0.033 | 0.035 |
| 17.88 | 0.031 | 0.032 | 0.033 | 0.034 | 0.031 | 0.033 |
| 18.12 | 0.058 | 0.033 | 0.031 | 0.030 | 0.028 | 0.032 |
| 18.38 | 0.044 | 0.026 | 0.026 | 0.026 | 0.025 | 0.028 |
| 18.62 | 0.005 | 0.024 | 0.023 | 0.023 | 0.020 | 0.024 |
| 18.88 | 0.011 | 0.027 | 0.020 | 0.021 | 0.015 | 0.021 |
| 19.12 | 0.024 | 0.023 | 0.015 | 0.016 | 0.011 | 0.017 |
| 19.38 | 0.023 | 0.014 | 0.009 | 0.011 | 0.008 | 0.013 |
| 19.62 | 0.006 | 0.007 | 0.005 | 0.007 | 0.006 | 0.010 |
| 19.88 | 0.000 | 0.004 | 0.004 | 0.005 | 0.005 | 0.007 |
| 20.12 | 0.000 | 0.003 | 0.003 | 0.004 | 0.004 | 0.006 |
| 20.38 | 0.000 | 0.002 | 0.002 | 0.003 | 0.003 | 0.005 |
| 20.62 | 0.000 | 0.001 | 0.002 | 0.002 | 0.003 | 0.004 |
| 20.88 | 0.000 | 0.001 | 0.002 | 0.002 | 0.002 | 0.003 |
| 21.12 | 0.000 | 0.001 | 0.001 | 0.002 | 0.002 | 0.003 |
| 21.38 | 0.000 | 0.001 | 0.001 | 0.001 | 0.002 | 0.002 |
| 21.62 | 0.000 | 0.001 | 0.001 | 0.001 | 0.001 | 0.002 |
| 21.88 | 0.000 | 0.001 | 0.001 | 0.001 | 0.001 | 0.002 |
| 22.12 | 0.000 | 0.001 | 0.001 | 0.001 | 0.001 | 0.002 |

The spectrum of Na in 1/THz, smoothed by a Gaussian of σ = 0.15 THz, up to 22.1 THz and without the empty rows:

| THz | Harmonic | 300 K | 425 K | 550 K | 650 K | 775 K |
| --- | --- | --- | --- | --- | --- | --- |
| 0.12 | 0.002 | 0.001 | 0.002 | 0.002 | 0.002 | 0.005 |
| 0.38 | 0.004 | 0.005 | 0.005 | 0.007 | 0.007 | 0.012 |
| 0.62 | 0.008 | 0.010 | 0.011 | 0.013 | 0.015 | 0.021 |
| 0.88 | 0.011 | 0.016 | 0.017 | 0.019 | 0.021 | 0.026 |
| 1.12 | 0.017 | 0.020 | 0.021 | 0.023 | 0.025 | 0.031 |
| 1.38 | 0.020 | 0.023 | 0.023 | 0.027 | 0.029 | 0.034 |
| 1.62 | 0.021 | 0.025 | 0.025 | 0.030 | 0.031 | 0.038 |
| 1.88 | 0.024 | 0.027 | 0.026 | 0.032 | 0.034 | 0.043 |
| 2.12 | 0.021 | 0.028 | 0.028 | 0.034 | 0.039 | 0.049 |
| 2.38 | 0.018 | 0.032 | 0.033 | 0.040 | 0.045 | 0.059 |
| 2.62 | 0.021 | 0.041 | 0.042 | 0.051 | 0.054 | 0.071 |
| 2.88 | 0.031 | 0.053 | 0.053 | 0.062 | 0.065 | 0.082 |
| 3.12 | 0.039 | 0.067 | 0.066 | 0.075 | 0.079 | 0.096 |
| 3.38 | 0.058 | 0.083 | 0.084 | 0.089 | 0.096 | 0.110 |
| 3.62 | 0.090 | 0.100 | 0.102 | 0.106 | 0.115 | 0.127 |
| 3.88 | 0.131 | 0.113 | 0.118 | 0.126 | 0.134 | 0.146 |
| 4.12 | 0.147 | 0.124 | 0.136 | 0.144 | 0.149 | 0.160 |
| 4.38 | 0.126 | 0.144 | 0.160 | 0.161 | 0.161 | 0.175 |
| 4.62 | 0.188 | 0.173 | 0.184 | 0.175 | 0.176 | 0.191 |
| 4.88 | 0.206 | 0.193 | 0.198 | 0.188 | 0.191 | 0.202 |
| 5.12 | 0.180 | 0.206 | 0.206 | 0.208 | 0.204 | 0.202 |
| 5.38 | 0.184 | 0.222 | 0.215 | 0.223 | 0.208 | 0.194 |
| 5.62 | 0.208 | 0.224 | 0.217 | 0.215 | 0.197 | 0.183 |
| 5.88 | 0.192 | 0.204 | 0.202 | 0.197 | 0.184 | 0.171 |
| 6.12 | 0.171 | 0.182 | 0.187 | 0.183 | 0.178 | 0.161 |
| 6.38 | 0.184 | 0.167 | 0.180 | 0.170 | 0.175 | 0.151 |
| 6.62 | 0.207 | 0.159 | 0.170 | 0.155 | 0.161 | 0.136 |
| 6.88 | 0.191 | 0.147 | 0.151 | 0.140 | 0.142 | 0.119 |
| 7.12 | 0.143 | 0.139 | 0.132 | 0.130 | 0.122 | 0.109 |
| 7.38 | 0.114 | 0.135 | 0.117 | 0.116 | 0.102 | 0.100 |
| 7.62 | 0.151 | 0.117 | 0.099 | 0.095 | 0.090 | 0.087 |
| 7.88 | 0.096 | 0.091 | 0.082 | 0.081 | 0.083 | 0.075 |
| 8.12 | 0.046 | 0.075 | 0.073 | 0.077 | 0.077 | 0.070 |
| 8.38 | 0.066 | 0.070 | 0.071 | 0.073 | 0.073 | 0.064 |
| 8.62 | 0.076 | 0.068 | 0.069 | 0.069 | 0.067 | 0.055 |
| 8.88 | 0.087 | 0.068 | 0.066 | 0.065 | 0.060 | 0.049 |
| 9.12 | 0.077 | 0.067 | 0.062 | 0.059 | 0.053 | 0.043 |
| 9.38 | 0.066 | 0.061 | 0.055 | 0.052 | 0.046 | 0.039 |
| 9.62 | 0.056 | 0.052 | 0.049 | 0.044 | 0.040 | 0.035 |
| 9.88 | 0.050 | 0.047 | 0.042 | 0.036 | 0.033 | 0.032 |
| 10.12 | 0.039 | 0.042 | 0.034 | 0.029 | 0.028 | 0.028 |
| 10.38 | 0.041 | 0.032 | 0.026 | 0.023 | 0.024 | 0.023 |
| 10.62 | 0.071 | 0.024 | 0.020 | 0.018 | 0.020 | 0.020 |
| 10.88 | 0.043 | 0.017 | 0.017 | 0.015 | 0.016 | 0.017 |
| 11.12 | 0.023 | 0.013 | 0.014 | 0.013 | 0.014 | 0.016 |
| 11.38 | 0.009 | 0.010 | 0.011 | 0.011 | 0.013 | 0.013 |
| 11.62 | 0.006 | 0.008 | 0.009 | 0.009 | 0.012 | 0.011 |
| 11.88 | 0.006 | 0.007 | 0.007 | 0.008 | 0.010 | 0.010 |
| 12.12 | 0.007 | 0.005 | 0.006 | 0.007 | 0.008 | 0.009 |
| 12.38 | 0.003 | 0.005 | 0.006 | 0.006 | 0.007 | 0.008 |
| 12.62 | 0.001 | 0.004 | 0.005 | 0.005 | 0.007 | 0.007 |
| 12.88 | 0.001 | 0.004 | 0.005 | 0.005 | 0.006 | 0.006 |
| 13.12 | 0.002 | 0.004 | 0.004 | 0.004 | 0.005 | 0.005 |
| 13.38 | 0.002 | 0.004 | 0.004 | 0.004 | 0.005 | 0.005 |
| 13.62 | 0.002 | 0.003 | 0.003 | 0.003 | 0.004 | 0.005 |
| 13.88 | 0.003 | 0.003 | 0.003 | 0.003 | 0.004 | 0.004 |
| 14.12 | 0.003 | 0.003 | 0.003 | 0.003 | 0.004 | 0.004 |
| 14.38 | 0.002 | 0.002 | 0.003 | 0.003 | 0.003 | 0.003 |
| 14.62 | 0.001 | 0.002 | 0.002 | 0.002 | 0.003 | 0.003 |
| 14.88 | 0.001 | 0.002 | 0.002 | 0.002 | 0.003 | 0.003 |
| 15.12 | 0.000 | 0.002 | 0.002 | 0.002 | 0.002 | 0.003 |
| 15.38 | 0.000 | 0.001 | 0.002 | 0.002 | 0.002 | 0.003 |
| 15.62 | 0.000 | 0.001 | 0.002 | 0.002 | 0.002 | 0.002 |
| 15.88 | 0.000 | 0.001 | 0.002 | 0.002 | 0.002 | 0.002 |
| 16.12 | 0.000 | 0.001 | 0.001 | 0.002 | 0.002 | 0.002 |
| 16.38 | 0.000 | 0.001 | 0.001 | 0.002 | 0.002 | 0.002 |
| 16.62 | 0.000 | 0.001 | 0.001 | 0.002 | 0.002 | 0.002 |
| 16.88 | 0.001 | 0.001 | 0.001 | 0.002 | 0.002 | 0.002 |
| 17.12 | 0.001 | 0.001 | 0.001 | 0.002 | 0.002 | 0.002 |
| 17.38 | 0.000 | 0.001 | 0.001 | 0.001 | 0.002 | 0.002 |
| 17.62 | 0.000 | 0.001 | 0.001 | 0.001 | 0.001 | 0.001 |
| 17.88 | 0.000 | 0.001 | 0.001 | 0.001 | 0.001 | 0.001 |
| 18.12 | 0.000 | 0.001 | 0.001 | 0.001 | 0.001 | 0.001 |
| 18.38 | 0.000 | 0.001 | 0.001 | 0.001 | 0.001 | 0.001 |
| 18.62 | 0.000 | 0.001 | 0.001 | 0.001 | 0.001 | 0.001 |
| 18.88 | 0.000 | 0.001 | 0.001 | 0.001 | 0.001 | 0.001 |
| 19.12 | 0.000 | 0.001 | 0.001 | 0.001 | 0.001 | 0.001 |
| 19.38 | 0.000 | 0.000 | 0.001 | 0.001 | 0.001 | 0.001 |
| 19.62 | 0.000 | 0.000 | 0.000 | 0.001 | 0.001 | 0.001 |
| 19.88 | 0.000 | 0.000 | 0.000 | 0.000 | 0.001 | 0.001 |
| 20.12 | 0.000 | 0.000 | 0.000 | 0.000 | 0.001 | 0.001 |
| 20.38 | 0.000 | 0.000 | 0.000 | 0.000 | 0.000 | 0.001 |

The spectrum of K in 1/THz, smoothed by a Gaussian of σ = 0.15 THz, up to 22.1 THz and without the empty rows:

| THz | Harmonic | 300 K | 425 K | 550 K | 650 K | 775 K |
| --- | --- | --- | --- | --- | --- | --- |
| 0.12 | 0.003 | 0.003 | 0.004 | 0.004 | 0.005 | 0.011 |
| 0.38 | 0.007 | 0.011 | 0.013 | 0.015 | 0.017 | 0.027 |
| 0.62 | 0.021 | 0.026 | 0.027 | 0.033 | 0.034 | 0.047 |
| 0.88 | 0.034 | 0.040 | 0.045 | 0.053 | 0.053 | 0.066 |
| 1.12 | 0.048 | 0.054 | 0.065 | 0.073 | 0.074 | 0.084 |
| 1.38 | 0.061 | 0.077 | 0.085 | 0.097 | 0.095 | 0.099 |
| 1.62 | 0.083 | 0.105 | 0.102 | 0.116 | 0.113 | 0.116 |
| 1.88 | 0.114 | 0.129 | 0.120 | 0.137 | 0.136 | 0.144 |
| 2.12 | 0.148 | 0.158 | 0.147 | 0.163 | 0.163 | 0.172 |
| 2.38 | 0.178 | 0.193 | 0.182 | 0.194 | 0.190 | 0.197 |
| 2.62 | 0.200 | 0.232 | 0.220 | 0.226 | 0.218 | 0.223 |
| 2.88 | 0.234 | 0.264 | 0.257 | 0.255 | 0.243 | 0.245 |
| 3.12 | 0.279 | 0.271 | 0.278 | 0.267 | 0.263 | 0.258 |
| 3.38 | 0.306 | 0.256 | 0.277 | 0.260 | 0.274 | 0.272 |
| 3.62 | 0.269 | 0.238 | 0.271 | 0.253 | 0.273 | 0.274 |
| 3.88 | 0.240 | 0.238 | 0.263 | 0.259 | 0.265 | 0.258 |
| 4.12 | 0.247 | 0.254 | 0.257 | 0.265 | 0.258 | 0.238 |
| 4.38 | 0.254 | 0.271 | 0.262 | 0.248 | 0.244 | 0.212 |
| 4.62 | 0.286 | 0.254 | 0.244 | 0.206 | 0.209 | 0.183 |
| 4.88 | 0.271 | 0.202 | 0.187 | 0.163 | 0.169 | 0.157 |
| 5.12 | 0.183 | 0.151 | 0.133 | 0.132 | 0.137 | 0.129 |
| 5.38 | 0.098 | 0.116 | 0.106 | 0.108 | 0.108 | 0.100 |
| 5.62 | 0.069 | 0.092 | 0.087 | 0.089 | 0.082 | 0.079 |
| 5.88 | 0.073 | 0.072 | 0.068 | 0.071 | 0.064 | 0.066 |
| 6.12 | 0.059 | 0.054 | 0.052 | 0.055 | 0.052 | 0.055 |
| 6.38 | 0.034 | 0.039 | 0.040 | 0.043 | 0.043 | 0.044 |
| 6.62 | 0.039 | 0.030 | 0.032 | 0.034 | 0.034 | 0.036 |
| 6.88 | 0.037 | 0.026 | 0.027 | 0.028 | 0.027 | 0.029 |
| 7.12 | 0.024 | 0.023 | 0.024 | 0.023 | 0.022 | 0.024 |
| 7.38 | 0.013 | 0.019 | 0.019 | 0.019 | 0.017 | 0.020 |
| 7.62 | 0.018 | 0.015 | 0.014 | 0.014 | 0.014 | 0.017 |
| 7.88 | 0.014 | 0.011 | 0.011 | 0.011 | 0.011 | 0.014 |
| 8.12 | 0.003 | 0.008 | 0.009 | 0.009 | 0.010 | 0.012 |
| 8.38 | 0.005 | 0.007 | 0.008 | 0.008 | 0.009 | 0.010 |
| 8.62 | 0.008 | 0.006 | 0.007 | 0.007 | 0.008 | 0.009 |
| 8.88 | 0.005 | 0.005 | 0.006 | 0.006 | 0.006 | 0.007 |
| 9.12 | 0.002 | 0.005 | 0.005 | 0.005 | 0.006 | 0.006 |
| 9.38 | 0.003 | 0.004 | 0.004 | 0.004 | 0.005 | 0.005 |
| 9.62 | 0.003 | 0.004 | 0.004 | 0.004 | 0.004 | 0.005 |
| 9.88 | 0.002 | 0.004 | 0.004 | 0.004 | 0.004 | 0.004 |
| 10.12 | 0.001 | 0.004 | 0.003 | 0.003 | 0.003 | 0.004 |
| 10.38 | 0.004 | 0.003 | 0.002 | 0.002 | 0.003 | 0.003 |
| 10.62 | 0.004 | 0.002 | 0.002 | 0.002 | 0.002 | 0.003 |
| 10.88 | 0.001 | 0.002 | 0.002 | 0.002 | 0.002 | 0.003 |
| 11.12 | 0.001 | 0.001 | 0.001 | 0.002 | 0.002 | 0.002 |
| 11.38 | 0.001 | 0.001 | 0.001 | 0.002 | 0.002 | 0.002 |
| 11.62 | 0.001 | 0.001 | 0.001 | 0.001 | 0.002 | 0.002 |
| 11.88 | 0.001 | 0.001 | 0.001 | 0.001 | 0.001 | 0.002 |
| 12.12 | 0.001 | 0.001 | 0.001 | 0.001 | 0.001 | 0.002 |
| 12.38 | 0.000 | 0.001 | 0.001 | 0.001 | 0.001 | 0.001 |
| 12.62 | 0.000 | 0.001 | 0.001 | 0.001 | 0.001 | 0.001 |
| 12.88 | 0.000 | 0.001 | 0.001 | 0.001 | 0.001 | 0.001 |
| 13.12 | 0.001 | 0.001 | 0.001 | 0.001 | 0.001 | 0.001 |
| 13.38 | 0.001 | 0.001 | 0.001 | 0.001 | 0.001 | 0.001 |
| 13.62 | 0.001 | 0.001 | 0.001 | 0.001 | 0.001 | 0.001 |
| 13.88 | 0.001 | 0.001 | 0.001 | 0.001 | 0.001 | 0.001 |
| 14.12 | 0.000 | 0.001 | 0.001 | 0.001 | 0.001 | 0.001 |
| 14.38 | 0.000 | 0.000 | 0.000 | 0.001 | 0.001 | 0.001 |
| 14.62 | 0.000 | 0.000 | 0.000 | 0.000 | 0.000 | 0.001 |
| 14.88 | 0.000 | 0.000 | 0.000 | 0.000 | 0.000 | 0.001 |

The spectrum of Ag in 1/THz, smoothed by a Gaussian of σ = 0.15 THz, up to 22.1 THz and without the empty rows:

| THz | Harmonic | 300 K | 425 K | 550 K | 650 K | 775 K |
| --- | --- | --- | --- | --- | --- | --- |
| 0.12 | 0.011 | 0.012 | 0.015 | 0.019 | 0.030 | 0.057 |
| 0.38 | 0.036 | 0.047 | 0.054 | 0.063 | 0.080 | 0.122 |
| 0.62 | 0.090 | 0.109 | 0.114 | 0.130 | 0.151 | 0.195 |
| 0.88 | 0.143 | 0.179 | 0.181 | 0.208 | 0.212 | 0.240 |
| 1.12 | 0.219 | 0.239 | 0.251 | 0.273 | 0.261 | 0.264 |
| 1.38 | 0.262 | 0.288 | 0.295 | 0.298 | 0.296 | 0.281 |
| 1.62 | 0.301 | 0.310 | 0.302 | 0.309 | 0.304 | 0.281 |
| 1.88 | 0.330 | 0.307 | 0.294 | 0.306 | 0.294 | 0.259 |
| 2.12 | 0.337 | 0.298 | 0.288 | 0.282 | 0.273 | 0.236 |
| 2.38 | 0.330 | 0.277 | 0.273 | 0.263 | 0.248 | 0.225 |
| 2.62 | 0.257 | 0.249 | 0.249 | 0.243 | 0.236 | 0.217 |
| 2.88 | 0.176 | 0.221 | 0.222 | 0.216 | 0.221 | 0.200 |
| 3.12 | 0.171 | 0.197 | 0.202 | 0.199 | 0.194 | 0.178 |
| 3.38 | 0.209 | 0.193 | 0.200 | 0.193 | 0.172 | 0.157 |
| 3.62 | 0.201 | 0.194 | 0.194 | 0.179 | 0.157 | 0.144 |
| 3.88 | 0.164 | 0.177 | 0.166 | 0.153 | 0.140 | 0.138 |
| 4.12 | 0.198 | 0.139 | 0.128 | 0.119 | 0.120 | 0.129 |
| 4.38 | 0.131 | 0.097 | 0.093 | 0.088 | 0.100 | 0.110 |
| 4.62 | 0.066 | 0.069 | 0.071 | 0.070 | 0.084 | 0.090 |
| 4.88 | 0.042 | 0.056 | 0.061 | 0.062 | 0.072 | 0.076 |
| 5.12 | 0.022 | 0.056 | 0.058 | 0.055 | 0.061 | 0.064 |
| 5.38 | 0.042 | 0.054 | 0.051 | 0.044 | 0.047 | 0.049 |
| 5.62 | 0.075 | 0.038 | 0.036 | 0.032 | 0.033 | 0.035 |
| 5.88 | 0.030 | 0.024 | 0.024 | 0.024 | 0.024 | 0.026 |
| 6.12 | 0.009 | 0.017 | 0.017 | 0.019 | 0.019 | 0.022 |
| 6.38 | 0.007 | 0.014 | 0.014 | 0.015 | 0.016 | 0.019 |
| 6.62 | 0.012 | 0.012 | 0.012 | 0.012 | 0.013 | 0.016 |
| 6.88 | 0.010 | 0.010 | 0.010 | 0.010 | 0.011 | 0.012 |
| 7.12 | 0.005 | 0.008 | 0.009 | 0.009 | 0.009 | 0.010 |
| 7.38 | 0.004 | 0.008 | 0.008 | 0.008 | 0.008 | 0.009 |
| 7.62 | 0.005 | 0.008 | 0.007 | 0.007 | 0.007 | 0.008 |
| 7.88 | 0.003 | 0.007 | 0.007 | 0.006 | 0.007 | 0.007 |
| 8.12 | 0.002 | 0.007 | 0.006 | 0.006 | 0.006 | 0.007 |
| 8.38 | 0.005 | 0.006 | 0.006 | 0.006 | 0.006 | 0.006 |
| 8.62 | 0.008 | 0.006 | 0.006 | 0.006 | 0.006 | 0.006 |
| 8.88 | 0.008 | 0.006 | 0.006 | 0.005 | 0.006 | 0.005 |
| 9.12 | 0.008 | 0.006 | 0.006 | 0.005 | 0.005 | 0.005 |
| 9.38 | 0.011 | 0.006 | 0.005 | 0.004 | 0.005 | 0.005 |
| 9.62 | 0.008 | 0.004 | 0.005 | 0.004 | 0.005 | 0.005 |
| 9.88 | 0.006 | 0.003 | 0.004 | 0.003 | 0.004 | 0.005 |
| 10.12 | 0.005 | 0.003 | 0.003 | 0.003 | 0.004 | 0.004 |
| 10.38 | 0.002 | 0.003 | 0.003 | 0.003 | 0.004 | 0.004 |
| 10.62 | 0.002 | 0.002 | 0.003 | 0.002 | 0.003 | 0.004 |
| 10.88 | 0.002 | 0.002 | 0.002 | 0.002 | 0.003 | 0.004 |
| 11.12 | 0.001 | 0.002 | 0.002 | 0.002 | 0.003 | 0.004 |
| 11.38 | 0.000 | 0.001 | 0.002 | 0.002 | 0.003 | 0.003 |
| 11.62 | 0.000 | 0.002 | 0.002 | 0.003 | 0.003 | 0.003 |
| 11.88 | 0.000 | 0.003 | 0.003 | 0.002 | 0.003 | 0.003 |
| 12.12 | 0.001 | 0.003 | 0.003 | 0.002 | 0.002 | 0.002 |
| 12.38 | 0.002 | 0.003 | 0.003 | 0.002 | 0.002 | 0.002 |
| 12.62 | 0.009 | 0.002 | 0.002 | 0.002 | 0.002 | 0.002 |
| 12.88 | 0.006 | 0.002 | 0.002 | 0.001 | 0.002 | 0.002 |
| 13.12 | 0.003 | 0.001 | 0.001 | 0.001 | 0.001 | 0.001 |
| 13.38 | 0.002 | 0.001 | 0.001 | 0.001 | 0.001 | 0.001 |
| 13.62 | 0.001 | 0.001 | 0.001 | 0.001 | 0.001 | 0.001 |
| 13.88 | 0.001 | 0.001 | 0.001 | 0.001 | 0.001 | 0.001 |
| 14.12 | 0.000 | 0.001 | 0.001 | 0.000 | 0.001 | 0.001 |
| 14.38 | 0.001 | 0.000 | 0.000 | 0.000 | 0.001 | 0.001 |
| 14.62 | 0.000 | 0.000 | 0.000 | 0.000 | 0.000 | 0.001 |
| 14.88 | 0.000 | 0.000 | 0.000 | 0.000 | 0.000 | 0.001 |
| 15.12 | 0.000 | 0.000 | 0.000 | 0.000 | 0.000 | 0.001 |
| 15.38 | 0.000 | 0.000 | 0.000 | 0.000 | 0.000 | 0.001 |

The spectrum of Hg in 1/THz, smoothed by a Gaussian of σ = 0.15 THz, up to 22.1 THz and without the empty rows:

| THz | Harmonic | 300 K | 425 K | 550 K | 650 K | 775 K |
| --- | --- | --- | --- | --- | --- | --- |
| 0.12 | 0.023 | 0.030 | 0.036 | 0.036 | 0.053 | 0.090 |
| 0.38 | 0.095 | 0.116 | 0.131 | 0.129 | 0.151 | 0.199 |
| 0.62 | 0.260 | 0.264 | 0.268 | 0.268 | 0.293 | 0.330 |
| 0.88 | 0.362 | 0.392 | 0.397 | 0.405 | 0.403 | 0.430 |
| 1.12 | 0.459 | 0.440 | 0.471 | 0.482 | 0.459 | 0.470 |
| 1.38 | 0.470 | 0.444 | 0.465 | 0.490 | 0.473 | 0.446 |
| 1.62 | 0.419 | 0.443 | 0.428 | 0.458 | 0.438 | 0.385 |
| 1.88 | 0.429 | 0.409 | 0.384 | 0.384 | 0.367 | 0.314 |
| 2.12 | 0.375 | 0.333 | 0.318 | 0.295 | 0.283 | 0.244 |
| 2.38 | 0.264 | 0.241 | 0.234 | 0.213 | 0.207 | 0.186 |
| 2.62 | 0.183 | 0.168 | 0.157 | 0.151 | 0.152 | 0.149 |
| 2.88 | 0.108 | 0.126 | 0.116 | 0.116 | 0.117 | 0.117 |
| 3.12 | 0.097 | 0.099 | 0.092 | 0.091 | 0.089 | 0.089 |
| 3.38 | 0.080 | 0.077 | 0.072 | 0.069 | 0.068 | 0.069 |
| 3.62 | 0.054 | 0.056 | 0.057 | 0.053 | 0.053 | 0.057 |
| 3.88 | 0.031 | 0.041 | 0.044 | 0.042 | 0.043 | 0.048 |
| 4.12 | 0.028 | 0.032 | 0.034 | 0.033 | 0.035 | 0.041 |
| 4.38 | 0.022 | 0.026 | 0.026 | 0.027 | 0.029 | 0.034 |
| 4.62 | 0.016 | 0.021 | 0.022 | 0.023 | 0.026 | 0.027 |
| 4.88 | 0.014 | 0.018 | 0.020 | 0.020 | 0.023 | 0.023 |
| 5.12 | 0.009 | 0.018 | 0.019 | 0.019 | 0.020 | 0.019 |
| 5.38 | 0.013 | 0.018 | 0.018 | 0.016 | 0.017 | 0.016 |
| 5.62 | 0.020 | 0.016 | 0.015 | 0.014 | 0.014 | 0.013 |
| 5.88 | 0.013 | 0.013 | 0.012 | 0.011 | 0.012 | 0.011 |
| 6.12 | 0.010 | 0.010 | 0.010 | 0.009 | 0.009 | 0.010 |
| 6.38 | 0.010 | 0.008 | 0.008 | 0.007 | 0.008 | 0.008 |
| 6.62 | 0.007 | 0.006 | 0.006 | 0.006 | 0.007 | 0.007 |
| 6.88 | 0.004 | 0.005 | 0.005 | 0.005 | 0.005 | 0.006 |
| 7.12 | 0.003 | 0.004 | 0.004 | 0.004 | 0.005 | 0.005 |
| 7.38 | 0.003 | 0.004 | 0.004 | 0.004 | 0.004 | 0.004 |
| 7.62 | 0.003 | 0.003 | 0.003 | 0.003 | 0.003 | 0.004 |
| 7.88 | 0.002 | 0.003 | 0.003 | 0.003 | 0.003 | 0.003 |
| 8.12 | 0.001 | 0.002 | 0.002 | 0.002 | 0.003 | 0.003 |
| 8.38 | 0.002 | 0.002 | 0.002 | 0.002 | 0.002 | 0.002 |
| 8.62 | 0.002 | 0.002 | 0.002 | 0.002 | 0.002 | 0.002 |
| 8.88 | 0.002 | 0.002 | 0.002 | 0.002 | 0.002 | 0.002 |
| 9.12 | 0.001 | 0.001 | 0.002 | 0.002 | 0.002 | 0.002 |
| 9.38 | 0.001 | 0.001 | 0.001 | 0.001 | 0.002 | 0.002 |
| 9.62 | 0.001 | 0.001 | 0.001 | 0.001 | 0.001 | 0.002 |
| 9.88 | 0.001 | 0.001 | 0.001 | 0.001 | 0.001 | 0.001 |
| 10.12 | 0.001 | 0.001 | 0.001 | 0.001 | 0.001 | 0.001 |
| 10.38 | 0.000 | 0.001 | 0.001 | 0.001 | 0.001 | 0.001 |
| 10.62 | 0.000 | 0.001 | 0.001 | 0.001 | 0.001 | 0.001 |
| 10.88 | 0.000 | 0.001 | 0.001 | 0.001 | 0.001 | 0.001 |
| 11.12 | 0.000 | 0.001 | 0.001 | 0.001 | 0.001 | 0.001 |
| 11.38 | 0.000 | 0.001 | 0.001 | 0.001 | 0.001 | 0.001 |
| 11.62 | 0.000 | 0.001 | 0.001 | 0.001 | 0.001 | 0.001 |
| 11.88 | 0.000 | 0.001 | 0.001 | 0.001 | 0.001 | 0.001 |
| 12.12 | 0.000 | 0.001 | 0.001 | 0.001 | 0.001 | 0.001 |
| 12.38 | 0.000 | 0.001 | 0.001 | 0.001 | 0.001 | 0.001 |
| 12.62 | 0.000 | 0.001 | 0.001 | 0.001 | 0.001 | 0.001 |
| 12.88 | 0.001 | 0.001 | 0.001 | 0.001 | 0.001 | 0.001 |
| 13.12 | 0.003 | 0.001 | 0.001 | 0.001 | 0.001 | 0.001 |
| 13.38 | 0.003 | 0.001 | 0.001 | 0.001 | 0.001 | 0.001 |
| 13.62 | 0.001 | 0.001 | 0.001 | 0.001 | 0.001 | 0.001 |
| 13.88 | 0.001 | 0.001 | 0.001 | 0.001 | 0.001 | 0.001 |
| 14.12 | 0.000 | 0.001 | 0.001 | 0.001 | 0.001 | 0.001 |
| 14.38 | 0.001 | 0.001 | 0.001 | 0.001 | 0.001 | 0.001 |
| 14.62 | 0.000 | 0.001 | 0.001 | 0.001 | 0.002 | 0.001 |
| 14.88 | 0.000 | 0.001 | 0.002 | 0.002 | 0.002 | 0.001 |
| 15.12 | 0.000 | 0.002 | 0.002 | 0.002 | 0.002 | 0.002 |
| 15.38 | 0.003 | 0.003 | 0.003 | 0.003 | 0.002 | 0.002 |
| 15.62 | 0.010 | 0.004 | 0.004 | 0.003 | 0.003 | 0.002 |
| 15.88 | 0.005 | 0.003 | 0.004 | 0.003 | 0.003 | 0.002 |
| 16.12 | 0.000 | 0.003 | 0.004 | 0.003 | 0.003 | 0.003 |
| 16.38 | 0.000 | 0.002 | 0.003 | 0.003 | 0.004 | 0.003 |
| 16.62 | 0.000 | 0.003 | 0.004 | 0.004 | 0.004 | 0.004 |
| 16.88 | 0.006 | 0.004 | 0.005 | 0.004 | 0.004 | 0.005 |
| 17.12 | 0.012 | 0.005 | 0.005 | 0.005 | 0.004 | 0.006 |
| 17.38 | 0.002 | 0.005 | 0.004 | 0.004 | 0.005 | 0.006 |
| 17.62 | 0.001 | 0.004 | 0.003 | 0.004 | 0.005 | 0.005 |
| 17.88 | 0.008 | 0.004 | 0.003 | 0.004 | 0.005 | 0.005 |
| 18.12 | 0.008 | 0.004 | 0.004 | 0.004 | 0.005 | 0.005 |
| 18.38 | 0.001 | 0.004 | 0.005 | 0.004 | 0.004 | 0.005 |
| 18.62 | 0.000 | 0.005 | 0.005 | 0.004 | 0.004 | 0.004 |
| 18.88 | 0.003 | 0.007 | 0.005 | 0.004 | 0.003 | 0.004 |
| 19.12 | 0.007 | 0.006 | 0.004 | 0.003 | 0.002 | 0.003 |
| 19.38 | 0.007 | 0.004 | 0.002 | 0.002 | 0.001 | 0.002 |
| 19.62 | 0.002 | 0.001 | 0.001 | 0.001 | 0.001 | 0.001 |
| 19.88 | 0.000 | 0.001 | 0.001 | 0.001 | 0.001 | 0.001 |
| 20.12 | 0.000 | 0.000 | 0.000 | 0.000 | 0.000 | 0.001 |
| 20.38 | 0.000 | 0.000 | 0.000 | 0.000 | 0.000 | 0.001 |

The spectrum of Tl in 1/THz, smoothed by a Gaussian of σ = 0.15 THz, up to 22.1 THz and without the empty rows:

| THz | Harmonic | 300 K | 425 K | 550 K | 650 K | 775 K |
| --- | --- | --- | --- | --- | --- | --- |
| 0.12 | 0.015 | 0.011 | 0.013 | 0.017 | 0.024 | 0.033 |
| 0.38 | 0.031 | 0.045 | 0.053 | 0.066 | 0.073 | 0.094 |
| 0.62 | 0.099 | 0.111 | 0.119 | 0.142 | 0.152 | 0.185 |
| 0.88 | 0.165 | 0.192 | 0.199 | 0.228 | 0.236 | 0.273 |
| 1.12 | 0.248 | 0.274 | 0.294 | 0.328 | 0.310 | 0.349 |
| 1.38 | 0.331 | 0.353 | 0.380 | 0.410 | 0.376 | 0.392 |
| 1.62 | 0.403 | 0.407 | 0.421 | 0.433 | 0.412 | 0.388 |
| 1.88 | 0.452 | 0.406 | 0.399 | 0.392 | 0.383 | 0.357 |
| 2.12 | 0.382 | 0.360 | 0.338 | 0.322 | 0.316 | 0.307 |
| 2.38 | 0.285 | 0.298 | 0.272 | 0.261 | 0.253 | 0.253 |
| 2.62 | 0.208 | 0.235 | 0.217 | 0.208 | 0.214 | 0.212 |
| 2.88 | 0.186 | 0.186 | 0.177 | 0.163 | 0.183 | 0.176 |
| 3.12 | 0.159 | 0.150 | 0.146 | 0.133 | 0.148 | 0.143 |
| 3.38 | 0.114 | 0.122 | 0.126 | 0.118 | 0.121 | 0.120 |
| 3.62 | 0.097 | 0.110 | 0.116 | 0.110 | 0.106 | 0.102 |
| 3.88 | 0.099 | 0.106 | 0.112 | 0.102 | 0.098 | 0.087 |
| 4.12 | 0.127 | 0.100 | 0.104 | 0.089 | 0.090 | 0.073 |
| 4.38 | 0.113 | 0.090 | 0.088 | 0.073 | 0.076 | 0.059 |
| 4.62 | 0.092 | 0.075 | 0.068 | 0.059 | 0.060 | 0.049 |
| 4.88 | 0.064 | 0.058 | 0.052 | 0.046 | 0.049 | 0.042 |
| 5.12 | 0.047 | 0.045 | 0.040 | 0.038 | 0.040 | 0.036 |
| 5.38 | 0.040 | 0.035 | 0.032 | 0.032 | 0.033 | 0.028 |
| 5.62 | 0.033 | 0.027 | 0.025 | 0.026 | 0.025 | 0.022 |
| 5.88 | 0.023 | 0.020 | 0.020 | 0.020 | 0.020 | 0.019 |
| 6.12 | 0.014 | 0.016 | 0.016 | 0.016 | 0.016 | 0.016 |
| 6.38 | 0.011 | 0.013 | 0.013 | 0.013 | 0.014 | 0.014 |
| 6.62 | 0.012 | 0.011 | 0.011 | 0.011 | 0.012 | 0.012 |
| 6.88 | 0.012 | 0.010 | 0.010 | 0.010 | 0.011 | 0.010 |
| 7.12 | 0.009 | 0.009 | 0.009 | 0.009 | 0.009 | 0.009 |
| 7.38 | 0.008 | 0.009 | 0.008 | 0.008 | 0.008 | 0.008 |
| 7.62 | 0.009 | 0.007 | 0.007 | 0.006 | 0.007 | 0.007 |
| 7.88 | 0.005 | 0.005 | 0.006 | 0.005 | 0.006 | 0.006 |
| 8.12 | 0.002 | 0.004 | 0.005 | 0.005 | 0.006 | 0.006 |
| 8.38 | 0.003 | 0.004 | 0.005 | 0.004 | 0.005 | 0.005 |
| 8.62 | 0.004 | 0.004 | 0.005 | 0.004 | 0.005 | 0.005 |
| 8.88 | 0.004 | 0.004 | 0.004 | 0.004 | 0.005 | 0.005 |
| 9.12 | 0.005 | 0.004 | 0.004 | 0.004 | 0.004 | 0.005 |
| 9.38 | 0.004 | 0.004 | 0.004 | 0.004 | 0.004 | 0.005 |
| 9.62 | 0.004 | 0.003 | 0.004 | 0.004 | 0.004 | 0.005 |
| 9.88 | 0.003 | 0.003 | 0.004 | 0.004 | 0.004 | 0.004 |
| 10.12 | 0.003 | 0.003 | 0.003 | 0.004 | 0.004 | 0.004 |
| 10.38 | 0.002 | 0.003 | 0.003 | 0.003 | 0.004 | 0.004 |
| 10.62 | 0.002 | 0.003 | 0.003 | 0.003 | 0.004 | 0.004 |
| 10.88 | 0.002 | 0.003 | 0.003 | 0.003 | 0.003 | 0.004 |
| 11.12 | 0.003 | 0.003 | 0.003 | 0.003 | 0.003 | 0.004 |
| 11.38 | 0.004 | 0.003 | 0.003 | 0.003 | 0.003 | 0.004 |
| 11.62 | 0.004 | 0.003 | 0.003 | 0.003 | 0.003 | 0.003 |
| 11.88 | 0.004 | 0.003 | 0.003 | 0.003 | 0.003 | 0.003 |
| 12.12 | 0.004 | 0.003 | 0.003 | 0.003 | 0.003 | 0.003 |
| 12.38 | 0.002 | 0.003 | 0.003 | 0.003 | 0.003 | 0.003 |
| 12.62 | 0.002 | 0.003 | 0.003 | 0.003 | 0.003 | 0.003 |
| 12.88 | 0.002 | 0.004 | 0.003 | 0.003 | 0.003 | 0.003 |
| 13.12 | 0.004 | 0.004 | 0.003 | 0.003 | 0.003 | 0.002 |
| 13.38 | 0.004 | 0.003 | 0.003 | 0.003 | 0.003 | 0.002 |
| 13.62 | 0.003 | 0.003 | 0.003 | 0.003 | 0.003 | 0.002 |
| 13.88 | 0.006 | 0.003 | 0.003 | 0.002 | 0.002 | 0.002 |
| 14.12 | 0.004 | 0.003 | 0.002 | 0.002 | 0.002 | 0.002 |
| 14.38 | 0.004 | 0.002 | 0.002 | 0.002 | 0.002 | 0.001 |
| 14.62 | 0.003 | 0.002 | 0.002 | 0.001 | 0.002 | 0.001 |
| 14.88 | 0.004 | 0.001 | 0.001 | 0.001 | 0.001 | 0.001 |
| 15.12 | 0.001 | 0.001 | 0.001 | 0.001 | 0.001 | 0.001 |
| 15.38 | 0.000 | 0.001 | 0.001 | 0.001 | 0.001 | 0.001 |
| 15.62 | 0.000 | 0.001 | 0.001 | 0.001 | 0.001 | 0.001 |
| 15.88 | 0.000 | 0.000 | 0.001 | 0.001 | 0.001 | 0.001 |
| 16.12 | 0.000 | 0.000 | 0.000 | 0.000 | 0.001 | 0.001 |

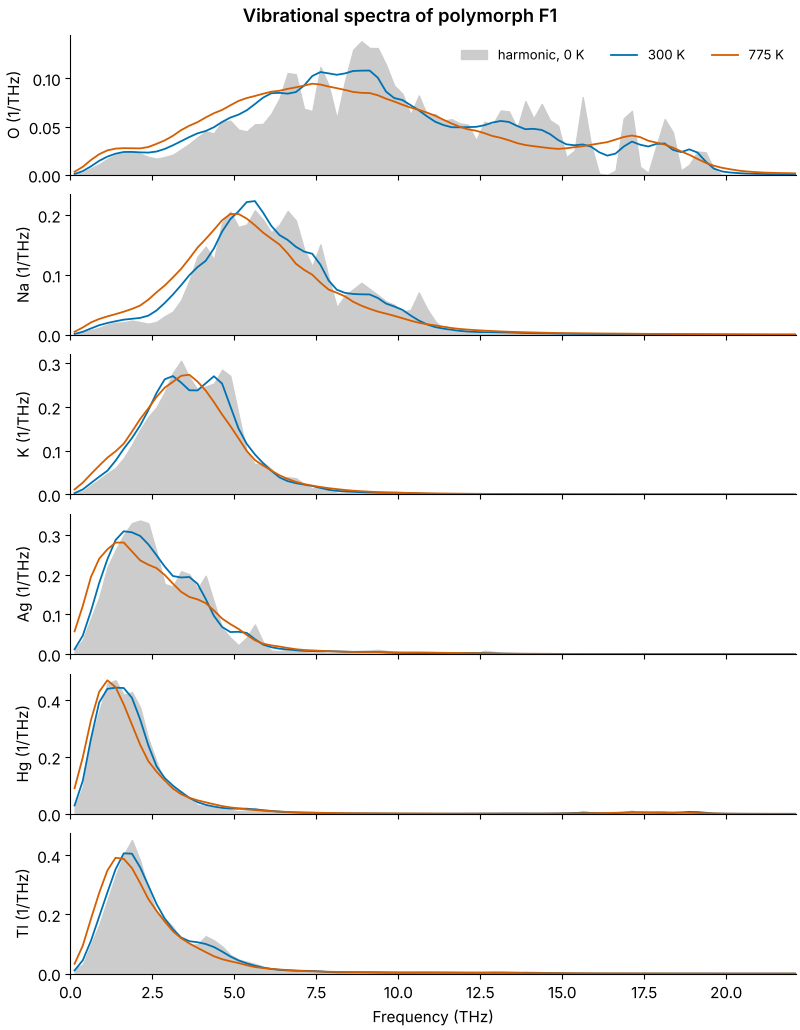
Each element's vibrational spectrum in polymorph F1, from its velocities at 300 and 775 K, over the harmonic spectrum of the same box at 0 K (grey). Each curve has an area of 1.

Each element's mean frequency is the first moment of its spectrum before smoothing, from 0.2 THz to a quarter above the highest harmonic mode. Broad tails count in it, so it can rise while the peaks fall. The table has it in THz, with the error from the scatter between parts of the run, and its change from the harmonic one.

| Element | Harmonic | 300 K | 425 K | 550 K | 650 K | 775 K |
| --- | --- | --- | --- | --- | --- | --- |
| O | 9.85 | 9.52 ± 0.07 (−3.4%) | 9.49 ± 0.07 (−3.6%) | 9.41 ± 0.06 (−4.5%) | 9.33 ± 0.06 (−5.2%) | 9.25 ± 0.06 (−6.0%) |
| Na | 6.28 | 6.10 ± 0.03 (−2.9%) | 6.05 ± 0.04 (−3.8%) | 5.96 ± 0.02 (−5.1%) | 5.93 ± 0.02 (−5.6%) | 5.73 ± 0.02 (−8.8%) |
| K | 3.87 | 3.80 ± 0.03 (−1.7%) | 3.79 ± 0.01 (−2.0%) | 3.74 ± 0.01 (−3.4%) | 3.74 ± 0.04 (−3.3%) | 3.70 ± 0.02 (−4.3%) |
| Ag | 2.85 | 2.79 ± 0.01 (−2.0%) | 2.78 ± 0.01 (−2.2%) | 2.70 ± 0.02 (−5.1%) | 2.73 ± 0.02 (−4.2%) | 2.73 ± 0.02 (−4.1%) |
| Hg | 2.21 | 2.23 ± 0.03 (+1.0%) | 2.20 ± 0.02 (−0.2%) | 2.16 ± 0.03 (−2.2%) | 2.17 ± 0.01 (−1.6%) | 2.15 ± 0.01 (−2.4%) |
| Tl | 2.71 | 2.65 ± 0.01 (−2.5%) | 2.62 ± 0.02 (−3.5%) | 2.52 ± 0.01 (−7.0%) | 2.56 ± 0.03 (−5.5%) | 2.46 ± 0.01 (−9.3%) |

## Ion migration in K7Na7Tl7Ag7Hg8O18, polymorph F1

Barriers to a vacancy's hops by the climbing-image nudged elastic band, and its diffusion by molecular dynamics, in a learned interatomic potential that is given the cell's charge. It asks whether any ion moves easily enough to conduct. Only single vacancies are followed. Interstitials, the cost of making a vacancy, its trapping by dopants, grain boundaries and electronic conduction are left out, and the nuclei are classical. Runs with vacancies were made only for Ag, which needn't be the most mobile ion. One hop of Ag was checked in DFT.

Polymorph F1 has several orderings. Only F1-1 was run, and it stands for orderings that have 100% of the weight at 300 K. No run is long enough for the orderings to come to equilibrium, so each keeps the one that it began with unless atoms are seen to move.

### The cell

The hops below are between the numbered atoms of the cell as the potential relaxed it.

Relaxed again in the learned potential, the cell has 54 atoms, with a = 8.851, b = 10.806 and c = 11.495 Å, α = 70.9°, β = 82.0° and γ = 82.5°. Its volume is 18.978 Å³ per atom, the same as in r²SCAN+rVV10. This is the smallest cell with its shortest edges, and all directions below refer to it.

(This table is printed above, under “Molecular dynamics of K7Na7Tl7Ag7Hg8O18, polymorph F1”.)

### Hops of an Ag vacancy

Taking out one Ag ion leaves a cell of charge -1, by the nominal charges, and that was given to the potential. The box was 2×2×1 cells, with 216 sites and a width of 10.8 Å. All energies are differences at one charge. In P1 the cell's 7 Ag sites are of 7 kinds, with 26 distinct hops of up to 6.5 Å. The shortest, and any others needed to join the sites, were calculated, 21 in all. A longer hop, or a way through another element's sites, can be easier, so the barriers below are upper bounds in that respect.

For each hop both ends were relaxed, and a band of seven images between them was relaxed with its highest image climbing to the saddle, until no nudged force was over 0.03 eV/Å. Each band follows, with the moving ion's fractional coordinates. Energies are measured from the lowest point of all the bands, which is the vacancy's lowest form and can lie between two sites. A band can settle on a ridge or fail to converge, so those that failed, and those within 0.25 eV of the highest crossing, were tried twice more from other starts. The lowest is kept.

Hop 1 takes the ion from the site of atom 38 in cell [0 0 0] to that of atom 35. At the highest image its neighbours are Tl at 2.74, Hg at 2.81, Ag at 2.89, O at 2.93, Ag at 3.17, Na at 3.59 Å. The tries that converged had saddles at 0.605, 0.602 and 0.603 eV.

| Path (Å) | x | y | z | Energy (eV) |
| --- | --- | --- | --- | --- |
| 0.00 | 0.681 | 0.359 | 0.948 | 0.267 |
| 0.52 | 0.667 | 0.368 | 0.941 | 0.313 |
| 1.05 | 0.633 | 0.385 | 0.929 | 0.305 |
| 1.59 | 0.605 | 0.404 | 0.914 | 0.276 |
| 2.13 | 0.591 | 0.422 | 0.895 | 0.341 |
| 2.68 | 0.570 | 0.449 | 0.864 | 0.497 |
| 3.23 | 0.545 | 0.476 | 0.829 | 0.602 |
| 3.94 | 0.520 | 0.503 | 0.782 | 0.434 |
| 4.65 | 0.509 | 0.509 | 0.756 | 0.384 |

Hop 2 takes the ion from the site of atom 39 in cell [0 0 0] to that of atom 37. At the highest image its neighbours are Hg at 2.62, Hg at 2.65, Tl at 2.71, Hg at 3.12, Hg at 3.15, Hg at 3.27 Å. The tries that converged had saddles at 0.545, 0.545 and 0.548 eV.

| Path (Å) | x | y | z | Energy (eV) |
| --- | --- | --- | --- | --- |
| 0.00 | 0.996 | 0.532 | 0.449 | 0.002 |
| 0.57 | 0.991 | 0.537 | 0.462 | 0.006 |
| 1.14 | 0.972 | 0.550 | 0.479 | 0.102 |
| 1.71 | 0.938 | 0.565 | 0.501 | 0.274 |
| 2.29 | 0.908 | 0.574 | 0.533 | 0.461 |
| 2.86 | 0.882 | 0.576 | 0.573 | 0.545 |
| 3.55 | 0.861 | 0.560 | 0.626 | 0.455 |
| 4.25 | 0.843 | 0.535 | 0.663 | 0.335 |
| 4.95 | 0.827 | 0.513 | 0.688 | 0.276 |

Hop 3 takes the ion from the site of atom 34 in cell [0 0 0] to that of atom 33. At the highest image its neighbours are O at 2.44, Tl at 2.72, O at 2.80, Tl at 2.85, Na at 2.98, Hg at 3.27 Å. The tries that converged had saddles at 0.563, 0.564 and 0.560 eV.

| Path (Å) | x | y | z | Energy (eV) |
| --- | --- | --- | --- | --- |
| 0.00 | 0.580 | 0.517 | 0.112 | 0.221 |
| 0.55 | 0.596 | 0.511 | 0.127 | 0.247 |
| 1.10 | 0.613 | 0.509 | 0.141 | 0.282 |
| 1.67 | 0.636 | 0.524 | 0.165 | 0.371 |
| 2.26 | 0.664 | 0.543 | 0.189 | 0.474 |
| 2.87 | 0.697 | 0.552 | 0.214 | 0.560 |
| 3.43 | 0.729 | 0.539 | 0.247 | 0.455 |
| 4.01 | 0.758 | 0.518 | 0.280 | 0.255 |
| 4.59 | 0.781 | 0.502 | 0.303 | 0.190 |

Hop 4 takes the ion from the site of atom 37 in cell [0 0 0] to that of atom 35. At the highest image its neighbours are Hg at 2.69, Hg at 2.71, Ag at 2.72, Tl at 2.75, O at 2.89, Tl at 3.36 Å. The tries that converged had saddles at 0.527, 0.533 and 0.532 eV.

| Path (Å) | x | y | z | Energy (eV) |
| --- | --- | --- | --- | --- |
| 0.00 | 0.822 | 0.506 | 0.690 | 0.267 |
| 0.54 | 0.793 | 0.492 | 0.695 | 0.284 |
| 1.06 | 0.746 | 0.479 | 0.702 | 0.384 |
| 1.58 | 0.696 | 0.477 | 0.712 | 0.488 |
| 2.08 | 0.643 | 0.486 | 0.722 | 0.527 |
| 2.60 | 0.595 | 0.500 | 0.734 | 0.478 |
| 3.12 | 0.551 | 0.514 | 0.743 | 0.273 |
| 3.65 | 0.517 | 0.518 | 0.761 | 0.044 |
| 4.16 | 0.495 | 0.506 | 0.778 | 0.000 |

Hop 5 takes the ion from the site of atom 38 in cell [0 0 −1] to that of atom 34. At the highest image its neighbours are Tl at 2.66, Hg at 2.76, Tl at 2.81, O at 2.86, Na at 3.15, Ag at 3.25 Å. The tries that converged had saddles at 0.930, 0.929 and 0.925 eV.

| Path (Å) | x | y | z | Energy (eV) |
| --- | --- | --- | --- | --- |
| 0.00 | 0.679 | 0.351 | -0.053 | 0.192 |
| 0.54 | 0.682 | 0.358 | -0.036 | 0.262 |
| 1.08 | 0.687 | 0.369 | -0.002 | 0.498 |
| 1.64 | 0.692 | 0.382 | 0.035 | 0.754 |
| 2.20 | 0.681 | 0.405 | 0.065 | 0.925 |
| 2.79 | 0.662 | 0.431 | 0.094 | 0.786 |
| 3.38 | 0.636 | 0.464 | 0.112 | 0.579 |
| 3.98 | 0.598 | 0.499 | 0.121 | 0.405 |
| 4.57 | 0.577 | 0.516 | 0.123 | 0.384 |

Hop 6 takes the ion from the site of atom 39 in cell [0 0 0] to that of atom 33. At the highest image its neighbours are O at 2.24, Tl at 2.77, Hg at 2.98, Tl at 3.01, O at 3.21, Na at 3.26 Å. The tries that converged had saddles at 0.494, 0.492 and 0.493 eV.

| Path (Å) | x | y | z | Energy (eV) |
| --- | --- | --- | --- | --- |
| 0.00 | 0.987 | 0.527 | 0.449 | 0.221 |
| 0.39 | 0.976 | 0.520 | 0.440 | 0.243 |
| 0.77 | 0.958 | 0.510 | 0.427 | 0.303 |
| 1.14 | 0.937 | 0.499 | 0.413 | 0.395 |
| 1.50 | 0.918 | 0.488 | 0.396 | 0.473 |
| 1.84 | 0.901 | 0.477 | 0.379 | 0.492 |
| 2.43 | 0.859 | 0.475 | 0.355 | 0.455 |
| 3.01 | 0.816 | 0.490 | 0.326 | 0.338 |
| 3.59 | 0.784 | 0.510 | 0.301 | 0.277 |

Hop 7 takes the ion from the site of atom 38 in cell [0 0 0] to that of atom 37. At the highest image its neighbours are Hg at 2.62, Ag at 2.64, Tl at 2.78, Tl at 2.96, Hg at 2.96, Hg at 3.04 Å. The tries that converged had saddles at 0.768, 0.845 and 0.769 eV.

| Path (Å) | x | y | z | Energy (eV) |
| --- | --- | --- | --- | --- |
| 0.00 | 0.684 | 0.355 | 0.950 | 0.003 |
| 0.71 | 0.711 | 0.360 | 0.930 | 0.042 |
| 1.43 | 0.736 | 0.378 | 0.892 | 0.342 |
| 2.17 | 0.743 | 0.403 | 0.845 | 0.692 |
| 2.91 | 0.763 | 0.428 | 0.783 | 0.768 |
| 3.55 | 0.784 | 0.447 | 0.741 | 0.728 |
| 4.18 | 0.807 | 0.474 | 0.707 | 0.566 |
| 4.82 | 0.819 | 0.500 | 0.688 | 0.421 |
| 5.44 | 0.827 | 0.525 | 0.675 | 0.385 |

Hop 8 takes the ion from the site of atom 36 in cell [0 0 0] to that of atom 35. At the highest image its neighbours are O at 2.10, Hg at 2.72, Hg at 2.77, Hg at 2.95, Na at 3.08, Ag at 3.38 Å. The tries that converged had saddles at 0.562, 0.568 and 0.563 eV.

| Path (Å) | x | y | z | Energy (eV) |
| --- | --- | --- | --- | --- |
| 0.00 | 0.388 | 0.806 | 0.556 | 0.267 |
| 0.75 | 0.418 | 0.792 | 0.577 | 0.309 |
| 1.50 | 0.451 | 0.751 | 0.621 | 0.496 |
| 2.24 | 0.474 | 0.695 | 0.664 | 0.562 |
| 3.02 | 0.489 | 0.636 | 0.694 | 0.503 |
| 3.80 | 0.495 | 0.583 | 0.725 | 0.392 |
| 4.57 | 0.495 | 0.540 | 0.744 | 0.298 |
| 5.33 | 0.495 | 0.519 | 0.753 | 0.201 |
| 6.09 | 0.492 | 0.505 | 0.759 | 0.109 |

Hop 9 takes the ion from the site of atom 35 in cell [0 0 −1] to that of atom 34. At the highest image its neighbours are Ag at 2.69, Tl at 2.85, Hg at 2.87, Na at 3.05, Tl at 3.14, O at 3.36 Å. The tries that converged had saddles at 1.222, 1.219 and 1.221 eV.

| Path (Å) | x | y | z | Energy (eV) |
| --- | --- | --- | --- | --- |
| 0.00 | 0.489 | 0.498 | -0.230 | 0.190 |
| 0.68 | 0.475 | 0.493 | -0.200 | 0.269 |
| 1.35 | 0.450 | 0.499 | -0.158 | 0.543 |
| 2.03 | 0.437 | 0.511 | -0.112 | 1.018 |
| 2.70 | 0.446 | 0.522 | -0.072 | 1.219 |
| 3.51 | 0.476 | 0.541 | -0.029 | 1.113 |
| 4.32 | 0.517 | 0.542 | 0.023 | 0.698 |
| 5.13 | 0.560 | 0.529 | 0.075 | 0.370 |
| 5.96 | 0.591 | 0.514 | 0.117 | 0.267 |

Hop 10 takes the ion from the site of atom 37 in cell [0 0 0] to that of atom 33. At the highest image its neighbours are Tl at 2.63, Ag at 2.66, O at 2.69, Hg at 2.72, Tl at 2.82, K at 3.21 Å. The tries that converged had saddles at 0.962, 0.965 and 0.947 eV.

| Path (Å) | x | y | z | Energy (eV) |
| --- | --- | --- | --- | --- |
| 0.00 | 0.825 | 0.524 | 0.680 | 0.220 |
| 1.47 | 0.769 | 0.489 | 0.659 | 0.597 |
| 2.94 | 0.708 | 0.444 | 0.584 | 0.838 |
| 4.40 | 0.707 | 0.437 | 0.530 | 0.832 |
| 5.83 | 0.692 | 0.450 | 0.526 | 0.721 |
| 7.25 | 0.745 | 0.456 | 0.449 | 0.947 |
| 8.19 | 0.784 | 0.470 | 0.382 | 0.517 |
| 9.11 | 0.786 | 0.489 | 0.327 | 0.109 |
| 10.03 | 0.772 | 0.508 | 0.296 | 0.001 |

Hop 11 takes the ion from the site of atom 37 in cell [0 0 0] to that of atom 36. At the highest image its neighbours are Hg at 2.71, Hg at 2.71, Tl at 2.75, Ag at 2.77, Ag at 2.78, O at 2.96 Å. The tries that converged had saddles at 0.681, 0.674 and 0.672 eV.

| Path (Å) | x | y | z | Energy (eV) |
| --- | --- | --- | --- | --- |
| 0.00 | 0.822 | 0.508 | 0.690 | 0.108 |
| 1.06 | 0.787 | 0.495 | 0.690 | 0.251 |
| 2.11 | 0.728 | 0.482 | 0.698 | 0.522 |
| 3.14 | 0.648 | 0.489 | 0.709 | 0.672 |
| 4.98 | 0.561 | 0.536 | 0.733 | 0.504 |
| 6.81 | 0.544 | 0.614 | 0.729 | 0.483 |
| 8.64 | 0.479 | 0.698 | 0.672 | 0.377 |
| 10.45 | 0.420 | 0.790 | 0.591 | 0.088 |
| 12.27 | 0.397 | 0.790 | 0.565 | 0.002 |

Hop 12 takes the ion from the site of atom 38 in cell [0 0 −1] to that of atom 33. At the highest image its neighbours are Tl at 2.61, Ag at 2.65, Tl at 2.67, O at 2.78, Tl at 2.89, Na at 3.05 Å. The tries that converged had saddles at 1.360, 1.363 and 1.359 eV.

| Path (Å) | x | y | z | Energy (eV) |
| --- | --- | --- | --- | --- |
| 0.00 | 0.683 | 0.367 | -0.060 | 0.221 |
| 1.38 | 0.678 | 0.354 | -0.037 | 0.333 |
| 2.75 | 0.699 | 0.359 | 0.038 | 0.901 |
| 4.13 | 0.679 | 0.385 | 0.091 | 1.274 |
| 5.50 | 0.679 | 0.356 | 0.191 | 1.359 |
| 6.88 | 0.693 | 0.304 | 0.257 | 1.243 |
| 8.28 | 0.708 | 0.344 | 0.261 | 1.245 |
| 9.69 | 0.763 | 0.438 | 0.284 | 0.717 |
| 11.09 | 0.785 | 0.497 | 0.295 | 0.384 |

Hop 13 takes the ion from the site of atom 37 in cell [0 0 −1] to that of atom 34. At the highest image its neighbours are O at 2.30, Ag at 2.67, Hg at 2.70, Tl at 2.81, Tl at 3.01, Ag at 3.12 Å.

| Path (Å) | x | y | z | Energy (eV) |
| --- | --- | --- | --- | --- |
| 0.00 | 0.810 | 0.512 | -0.298 | 0.190 |
| 1.49 | 0.797 | 0.454 | -0.233 | 0.900 |
| 3.00 | 0.772 | 0.406 | -0.142 | 1.767 |
| 4.51 | 0.719 | 0.372 | -0.090 | 1.472 |
| 6.03 | 0.688 | 0.368 | -0.031 | 1.519 |
| 7.55 | 0.688 | 0.408 | 0.026 | 1.885 |
| 8.78 | 0.659 | 0.456 | 0.066 | 1.477 |
| 10.01 | 0.610 | 0.508 | 0.088 | 0.218 |
| 11.25 | 0.582 | 0.524 | 0.098 | 0.003 |

Hop 14 takes the ion from the site of atom 39 in cell [−1 0 0] to that of atom 36. At the highest image its neighbours are O at 2.19, O at 2.51, Hg at 2.78, Hg at 2.82, Na at 2.88, K at 3.03 Å.

| Path (Å) | x | y | z | Energy (eV) |
| --- | --- | --- | --- | --- |
| 0.00 | 0.000 | 0.538 | 0.466 | 0.112 |
| 1.38 | 0.035 | 0.549 | 0.477 | 0.512 |
| 2.77 | 0.110 | 0.577 | 0.505 | 1.504 |
| 4.15 | 0.221 | 0.614 | 0.522 | 1.822 |
| 5.53 | 0.304 | 0.611 | 0.512 | 1.752 |
| 6.90 | 0.332 | 0.691 | 0.498 | 1.846 |
| 8.38 | 0.356 | 0.764 | 0.525 | 1.079 |
| 9.85 | 0.374 | 0.788 | 0.549 | 0.488 |
| 11.32 | 0.383 | 0.791 | 0.555 | 0.277 |

Hop 15 takes the ion from the site of atom 39 in cell [0 0 0] to that of atom 35. At the highest image its neighbours are O at 2.10, Ag at 2.62, Hg at 2.68, Tl at 2.74, Tl at 2.78, O at 3.14 Å. The tries that converged had saddles at 1.336 and 1.338 eV.

| Path (Å) | x | y | z | Energy (eV) |
| --- | --- | --- | --- | --- |
| 0.00 | 0.999 | 0.530 | 0.460 | 0.267 |
| 1.51 | 0.926 | 0.535 | 0.467 | 0.609 |
| 3.03 | 0.795 | 0.525 | 0.477 | 0.960 |
| 4.57 | 0.705 | 0.445 | 0.530 | 0.997 |
| 6.11 | 0.699 | 0.427 | 0.549 | 1.211 |
| 7.64 | 0.658 | 0.420 | 0.625 | 1.336 |
| 8.85 | 0.601 | 0.457 | 0.692 | 1.015 |
| 10.06 | 0.527 | 0.499 | 0.728 | 0.509 |
| 11.26 | 0.499 | 0.508 | 0.772 | 0.275 |

Hop 17 takes the ion from the site of atom 35 in cell [0 0 0] to that of atom 33. At the highest image its neighbours are O at 2.13, Ag at 2.61, Hg at 2.71, Tl at 2.80, Tl at 2.87, Ag at 3.24 Å. The tries that converged had saddles at 1.248, 1.247 and 1.246 eV.

| Path (Å) | x | y | z | Energy (eV) |
| --- | --- | --- | --- | --- |
| 0.00 | 0.507 | 0.526 | 0.765 | 0.220 |
| 1.12 | 0.516 | 0.515 | 0.720 | 0.360 |
| 2.24 | 0.575 | 0.482 | 0.671 | 0.966 |
| 3.36 | 0.659 | 0.443 | 0.623 | 1.246 |
| 4.89 | 0.706 | 0.432 | 0.536 | 0.999 |
| 6.41 | 0.713 | 0.443 | 0.514 | 0.824 |
| 7.92 | 0.736 | 0.527 | 0.430 | 0.729 |
| 9.42 | 0.764 | 0.509 | 0.330 | 0.450 |
| 10.92 | 0.779 | 0.501 | 0.303 | 0.269 |

Hop 18 takes the ion from the site of atom 39 in cell [0 0 0] to that of atom 38. At the highest image its neighbours are Tl at 2.61, Hg at 2.66, Ag at 2.67, Hg at 2.71, Hg at 2.89, Hg at 3.26 Å.

| Path (Å) | x | y | z | Energy (eV) |
| --- | --- | --- | --- | --- |
| 0.00 | 1.002 | 0.531 | 0.455 | 0.384 |
| 1.87 | 0.997 | 0.541 | 0.463 | 0.733 |
| 3.76 | 0.962 | 0.552 | 0.490 | 0.817 |
| 5.63 | 0.894 | 0.535 | 0.620 | 1.451 |
| 7.26 | 0.826 | 0.490 | 0.705 | 1.313 |
| 8.88 | 0.796 | 0.433 | 0.755 | 1.425 |
| 10.49 | 0.759 | 0.375 | 0.874 | 1.280 |
| 12.10 | 0.713 | 0.361 | 0.929 | 0.655 |
| 13.70 | 0.686 | 0.361 | 0.945 | 0.276 |

Hop 19 takes the ion from the site of atom 39 in cell [0 0 0] to that of atom 34. At the highest image its neighbours are O at 2.16, Ag at 2.63, Hg at 2.74, Tl at 2.76, Hg at 2.95, Na at 3.56 Å.

| Path (Å) | x | y | z | Energy (eV) |
| --- | --- | --- | --- | --- |
| 0.00 | 0.995 | 0.537 | 0.473 | 0.193 |
| 3.45 | 0.985 | 0.527 | 0.447 | 0.227 |
| 6.91 | 0.781 | 0.515 | 0.300 | 0.621 |
| 10.36 | 0.805 | 0.500 | 0.323 | 0.378 |
| 13.80 | 0.738 | 0.575 | 0.335 | 1.873 |
| 15.24 | 0.702 | 0.592 | 0.281 | 1.587 |
| 16.68 | 0.659 | 0.587 | 0.208 | 0.897 |
| 18.11 | 0.624 | 0.520 | 0.157 | 0.453 |
| 19.55 | 0.591 | 0.516 | 0.116 | 0.278 |

Hop 20 takes the ion from the site of atom 38 in cell [0 0 0] to that of atom 36. At the highest image its neighbours are O at 2.29, Ag at 2.62, Hg at 2.80, Na at 2.82, Tl at 2.88, Ag at 2.90 Å.

| Path (Å) | x | y | z | Energy (eV) |
| --- | --- | --- | --- | --- |
| 0.00 | 0.682 | 0.372 | 0.939 | 0.110 |
| 1.39 | 0.670 | 0.379 | 0.932 | 0.338 |
| 2.78 | 0.593 | 0.413 | 0.920 | 0.563 |
| 4.18 | 0.514 | 0.479 | 0.904 | 1.295 |
| 5.59 | 0.469 | 0.592 | 0.845 | 1.648 |
| 6.80 | 0.477 | 0.663 | 0.771 | 1.515 |
| 8.02 | 0.453 | 0.730 | 0.707 | 1.185 |
| 9.25 | 0.436 | 0.778 | 0.619 | 0.710 |
| 10.48 | 0.395 | 0.791 | 0.563 | 0.385 |

Hop 21 takes the ion from the site of atom 37 in cell [−1 0 0] to that of atom 36. At the highest image its neighbours are O at 2.15, O at 2.51, Hg at 2.57, Na at 2.69, Hg at 2.93, Na at 3.00 Å. The tries that converged had saddles at 1.325, 1.306 and 1.603 eV.

| Path (Å) | x | y | z | Energy (eV) |
| --- | --- | --- | --- | --- |
| 0.00 | -0.187 | 0.505 | 0.691 | 0.110 |
| 1.40 | -0.163 | 0.508 | 0.687 | 0.254 |
| 2.81 | -0.066 | 0.542 | 0.671 | 0.929 |
| 4.23 | 0.045 | 0.600 | 0.669 | 1.240 |
| 5.64 | 0.072 | 0.654 | 0.668 | 1.306 |
| 7.59 | 0.079 | 0.678 | 0.634 | 0.874 |
| 9.56 | 0.137 | 0.717 | 0.594 | 1.093 |
| 11.52 | 0.270 | 0.802 | 0.562 | 0.735 |
| 13.47 | 0.392 | 0.795 | 0.563 | 0.005 |

A hop's forward barrier is its saddle less its start, and its backward one the saddle less its end. The last column is the furthest that any other atom ends from where it began, which is large when the hop rearranges its surroundings.

| Hop | Length (Å) | Start (eV) | Saddle (eV) | End (eV) | Forward (eV) | Back (eV) | Steps | Others move (Å) |
| --- | --- | --- | --- | --- | --- | --- | --- | --- |
| 1 | 2.72 | 0.267 | 0.602 | 0.384 | 0.335 | 0.218 | 87 | 0.80 |
| 2 | 2.81 | 0.002 | 0.545 | 0.276 | 0.543 | 0.269 | 68 | 0.58 |
| 3 | 2.88 | 0.221 | 0.560 | 0.190 | 0.339 | 0.370 | 57 | 0.81 |
| 4 | 2.90 | 0.267 | 0.527 | 0.000 | 0.260 | 0.527 | 54 | 0.65 |
| 5 | 2.92 | 0.192 | 0.925 | 0.384 | 0.733 | 0.541 | 58 | 0.88 |
| 6 | 2.96 | 0.221 | 0.492 | 0.277 | 0.271 | 0.215 | 62 | 0.50 |
| 7 | 3.06 | 0.003 | 0.768 | 0.385 | 0.765 | 0.383 | 142 | 0.86 |
| 8 | 3.32 | 0.267 | 0.562 | 0.109 | 0.295 | 0.453 | 64 | 1.88 |
| 9 | 4.13 | 0.190 | 1.219 | 0.267 | 1.029 | 0.952 | 94 | 0.59 |
| 10 | 4.55 | 0.220 | 0.947 | 0.001 | 0.727 | 0.946 | 247 | 0.68 |
| 11 | 4.65 | 0.108 | 0.672 | 0.002 | 0.563 | 0.670 | 272 | 1.93 |
| 12 | 4.99 | 0.221 | 1.359 | 0.384 | 1.138 | 0.975 | 193 | 0.96 |
| 13 | 5.08 | 0.190 | 1.885 | 0.003 | 1.696 | 1.883 | 212 | 0.77 |
| 14 | 5.25 | 0.112 | 1.846 | 0.277 | 1.734 | 1.569 | 205 | 1.84 |
| 15 | 5.25 | 0.267 | 1.336 | 0.275 | 1.069 | 1.061 | 152 | 0.66 |
| 16 | 5.61 | did not converge |  |  |  |  |  |  |
| 17 | 5.62 | 0.220 | 1.246 | 0.269 | 1.026 | 0.978 | 262 | 0.61 |
| 18 | 5.70 | 0.384 | 1.451 | 0.276 | 1.068 | 1.175 | 184 | 0.88 |
| 19 | 5.82 | 0.193 | 1.873 | 0.278 | 1.680 | 1.595 | 274 | 0.55 |
| 20 | 5.86 | 0.110 | 1.648 | 0.385 | 1.538 | 1.263 | 153 | 1.96 |
| 21 | 5.92 | 0.110 | 1.306 | 0.005 | 1.196 | 1.301 | 273 | 1.96 |

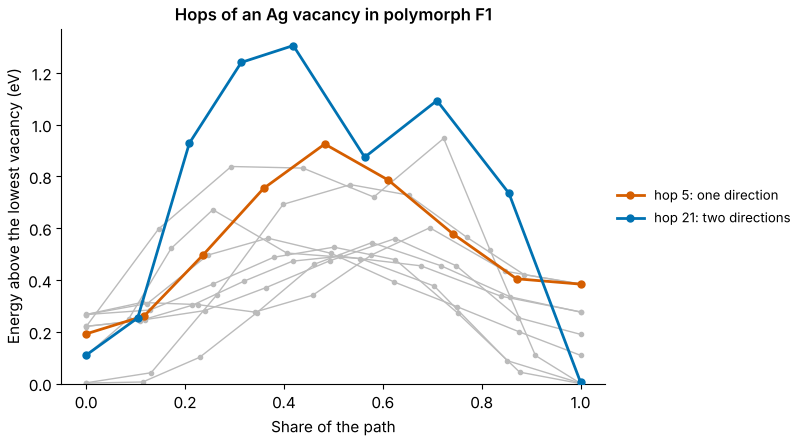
The energy along the ten lowest hops of an Ag vacancy in polymorph F1, and 1 more that opens a way across, with a point for each image of the band. The coloured ones are those that first open a way across the crystal.

The ends also give a vacancy's energy on each kind of site. Where the lowest and highest differ, the vacancy can relax in more than one way.

| Atoms | Lowest end (eV) | Highest end (eV) |
| --- | --- | --- |
| 37 | 0.000 | 0.005 |
| 36 | 0.108 | 0.112 |
| 34 | 0.190 | 0.193 |
| 33 | 0.220 | 0.221 |
| 35 | 0.267 | 0.269 |
| 39 | 0.275 | 0.278 |
| 38 | 0.384 | 0.385 |

An easy hop may only rattle a vacancy between two sites. So the hops and their copies under the symmetry were added in order of their saddles, until they joined a site to its own image in another cell. That saddle, measured from the lowest vacancy, is the barrier to crossing the crystal.

| Crosses | Barrier (eV) | Set by hop |
| --- | --- | --- |
| along [0 0 1] | 0.925 | 5 |
| within the (0 1 0) planes | 1.306 | 21 |

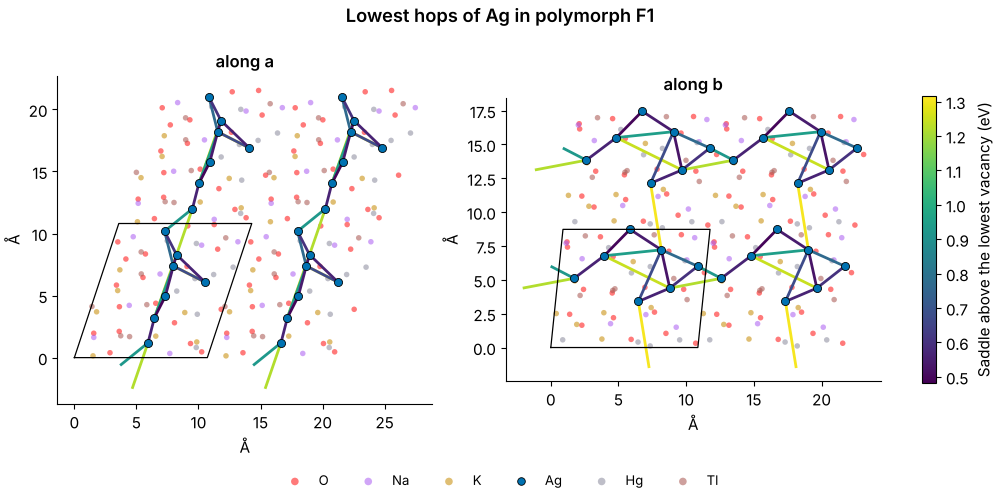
The Ag sites of polymorph F1 (outlined) and the hops between them whose saddles lie at most 1.31 eV above the lowest vacancy, drawn as straight lines and coloured by that height. They cross the crystal within the (0 1 0) planes. The black outline is the smallest cell (a, b, c = 8.85, 10.81, 11.50 Å; α, β, γ = 71°, 82°, 83°), whose axes needn't be the conventional cell's. Hops that overlap in projection may lie at different depths.

A vacancy's strain and charge reach its images, so the limiting hops were found again in 2×2×2 cells (432 sites, 17.5 Å wide). The largest of the changes in a hop's forward barrier, its backward barrier and its saddle's height above the band's lowest point is taken as the error, or 0.01 eV if it's less.

| Hop | The band's energies in the larger box (eV) | Forward and back there (eV) | In the first box (eV) |
| --- | --- | --- | --- |
| 5 | 0.000, 0.074, 0.301, 0.533, 0.690, 0.563, 0.379, 0.209, 0.186 | 0.690, 0.504 | 0.733, 0.541 |
| 21 | 0.000, 0.129, 0.718, 1.080, 1.175, 0.753, 0.860, 0.301, -0.240 | 1.175, 1.416 | 1.196, 1.301 |

In hop 21 the difference between the ends, or the band's dip below its start, changes by over 0.1 eV, so the vacancy relaxed differently in the larger box.

An Ag vacancy crosses the crystal along [0 0 1] over 0.93 ± 0.04 eV and within the (0 1 0) planes over 1.31 ± 0.12 eV. The error is the change in the limiting hop's own barrier in a larger box,
  though a way in more directions may need an earlier row's hop too, and share its error. It leaves out any change in that hop's height above the lowest vacancy, and the potential's own error. No chain of the hops tried crosses it in the third direction. Of the 21 bands, 1 did not converge and is left out, so an easier way may exist.

With no vacancies put in, the molecular dynamics of the perfect crystal resolved a D for Ag at 775 K (only as an upper limit at 775 K). At 775 K it was at most 2.5 × 10⁻⁶ cm²/s, with 16 of 56 atoms beyond 2 Å and 1 beyond 6 Å. Of the other atoms 8% went beyond 2 Å.



### Hops of an O vacancy

Taking out one O ion leaves a cell of charge +2, by the nominal charges, and that was given to the potential. The box was 2×2×1 cells, with 216 sites and a width of 10.8 Å. All energies are differences at one charge. In P1 the cell's 18 O sites are of 18 kinds, with 174 distinct hops of up to 6.5 Å. The shortest, and any others needed to join the sites, were calculated, 48 in all. A longer hop, or a way through another element's sites, can be easier, so the barriers below are upper bounds in that respect.

For each hop both ends were relaxed, and a band of seven images between them was relaxed with its highest image climbing to the saddle, until no nudged force was over 0.03 eV/Å. Each band follows, with the moving ion's fractional coordinates. Energies are measured from the lowest point of all the bands, which is the vacancy's lowest form and can lie between two sites. A band can settle on a ridge or fail to converge, so those that failed, and those within 0.25 eV of the highest crossing, were tried twice more from other starts. The lowest is kept.

Hop 1 takes the ion from the site of atom 18 in cell [−1 0 0] to that of atom 8. At the highest image its neighbours are Tl at 2.12, Hg at 2.20, Na at 2.82, K at 2.83, Na at 3.02, O at 3.19 Å. The tries that converged had saddles at 1.755, 1.745 and 1.744 eV.

| Path (Å) | x | y | z | Energy (eV) |
| --- | --- | --- | --- | --- |
| 0.00 | -0.181 | 0.141 | 0.729 | 1.297 |
| 0.78 | -0.168 | 0.142 | 0.721 | 1.317 |
| 1.54 | -0.138 | 0.133 | 0.707 | 1.446 |
| 2.30 | -0.086 | 0.116 | 0.689 | 1.683 |
| 3.04 | -0.034 | 0.124 | 0.649 | 1.744 |
| 3.69 | 0.004 | 0.136 | 0.601 | 1.576 |
| 4.36 | 0.032 | 0.138 | 0.568 | 0.952 |
| 5.05 | 0.045 | 0.138 | 0.547 | 0.723 |
| 5.74 | 0.051 | 0.137 | 0.543 | 0.700 |

Hop 2 takes the ion from the site of atom 15 in cell [0 0 0] to that of atom 9. At the highest image its neighbours are Tl at 2.07, Tl at 2.20, Na at 2.26, O at 2.88, O at 3.19, K at 3.39 Å. The tries that converged had saddles at 0.885, 0.880 and 0.878 eV.

| Path (Å) | x | y | z | Energy (eV) |
| --- | --- | --- | --- | --- |
| 0.00 | 0.502 | 0.094 | 0.191 | 0.576 |
| 0.53 | 0.505 | 0.097 | 0.198 | 0.579 |
| 1.06 | 0.517 | 0.107 | 0.213 | 0.642 |
| 1.58 | 0.530 | 0.128 | 0.236 | 0.793 |
| 2.11 | 0.538 | 0.152 | 0.264 | 0.878 |
| 2.59 | 0.537 | 0.171 | 0.291 | 0.834 |
| 3.08 | 0.521 | 0.189 | 0.317 | 0.763 |
| 3.58 | 0.497 | 0.200 | 0.341 | 0.690 |
| 4.08 | 0.486 | 0.202 | 0.357 | 0.686 |

Hop 3 takes the ion from the site of atom 12 in cell [−1 0 0] to that of atom 7. At the highest image its neighbours are Hg at 2.16, Na at 2.16, Na at 2.22, Na at 2.56, Hg at 2.82, O at 3.11 Å. The tries that converged had saddles at 1.414, 1.424 and 1.426 eV.

| Path (Å) | x | y | z | Energy (eV) |
| --- | --- | --- | --- | --- |
| 0.00 | -0.029 | 0.801 | 0.844 | 0.557 |
| 0.86 | -0.022 | 0.797 | 0.853 | 0.584 |
| 1.70 | -0.016 | 0.785 | 0.877 | 1.044 |
| 2.52 | -0.011 | 0.743 | 0.930 | 1.414 |
| 3.40 | 0.011 | 0.674 | 0.978 | 1.335 |
| 4.25 | 0.011 | 0.605 | 1.002 | 1.017 |
| 5.09 | 0.011 | 0.565 | 0.988 | 0.790 |
| 5.92 | 0.010 | 0.550 | 0.970 | 0.368 |
| 6.75 | 0.019 | 0.544 | 0.972 | 0.308 |

Hop 4 takes the ion from the site of atom 15 in cell [0 0 0] to that of atom 13. At the highest image its neighbours are Tl at 2.10, Na at 2.42, K at 2.59, K at 2.64, O at 2.96, Tl at 3.09 Å. The tries that converged had saddles at 0.804, 0.800 and 0.799 eV.

| Path (Å) | x | y | z | Energy (eV) |
| --- | --- | --- | --- | --- |
| 0.00 | 0.484 | 0.095 | 0.174 | 0.295 |
| 0.51 | 0.455 | 0.096 | 0.181 | 0.332 |
| 1.00 | 0.415 | 0.097 | 0.192 | 0.410 |
| 1.49 | 0.376 | 0.104 | 0.205 | 0.471 |
| 1.98 | 0.339 | 0.125 | 0.216 | 0.574 |
| 2.47 | 0.302 | 0.155 | 0.219 | 0.711 |
| 2.98 | 0.268 | 0.190 | 0.208 | 0.799 |
| 3.50 | 0.235 | 0.223 | 0.197 | 0.736 |
| 4.01 | 0.215 | 0.248 | 0.190 | 0.687 |

Hop 5 takes the ion from the site of atom 7 in cell [1 0 −1] to that of atom 5. At the highest image its neighbours are Hg at 1.98, Tl at 2.26, Ag at 2.44, Hg at 3.02, Ag at 3.17, Na at 3.29 Å. The tries that converged had saddles at 1.309, 1.308 and 1.309 eV.

| Path (Å) | x | y | z | Energy (eV) |
| --- | --- | --- | --- | --- |
| 0.00 | 1.041 | 0.531 | -0.013 | 0.444 |
| 1.00 | 1.027 | 0.524 | -0.016 | 0.495 |
| 1.99 | 0.994 | 0.509 | -0.022 | 0.647 |
| 2.99 | 0.939 | 0.469 | -0.015 | 1.075 |
| 3.98 | 0.887 | 0.404 | 0.008 | 1.308 |
| 5.85 | 0.871 | 0.292 | 0.047 | 0.954 |
| 7.72 | 0.889 | 0.262 | 0.058 | 0.844 |
| 9.62 | 0.944 | 0.234 | 0.054 | 0.871 |
| 11.51 | 0.902 | 0.259 | 0.029 | 0.559 |

Hop 6 takes the ion from the site of atom 9 in cell [0 0 0] to that of atom 4. At the highest image its neighbours are Tl at 2.11, Na at 2.48, K at 2.50, K at 2.59, Na at 2.88, O at 3.05 Å. The tries that converged had saddles at 0.695, 0.698 and 0.696 eV.

| Path (Å) | x | y | z | Energy (eV) |
| --- | --- | --- | --- | --- |
| 0.00 | 0.466 | 0.208 | 0.412 | 0.018 |
| 0.47 | 0.467 | 0.207 | 0.430 | 0.026 |
| 0.94 | 0.467 | 0.210 | 0.445 | 0.080 |
| 1.40 | 0.464 | 0.223 | 0.467 | 0.300 |
| 1.84 | 0.460 | 0.242 | 0.488 | 0.553 |
| 2.27 | 0.459 | 0.260 | 0.511 | 0.658 |
| 2.68 | 0.469 | 0.272 | 0.534 | 0.695 |
| 3.24 | 0.487 | 0.279 | 0.562 | 0.622 |
| 3.80 | 0.497 | 0.286 | 0.579 | 0.573 |

Hop 7 takes the ion from the site of atom 18 in cell [0 0 0] to that of atom 6. At the highest image its neighbours are Tl at 2.10, Na at 2.18, K at 2.66, K at 2.86, O at 3.13, Hg at 3.35 Å. The tries that converged had saddles at 0.995, 0.995 and 0.992 eV.

| Path (Å) | x | y | z | Energy (eV) |
| --- | --- | --- | --- | --- |
| 0.00 | 0.798 | 0.143 | 0.739 | 0.066 |
| 0.67 | 0.782 | 0.139 | 0.738 | 0.151 |
| 1.34 | 0.732 | 0.118 | 0.738 | 0.653 |
| 2.00 | 0.670 | 0.099 | 0.741 | 0.955 |
| 2.68 | 0.609 | 0.084 | 0.757 | 0.992 |
| 3.21 | 0.574 | 0.074 | 0.784 | 0.972 |
| 3.75 | 0.542 | 0.061 | 0.813 | 0.829 |
| 4.32 | 0.519 | 0.050 | 0.838 | 0.709 |
| 4.90 | 0.510 | 0.044 | 0.851 | 0.704 |

Hop 8 takes the ion from the site of atom 15 in cell [0 1 0] to that of atom 11. At the highest image its neighbours are Tl at 2.13, Na at 2.16, K at 2.53, Tl at 2.65, Hg at 2.71, O at 3.02 Å. The tries that converged had saddles at 1.225, 1.223 and 1.222 eV.

| Path (Å) | x | y | z | Energy (eV) |
| --- | --- | --- | --- | --- |
| 0.00 | 0.501 | 1.078 | 0.192 | 0.507 |
| 0.93 | 0.508 | 1.070 | 0.203 | 0.595 |
| 1.86 | 0.530 | 1.053 | 0.225 | 0.842 |
| 2.79 | 0.577 | 1.006 | 0.261 | 1.222 |
| 3.55 | 0.610 | 0.966 | 0.283 | 0.959 |
| 4.30 | 0.638 | 0.959 | 0.293 | 0.808 |
| 5.05 | 0.678 | 0.966 | 0.313 | 0.776 |
| 5.79 | 0.721 | 0.976 | 0.339 | 0.716 |
| 6.52 | 0.756 | 0.982 | 0.352 | 0.687 |

Hop 9 takes the ion from the site of atom 16 in cell [0 0 0] to that of atom 9. At the highest image its neighbours are Tl at 2.09, Na at 2.11, Tl at 2.28, O at 3.04, O at 3.09, K at 3.22 Å. The tries that converged had saddles at 1.487, 1.498 and 1.487 eV.

| Path (Å) | x | y | z | Energy (eV) |
| --- | --- | --- | --- | --- |
| 0.00 | 0.257 | 0.480 | 0.400 | 0.573 |
| 0.72 | 0.257 | 0.475 | 0.403 | 0.571 |
| 1.44 | 0.279 | 0.459 | 0.386 | 0.747 |
| 2.16 | 0.312 | 0.437 | 0.349 | 1.071 |
| 2.89 | 0.346 | 0.390 | 0.329 | 1.308 |
| 3.60 | 0.373 | 0.329 | 0.347 | 1.487 |
| 4.34 | 0.407 | 0.269 | 0.363 | 1.178 |
| 5.06 | 0.442 | 0.226 | 0.376 | 0.749 |
| 5.77 | 0.461 | 0.213 | 0.380 | 0.688 |

Hop 11 takes the ion from the site of atom 13 in cell [0 0 0] to that of atom 9. At the highest image its neighbours are Tl at 2.15, Na at 2.22, K at 2.63, Tl at 2.82, O at 2.89, Tl at 2.90 Å. The tries that converged had saddles at 0.868, 0.871 and 0.877 eV.

| Path (Å) | x | y | z | Energy (eV) |
| --- | --- | --- | --- | --- |
| 0.00 | 0.198 | 0.271 | 0.197 | 0.574 |
| 0.52 | 0.204 | 0.264 | 0.203 | 0.591 |
| 1.03 | 0.217 | 0.248 | 0.215 | 0.714 |
| 1.54 | 0.236 | 0.228 | 0.229 | 0.868 |
| 2.51 | 0.263 | 0.207 | 0.254 | 0.669 |
| 3.47 | 0.302 | 0.200 | 0.291 | 0.762 |
| 4.41 | 0.368 | 0.211 | 0.327 | 0.721 |
| 5.33 | 0.430 | 0.220 | 0.353 | 0.364 |
| 6.24 | 0.461 | 0.217 | 0.368 | 0.293 |

Hop 12 takes the ion from the site of atom 13 in cell [0 0 1] to that of atom 7. At the highest image its neighbours are Tl at 2.20, Tl at 2.45, K at 2.72, Na at 2.86, K at 2.90, Hg at 3.06 Å. The tries that converged had saddles at 0.936, 0.924 and 0.927 eV.

| Path (Å) | x | y | z | Energy (eV) |
| --- | --- | --- | --- | --- |
| 0.00 | 0.180 | 0.302 | 1.183 | 0.559 |
| 0.66 | 0.186 | 0.327 | 1.160 | 0.621 |
| 1.32 | 0.195 | 0.360 | 1.113 | 0.840 |
| 1.98 | 0.193 | 0.392 | 1.065 | 0.924 |
| 2.66 | 0.160 | 0.421 | 1.023 | 0.772 |
| 3.32 | 0.124 | 0.455 | 1.011 | 0.634 |
| 3.98 | 0.089 | 0.484 | 1.006 | 0.504 |
| 4.63 | 0.063 | 0.501 | 1.001 | 0.333 |
| 5.27 | 0.051 | 0.509 | 0.999 | 0.302 |

Hop 13 takes the ion from the site of atom 16 in cell [0 0 0] to that of atom 4. At the highest image its neighbours are Tl at 2.06, Na at 2.15, K at 2.55, Na at 2.70, O at 2.91, Tl at 3.27 Å. The tries that converged had saddles at 1.044, 1.056 and 1.043 eV.

| Path (Å) | x | y | z | Energy (eV) |
| --- | --- | --- | --- | --- |
| 0.00 | 0.259 | 0.475 | 0.411 | 0.017 |
| 0.81 | 0.261 | 0.471 | 0.419 | 0.000 |
| 1.60 | 0.277 | 0.447 | 0.446 | 0.148 |
| 2.37 | 0.310 | 0.408 | 0.480 | 0.495 |
| 3.13 | 0.356 | 0.363 | 0.516 | 0.869 |
| 3.89 | 0.417 | 0.334 | 0.547 | 1.043 |
| 4.47 | 0.460 | 0.324 | 0.571 | 0.924 |
| 5.06 | 0.490 | 0.315 | 0.591 | 0.733 |
| 5.66 | 0.504 | 0.312 | 0.597 | 0.688 |

Hop 14 takes the ion from the site of atom 12 in cell [0 0 0] to that of atom 3. At the highest image its neighbours are Hg at 2.04, Na at 2.14, Na at 2.15, Na at 2.56, O at 3.15, O at 3.16 Å. The tries that converged had saddles at 1.568, 1.559 and 1.565 eV.

| Path (Å) | x | y | z | Energy (eV) |
| --- | --- | --- | --- | --- |
| 0.00 | 0.988 | 0.806 | 0.780 | 0.280 |
| 1.01 | 0.965 | 0.804 | 0.790 | 0.426 |
| 2.03 | 0.932 | 0.799 | 0.802 | 0.919 |
| 3.06 | 0.881 | 0.765 | 0.851 | 1.489 |
| 4.12 | 0.826 | 0.760 | 0.894 | 1.559 |
| 5.07 | 0.738 | 0.764 | 0.933 | 1.208 |
| 6.02 | 0.663 | 0.759 | 0.958 | 0.563 |
| 6.97 | 0.634 | 0.723 | 0.992 | 0.364 |
| 7.91 | 0.630 | 0.720 | 0.995 | 0.312 |

Hop 15 takes the ion from the site of atom 5 in cell [−1 0 1] to that of atom 2. At the highest image its neighbours are Hg at 2.04, Na at 2.13, K at 2.52, Tl at 3.23, O at 3.55, Hg at 3.63 Å. The tries that converged had saddles at 1.555, 1.559 and 1.556 eV.

| Path (Å) | x | y | z | Energy (eV) |
| --- | --- | --- | --- | --- |
| 0.00 | -0.097 | 0.266 | 1.029 | 0.887 |
| 0.65 | -0.080 | 0.265 | 1.022 | 0.911 |
| 1.31 | -0.030 | 0.251 | 1.014 | 0.997 |
| 1.99 | 0.018 | 0.254 | 0.974 | 1.322 |
| 2.68 | 0.053 | 0.256 | 0.921 | 1.555 |
| 3.42 | 0.068 | 0.266 | 0.867 | 1.232 |
| 4.16 | 0.078 | 0.285 | 0.816 | 0.667 |
| 4.90 | 0.094 | 0.293 | 0.786 | 0.474 |
| 5.63 | 0.105 | 0.293 | 0.777 | 0.445 |

Hop 16 takes the ion from the site of atom 18 in cell [0 0 0] to that of atom 4. At the highest image its neighbours are Tl at 2.21, Tl at 2.47, Tl at 2.64, K at 2.65, K at 2.78, O at 3.32 Å. The tries that converged had saddles at 1.018, 1.020 and 1.021 eV.

| Path (Å) | x | y | z | Energy (eV) |
| --- | --- | --- | --- | --- |
| 0.00 | 0.798 | 0.150 | 0.736 | 0.022 |
| 0.65 | 0.783 | 0.158 | 0.723 | 0.057 |
| 1.31 | 0.747 | 0.175 | 0.692 | 0.317 |
| 1.97 | 0.705 | 0.207 | 0.658 | 0.674 |
| 2.63 | 0.662 | 0.245 | 0.627 | 0.917 |
| 3.29 | 0.613 | 0.278 | 0.603 | 1.018 |
| 3.88 | 0.568 | 0.292 | 0.600 | 0.883 |
| 4.48 | 0.531 | 0.308 | 0.600 | 0.728 |
| 5.08 | 0.520 | 0.314 | 0.596 | 0.704 |

Hop 17 takes the ion from the site of atom 18 in cell [−1 0 0] to that of atom 2. At the highest image its neighbours are Tl at 2.08, Na at 2.10, Hg at 2.35, Na at 2.66, O at 2.84, K at 3.09 Å. The tries that converged had saddles at 1.676, 1.676 and 1.673 eV.

| Path (Å) | x | y | z | Energy (eV) |
| --- | --- | --- | --- | --- |
| 0.00 | -0.188 | 0.141 | 0.732 | 0.887 |
| 0.88 | -0.168 | 0.137 | 0.742 | 0.984 |
| 1.75 | -0.098 | 0.119 | 0.755 | 1.461 |
| 2.61 | -0.011 | 0.107 | 0.760 | 1.673 |
| 3.52 | 0.060 | 0.125 | 0.760 | 1.562 |
| 4.43 | 0.104 | 0.166 | 0.764 | 1.478 |
| 5.33 | 0.121 | 0.236 | 0.765 | 1.277 |
| 6.25 | 0.108 | 0.276 | 0.775 | 0.781 |
| 7.18 | 0.116 | 0.279 | 0.772 | 0.703 |

Hop 18 takes the ion from the site of atom 6 in cell [0 1 −1] to that of atom 1. At the highest image its neighbours are Tl at 2.22, Hg at 2.64, K at 2.66, K at 2.70, K at 2.76, Na at 2.86 Å. The tries that converged had saddles at 1.616, 1.615 and 1.614 eV.

| Path (Å) | x | y | z | Energy (eV) |
| --- | --- | --- | --- | --- |
| 0.00 | 0.491 | 1.038 | -0.136 | 1.047 |
| 0.64 | 0.487 | 1.032 | -0.131 | 1.083 |
| 1.30 | 0.471 | 1.008 | -0.117 | 1.292 |
| 1.97 | 0.445 | 0.985 | -0.099 | 1.493 |
| 2.65 | 0.398 | 0.967 | -0.077 | 1.614 |
| 3.40 | 0.353 | 0.945 | -0.043 | 0.704 |
| 4.15 | 0.331 | 0.910 | 0.002 | 0.405 |
| 4.92 | 0.312 | 0.871 | 0.052 | 0.147 |
| 5.70 | 0.300 | 0.840 | 0.085 | 0.070 |

Hop 19 takes the ion from the site of atom 6 in cell [0 1 0] to that of atom 3. At the highest image its neighbours are Tl at 2.09, Na at 2.15, K at 2.60, Hg at 2.74, O at 3.27, Hg at 3.30 Å. The tries that converged had saddles at 0.868, 0.860 and 0.860 eV.

| Path (Å) | x | y | z | Energy (eV) |
| --- | --- | --- | --- | --- |
| 0.00 | 0.493 | 1.036 | 0.858 | 0.283 |
| 0.85 | 0.493 | 1.015 | 0.866 | 0.342 |
| 1.70 | 0.501 | 0.966 | 0.877 | 0.582 |
| 2.55 | 0.535 | 0.898 | 0.886 | 0.860 |
| 3.47 | 0.577 | 0.829 | 0.920 | 0.552 |
| 4.38 | 0.610 | 0.787 | 0.951 | 0.298 |
| 5.31 | 0.627 | 0.753 | 0.974 | 0.258 |
| 6.24 | 0.638 | 0.726 | 0.992 | 0.159 |
| 7.18 | 0.652 | 0.719 | 0.996 | 0.067 |

Hop 22 takes the ion from the site of atom 13 in cell [1 0 0] to that of atom 5. At the highest image its neighbours are Tl at 2.07, K at 2.52, K at 2.69, Na at 3.15, Na at 3.29, O at 3.30 Å. The tries that converged had saddles at 0.902, 0.902 and 0.900 eV.

| Path (Å) | x | y | z | Energy (eV) |
| --- | --- | --- | --- | --- |
| 0.00 | 1.181 | 0.277 | 0.200 | 0.444 |
| 0.69 | 1.161 | 0.262 | 0.196 | 0.541 |
| 1.36 | 1.117 | 0.240 | 0.192 | 0.748 |
| 2.03 | 1.077 | 0.216 | 0.168 | 0.900 |
| 2.76 | 1.030 | 0.198 | 0.139 | 0.713 |
| 3.50 | 0.995 | 0.196 | 0.103 | 0.480 |
| 4.25 | 0.979 | 0.200 | 0.085 | 0.455 |
| 5.01 | 0.930 | 0.230 | 0.057 | 0.467 |
| 5.77 | 0.885 | 0.257 | 0.042 | 0.297 |

Hop 23 takes the ion from the site of atom 3 in cell [0 0 −1] to that of atom 1. At the highest image its neighbours are Tl at 2.37, Ag at 2.39, Hg at 2.56, K at 2.61, K at 2.64, K at 2.70 Å.

| Path (Å) | x | y | z | Energy (eV) |
| --- | --- | --- | --- | --- |
| 0.00 | 0.626 | 0.721 | -0.007 | 1.046 |
| 0.97 | 0.615 | 0.720 | -0.003 | 1.046 |
| 1.94 | 0.584 | 0.713 | 0.011 | 1.120 |
| 2.92 | 0.502 | 0.703 | 0.034 | 1.336 |
| 3.89 | 0.431 | 0.710 | 0.071 | 1.760 |
| 4.84 | 0.365 | 0.738 | 0.087 | 1.879 |
| 5.68 | 0.314 | 0.782 | 0.090 | 0.686 |
| 6.51 | 0.296 | 0.812 | 0.089 | 0.346 |
| 7.34 | 0.283 | 0.835 | 0.093 | 0.285 |

Hop 24 takes the ion from the site of atom 11 in cell [0 −1 0] to that of atom 9. At the highest image its neighbours are Tl at 2.07, Na at 2.26, K at 2.48, K at 2.95, O at 2.98, Tl at 3.13 Å. The tries that converged had saddles at 1.698, 1.709 and 1.697 eV.

| Path (Å) | x | y | z | Energy (eV) |
| --- | --- | --- | --- | --- |
| 0.00 | 0.769 | -0.014 | 0.359 | 0.576 |
| 0.91 | 0.757 | 0.001 | 0.355 | 0.720 |
| 1.82 | 0.728 | 0.060 | 0.351 | 1.535 |
| 2.72 | 0.679 | 0.126 | 0.337 | 1.697 |
| 3.36 | 0.627 | 0.160 | 0.332 | 1.565 |
| 4.00 | 0.576 | 0.188 | 0.343 | 1.242 |
| 4.64 | 0.523 | 0.205 | 0.360 | 0.842 |
| 5.30 | 0.476 | 0.211 | 0.376 | 0.560 |
| 5.96 | 0.461 | 0.211 | 0.384 | 0.507 |

Hop 25 takes the ion from the site of atom 17 in cell [0 0 1] to that of atom 3. At the highest image its neighbours are Na at 2.16, Na at 2.25, Hg at 2.29, K at 2.50, Hg at 2.60, Ag at 3.43 Å.

| Path (Å) | x | y | z | Energy (eV) |
| --- | --- | --- | --- | --- |
| 0.00 | 0.843 | 0.919 | 1.023 | 0.280 |
| 0.95 | 0.837 | 0.886 | 1.015 | 0.370 |
| 1.88 | 0.819 | 0.840 | 1.017 | 0.603 |
| 2.78 | 0.791 | 0.801 | 1.015 | 0.983 |
| 3.68 | 0.736 | 0.762 | 1.001 | 2.248 |
| 4.75 | 0.674 | 0.757 | 0.982 | 1.651 |
| 5.82 | 0.645 | 0.742 | 0.985 | 1.280 |
| 6.91 | 0.635 | 0.725 | 0.992 | 1.130 |
| 8.02 | 0.639 | 0.724 | 0.992 | 1.125 |

Hop 26 takes the ion from the site of atom 6 in cell [0 0 0] to that of atom 4. At the highest image its neighbours are Tl at 2.03, K at 2.40, K at 2.73, Na at 2.80, O at 3.17, O at 3.23 Å. The tries that converged had saddles at 1.022, 1.018 and 1.014 eV.

| Path (Å) | x | y | z | Energy (eV) |
| --- | --- | --- | --- | --- |
| 0.00 | 0.490 | 0.037 | 0.874 | 0.016 |
| 0.80 | 0.493 | 0.045 | 0.858 | 0.083 |
| 1.58 | 0.494 | 0.074 | 0.828 | 0.402 |
| 2.34 | 0.483 | 0.118 | 0.793 | 0.792 |
| 3.09 | 0.458 | 0.174 | 0.757 | 1.014 |
| 3.86 | 0.471 | 0.219 | 0.698 | 0.901 |
| 4.62 | 0.488 | 0.259 | 0.644 | 0.459 |
| 5.37 | 0.501 | 0.293 | 0.610 | 0.119 |
| 6.11 | 0.508 | 0.314 | 0.595 | 0.067 |

Hop 27 takes the ion from the site of atom 16 in cell [1 0 0] to that of atom 10. At the highest image its neighbours are Ag at 2.12, Ag at 2.22, K at 2.53, K at 2.61, Hg at 2.98, Hg at 3.40 Å. The tries that converged had saddles at 1.031, 1.040 and 1.035 eV.

| Path (Å) | x | y | z | Energy (eV) |
| --- | --- | --- | --- | --- |
| 0.00 | 1.251 | 0.480 | 0.406 | 0.199 |
| 0.89 | 1.237 | 0.483 | 0.400 | 0.278 |
| 1.80 | 1.208 | 0.496 | 0.379 | 0.501 |
| 2.70 | 1.141 | 0.518 | 0.347 | 0.980 |
| 3.59 | 1.074 | 0.550 | 0.314 | 0.953 |
| 4.49 | 1.030 | 0.613 | 0.287 | 1.031 |
| 5.35 | 0.992 | 0.653 | 0.285 | 0.997 |
| 6.21 | 0.979 | 0.658 | 0.288 | 0.867 |
| 7.06 | 0.972 | 0.658 | 0.283 | 0.688 |

Hop 28 takes the ion from the site of atom 18 in cell [0 1 −1] to that of atom 17. At the highest image its neighbours are Na at 2.13, Tl at 2.22, Na at 2.22, Na at 2.39, K at 2.82, O at 2.98 Å.

| Path (Å) | x | y | z | Energy (eV) |
| --- | --- | --- | --- | --- |
| 0.00 | 0.817 | 1.141 | -0.258 | 1.124 |
| 0.99 | 0.816 | 1.139 | -0.251 | 1.130 |
| 1.97 | 0.814 | 1.136 | -0.212 | 1.492 |
| 2.94 | 0.781 | 1.110 | -0.137 | 2.619 |
| 3.90 | 0.758 | 1.073 | -0.066 | 2.841 |
| 5.07 | 0.823 | 1.001 | -0.010 | 1.109 |
| 6.21 | 0.841 | 0.969 | 0.022 | 0.679 |
| 7.37 | 0.848 | 0.956 | 0.033 | 0.630 |
| 8.51 | 0.848 | 0.953 | 0.035 | 0.705 |

Hop 29 takes the ion from the site of atom 18 in cell [0 1 0] to that of atom 12. At the highest image its neighbours are Hg at 2.10, Na at 2.30, Na at 2.31, Na at 2.91, Hg at 3.03, O at 3.04 Å. The tries that converged had saddles at 1.390, 1.394 and 1.394 eV.

| Path (Å) | x | y | z | Energy (eV) |
| --- | --- | --- | --- | --- |
| 0.00 | 0.814 | 1.139 | 0.736 | 0.315 |
| 0.78 | 0.829 | 1.126 | 0.733 | 0.335 |
| 1.56 | 0.871 | 1.093 | 0.738 | 0.573 |
| 2.34 | 0.930 | 1.064 | 0.752 | 0.776 |
| 3.12 | 0.989 | 1.031 | 0.771 | 1.029 |
| 3.88 | 1.017 | 0.976 | 0.801 | 1.390 |
| 4.88 | 1.015 | 0.906 | 0.831 | 1.141 |
| 5.86 | 0.991 | 0.853 | 0.837 | 0.776 |
| 6.82 | 0.965 | 0.816 | 0.820 | 0.701 |

Hop 30 takes the ion from the site of atom 8 in cell [0 0 0] to that of atom 2. At the highest image its neighbours are Tl at 2.13, Na at 2.34, Na at 2.52, K at 2.56, Hg at 2.76, O at 3.05 Å.

| Path (Å) | x | y | z | Energy (eV) |
| --- | --- | --- | --- | --- |
| 0.00 | 0.077 | 0.132 | 0.544 | 0.888 |
| 0.90 | 0.096 | 0.145 | 0.553 | 0.937 |
| 1.80 | 0.120 | 0.166 | 0.585 | 1.132 |
| 2.67 | 0.134 | 0.182 | 0.625 | 1.300 |
| 3.53 | 0.132 | 0.182 | 0.687 | 1.606 |
| 4.40 | 0.136 | 0.208 | 0.718 | 2.528 |
| 5.29 | 0.130 | 0.248 | 0.747 | 2.161 |
| 6.18 | 0.111 | 0.281 | 0.766 | 1.421 |
| 7.07 | 0.119 | 0.279 | 0.774 | 1.298 |

Hop 32 takes the ion from the site of atom 17 in cell [0 −1 0] to that of atom 15. At the highest image its neighbours are Na at 2.19, Na at 2.32, Na at 2.35, K at 2.55, Tl at 2.93, Ag at 2.96 Å.

| Path (Å) | x | y | z | Energy (eV) |
| --- | --- | --- | --- | --- |
| 0.00 | 0.844 | -0.047 | 0.046 | 0.691 |
| 1.02 | 0.830 | -0.038 | 0.055 | 0.696 |
| 2.02 | 0.777 | 0.009 | 0.046 | 1.673 |
| 3.03 | 0.695 | 0.061 | 0.026 | 3.079 |
| 3.98 | 0.633 | 0.125 | 0.008 | 2.630 |
| 4.93 | 0.568 | 0.154 | 0.053 | 2.137 |
| 5.89 | 0.537 | 0.118 | 0.125 | 1.744 |
| 6.86 | 0.510 | 0.086 | 0.177 | 1.146 |
| 7.83 | 0.500 | 0.086 | 0.181 | 1.124 |

Hop 33 takes the ion from the site of atom 4 in cell [0 0 0] to that of atom 2. At the highest image its neighbours are Na at 2.16, Tl at 2.20, K at 2.56, K at 2.72, O at 3.03, Ag at 3.24 Å. The tries that converged had saddles at 1.826, 1.831 and 1.830 eV.

| Path (Å) | x | y | z | Energy (eV) |
| --- | --- | --- | --- | --- |
| 0.00 | 0.490 | 0.313 | 0.606 | 0.885 |
| 0.87 | 0.455 | 0.312 | 0.632 | 0.962 |
| 1.75 | 0.414 | 0.308 | 0.689 | 1.630 |
| 2.64 | 0.361 | 0.294 | 0.749 | 1.809 |
| 3.52 | 0.310 | 0.276 | 0.768 | 1.826 |
| 4.26 | 0.256 | 0.286 | 0.783 | 1.532 |
| 4.99 | 0.192 | 0.287 | 0.780 | 0.557 |
| 5.71 | 0.140 | 0.281 | 0.771 | 0.057 |
| 6.42 | 0.129 | 0.277 | 0.770 | 0.022 |

Hop 34 takes the ion from the site of atom 9 in cell [0 0 0] to that of atom 8. At the highest image its neighbours are Tl at 2.13, Na at 2.19, K at 2.57, Hg at 2.74, K at 2.83, O at 3.21 Å.

| Path (Å) | x | y | z | Energy (eV) |
| --- | --- | --- | --- | --- |
| 0.00 | 0.456 | 0.210 | 0.386 | 1.300 |
| 1.06 | 0.463 | 0.214 | 0.383 | 1.279 |
| 2.08 | 0.452 | 0.202 | 0.391 | 1.312 |
| 3.08 | 0.394 | 0.155 | 0.417 | 2.032 |
| 4.07 | 0.323 | 0.100 | 0.455 | 2.651 |
| 5.17 | 0.251 | 0.094 | 0.474 | 1.424 |
| 6.27 | 0.166 | 0.121 | 0.500 | 1.093 |
| 7.37 | 0.095 | 0.145 | 0.524 | 0.629 |
| 8.48 | 0.072 | 0.136 | 0.537 | 0.573 |

Hop 36 takes the ion from the site of atom 13 in cell [0 0 0] to that of atom 8. At the highest image its neighbours are Na at 2.21, Tl at 2.35, K at 2.49, Hg at 2.58, K at 2.69, Tl at 3.26 Å.

| Path (Å) | x | y | z | Energy (eV) |
| --- | --- | --- | --- | --- |
| 0.00 | 0.185 | 0.274 | 0.200 | 1.297 |
| 1.19 | 0.188 | 0.279 | 0.195 | 1.265 |
| 2.38 | 0.180 | 0.279 | 0.207 | 1.290 |
| 3.57 | 0.096 | 0.279 | 0.253 | 1.662 |
| 4.76 | 0.004 | 0.267 | 0.318 | 1.790 |
| 5.91 | -0.001 | 0.223 | 0.368 | 2.193 |
| 7.35 | 0.029 | 0.179 | 0.459 | 0.758 |
| 8.78 | 0.063 | 0.150 | 0.513 | 0.397 |
| 10.19 | 0.069 | 0.136 | 0.539 | 0.303 |

Hop 37 takes the ion from the site of atom 14 in cell [0 0 0] to that of atom 7. At the highest image its neighbours are Hg at 2.16, Ag at 2.18, Na at 2.18, K at 2.88, Na at 3.23, O at 3.40 Å. The tries that converged had saddles at 1.042, 1.034 and 1.047 eV.

| Path (Å) | x | y | z | Energy (eV) |
| --- | --- | --- | --- | --- |
| 0.00 | 0.302 | 0.614 | 0.680 | 0.552 |
| 1.30 | 0.284 | 0.590 | 0.708 | 0.752 |
| 2.59 | 0.240 | 0.520 | 0.779 | 0.952 |
| 3.89 | 0.237 | 0.474 | 0.883 | 1.034 |
| 5.61 | 0.183 | 0.479 | 0.937 | 0.672 |
| 7.35 | 0.163 | 0.482 | 0.960 | 0.493 |
| 9.11 | 0.152 | 0.496 | 0.955 | 0.491 |
| 10.84 | 0.068 | 0.515 | 0.969 | 0.509 |
| 12.56 | 0.041 | 0.521 | 0.977 | 0.326 |

Hop 38 takes the ion from the site of atom 15 in cell [0 1 0] to that of atom 1. At the highest image its neighbours are Tl at 2.44, Hg at 2.52, K at 2.56, K at 2.58, K at 2.61, K at 2.84 Å.

| Path (Å) | x | y | z | Energy (eV) |
| --- | --- | --- | --- | --- |
| 0.00 | 0.486 | 1.085 | 0.182 | 1.046 |
| 0.93 | 0.461 | 1.073 | 0.192 | 1.097 |
| 1.84 | 0.396 | 1.049 | 0.213 | 1.337 |
| 2.77 | 0.347 | 0.992 | 0.234 | 1.843 |
| 3.70 | 0.302 | 0.958 | 0.223 | 2.109 |
| 4.54 | 0.271 | 0.939 | 0.190 | 0.970 |
| 5.40 | 0.259 | 0.923 | 0.169 | 0.733 |
| 6.25 | 0.268 | 0.896 | 0.142 | 0.697 |
| 7.11 | 0.280 | 0.863 | 0.114 | 0.696 |

Hop 39 takes the ion from the site of atom 14 in cell [1 0 0] to that of atom 12. At the highest image its neighbours are Ag at 2.13, Hg at 2.16, Na at 2.17, Hg at 2.88, K at 3.33, Na at 3.37 Å. The tries that converged had saddles at 1.395 and 1.398 eV.

| Path (Å) | x | y | z | Energy (eV) |
| --- | --- | --- | --- | --- |
| 0.00 | 1.301 | 0.619 | 0.682 | 0.311 |
| 1.59 | 1.292 | 0.643 | 0.674 | 0.498 |
| 3.17 | 1.215 | 0.750 | 0.635 | 1.395 |
| 4.44 | 1.161 | 0.818 | 0.650 | 0.631 |
| 5.71 | 1.159 | 0.816 | 0.661 | 0.746 |
| 6.97 | 1.170 | 0.797 | 0.668 | 0.694 |
| 8.26 | 1.112 | 0.807 | 0.718 | 0.669 |
| 9.56 | 1.002 | 0.807 | 0.763 | 0.409 |
| 10.86 | 0.967 | 0.809 | 0.805 | 0.327 |

Hop 40 takes the ion from the site of atom 15 in cell [0 0 1] to that of atom 6. At the highest image its neighbours are Tl at 2.28, K at 2.57, Na at 2.65, K at 2.65, Na at 2.73, Tl at 2.97 Å. The tries that converged had saddles at 1.513, 1.513 and 1.511 eV.

| Path (Å) | x | y | z | Energy (eV) |
| --- | --- | --- | --- | --- |
| 0.00 | 0.493 | 0.085 | 1.174 | 0.069 |
| 0.84 | 0.497 | 0.094 | 1.157 | 0.151 |
| 1.68 | 0.510 | 0.120 | 1.098 | 0.858 |
| 2.53 | 0.527 | 0.148 | 1.032 | 1.259 |
| 3.37 | 0.544 | 0.135 | 0.973 | 1.511 |
| 4.27 | 0.524 | 0.100 | 0.926 | 1.303 |
| 5.16 | 0.500 | 0.067 | 0.893 | 0.978 |
| 6.06 | 0.493 | 0.042 | 0.881 | 0.719 |
| 6.97 | 0.492 | 0.040 | 0.874 | 0.692 |

Hop 41 takes the ion from the site of atom 17 in cell [0 −1 1] to that of atom 6. At the highest image its neighbours are Na at 2.16, Na at 2.23, Na at 2.24, K at 2.52, Tl at 2.97, O at 2.99 Å.

| Path (Å) | x | y | z | Energy (eV) |
| --- | --- | --- | --- | --- |
| 0.00 | 0.846 | -0.057 | 1.047 | 0.069 |
| 0.77 | 0.821 | -0.035 | 1.034 | 0.229 |
| 1.54 | 0.765 | 0.006 | 1.009 | 1.971 |
| 2.30 | 0.704 | 0.042 | 0.986 | 2.847 |
| 3.12 | 0.642 | 0.087 | 0.953 | 2.258 |
| 3.94 | 0.574 | 0.087 | 0.926 | 1.973 |
| 4.77 | 0.527 | 0.067 | 0.895 | 1.644 |
| 5.61 | 0.501 | 0.040 | 0.875 | 1.221 |
| 6.46 | 0.492 | 0.038 | 0.864 | 1.124 |

Hop 42 takes the ion from the site of atom 14 in cell [0 0 0] to that of atom 4. At the highest image its neighbours are Ag at 2.17, Na at 2.20, Hg at 2.29, Tl at 2.84, Ag at 3.10, Ag at 3.18 Å. The tries that converged had saddles at 1.293, 1.294 and 1.301 eV.

| Path (Å) | x | y | z | Energy (eV) |
| --- | --- | --- | --- | --- |
| 0.00 | 0.317 | 0.613 | 0.683 | 0.018 |
| 0.87 | 0.323 | 0.610 | 0.684 | 0.045 |
| 1.75 | 0.357 | 0.591 | 0.677 | 0.280 |
| 2.64 | 0.426 | 0.551 | 0.655 | 0.868 |
| 3.53 | 0.478 | 0.482 | 0.672 | 1.293 |
| 4.50 | 0.488 | 0.423 | 0.681 | 1.156 |
| 5.46 | 0.497 | 0.377 | 0.636 | 0.856 |
| 6.40 | 0.505 | 0.338 | 0.607 | 0.389 |
| 7.34 | 0.502 | 0.325 | 0.605 | 0.326 |

Hop 43 takes the ion from the site of atom 16 in cell [0 0 0] to that of atom 13. At the highest image its neighbours are Na at 2.09, Tl at 2.18, K at 2.38, Tl at 2.93, O at 2.95, Tl at 3.31 Å. The tries that converged had saddles at 1.881, 1.885 and 1.889 eV.

| Path (Å) | x | y | z | Energy (eV) |
| --- | --- | --- | --- | --- |
| 0.00 | 0.256 | 0.483 | 0.400 | 0.296 |
| 0.86 | 0.260 | 0.472 | 0.380 | 0.421 |
| 1.73 | 0.284 | 0.456 | 0.338 | 0.966 |
| 2.61 | 0.307 | 0.428 | 0.291 | 1.404 |
| 3.48 | 0.265 | 0.388 | 0.256 | 1.881 |
| 4.19 | 0.225 | 0.358 | 0.233 | 1.506 |
| 4.90 | 0.200 | 0.323 | 0.216 | 0.976 |
| 5.61 | 0.192 | 0.295 | 0.201 | 0.743 |
| 6.32 | 0.190 | 0.280 | 0.193 | 0.685 |

Hop 44 takes the ion from the site of atom 7 in cell [1 0 0] to that of atom 3. At the highest image its neighbours are Na at 2.14, Hg at 2.21, Tl at 2.32, Ag at 2.63, K at 2.86, Na at 2.86 Å. The tries that converged had saddles at 1.903, 1.907 and 1.900 eV.

| Path (Å) | x | y | z | Energy (eV) |
| --- | --- | --- | --- | --- |
| 0.00 | 1.058 | 0.522 | 0.976 | 0.280 |
| 1.07 | 1.046 | 0.524 | 0.979 | 0.428 |
| 2.13 | 1.028 | 0.524 | 0.980 | 0.698 |
| 3.19 | 0.993 | 0.528 | 0.993 | 1.301 |
| 4.27 | 0.928 | 0.548 | 1.036 | 1.900 |
| 5.35 | 0.844 | 0.555 | 1.052 | 1.764 |
| 6.46 | 0.755 | 0.616 | 1.040 | 1.577 |
| 7.57 | 0.681 | 0.686 | 1.002 | 0.831 |
| 8.68 | 0.647 | 0.718 | 0.980 | 0.558 |

Hop 46 takes the ion from the site of atom 17 in cell [−1 0 0] to that of atom 1. At the highest image its neighbours are Hg at 2.08, Na at 2.41, Na at 2.47, Tl at 2.94, Na at 2.96, O at 2.99 Å. The tries that converged had saddles at 1.868, 1.868 and 1.867 eV.

| Path (Å) | x | y | z | Energy (eV) |
| --- | --- | --- | --- | --- |
| 0.00 | -0.136 | 0.934 | 0.053 | 1.050 |
| 1.06 | -0.122 | 0.931 | 0.039 | 1.071 |
| 2.12 | -0.058 | 0.910 | -0.006 | 1.526 |
| 3.17 | 0.026 | 0.889 | -0.044 | 1.818 |
| 4.22 | 0.096 | 0.882 | -0.038 | 1.867 |
| 5.55 | 0.201 | 0.796 | -0.024 | 1.398 |
| 6.88 | 0.246 | 0.769 | -0.005 | 1.379 |
| 8.18 | 0.290 | 0.771 | 0.060 | 1.223 |
| 9.47 | 0.284 | 0.826 | 0.094 | 1.123 |

Hop 47 takes the ion from the site of atom 6 in cell [0 0 0] to that of atom 2. At the highest image its neighbours are Tl at 2.25, Na at 2.33, K at 2.54, K at 2.54, O at 3.14, Hg at 3.32 Å. The tries that converged had saddles at 1.829 and 1.829 eV.

| Path (Å) | x | y | z | Energy (eV) |
| --- | --- | --- | --- | --- |
| 0.00 | 0.481 | 0.044 | 0.863 | 0.887 |
| 1.05 | 0.466 | 0.062 | 0.852 | 0.973 |
| 2.10 | 0.417 | 0.124 | 0.828 | 1.593 |
| 3.16 | 0.367 | 0.204 | 0.795 | 1.789 |
| 4.21 | 0.339 | 0.231 | 0.785 | 1.750 |
| 5.25 | 0.296 | 0.251 | 0.787 | 1.829 |
| 6.14 | 0.223 | 0.276 | 0.789 | 1.173 |
| 7.04 | 0.149 | 0.277 | 0.776 | 0.195 |
| 7.96 | 0.128 | 0.272 | 0.775 | 0.068 |

Hop 48 takes the ion from the site of atom 16 in cell [0 0 0] to that of atom 8. At the highest image its neighbours are Tl at 2.07, Na at 2.11, Tl at 2.34, K at 2.48, O at 3.03, Hg at 3.13 Å.

| Path (Å) | x | y | z | Energy (eV) |
| --- | --- | --- | --- | --- |
| 0.00 | 0.252 | 0.477 | 0.407 | 1.298 |
| 1.02 | 0.245 | 0.468 | 0.418 | 1.316 |
| 2.05 | 0.226 | 0.432 | 0.449 | 1.571 |
| 3.09 | 0.202 | 0.370 | 0.498 | 1.878 |
| 4.17 | 0.205 | 0.297 | 0.532 | 2.244 |
| 5.26 | 0.188 | 0.235 | 0.548 | 2.525 |
| 6.57 | 0.137 | 0.154 | 0.572 | 1.165 |
| 7.88 | 0.105 | 0.132 | 0.555 | 0.857 |
| 9.19 | 0.078 | 0.123 | 0.542 | 0.687 |

A hop's forward barrier is its saddle less its start, and its backward one the saddle less its end. The last column is the furthest that any other atom ends from where it began, which is large when the hop rearranges its surroundings.

| Hop | Length (Å) | Start (eV) | Saddle (eV) | End (eV) | Forward (eV) | Back (eV) | Steps | Others move (Å) |
| --- | --- | --- | --- | --- | --- | --- | --- | --- |
| 1 | 2.96 | 1.297 | 1.744 | 0.700 | 0.447 | 1.044 | 92 | 0.87 |
| 2 | 2.98 | 0.576 | 0.878 | 0.686 | 0.302 | 0.192 | 63 | 0.43 |
| 3 | 3.11 | 0.557 | 1.414 | 0.308 | 0.857 | 1.105 | 221 | 0.89 |
| 4 | 3.16 | 0.295 | 0.799 | 0.687 | 0.504 | 0.112 | 68 | 0.47 |
| 5 | 3.16 | 0.444 | 1.308 | 0.559 | 0.864 | 0.749 | 372 | 0.93 |
| 6 | 3.16 | 0.018 | 0.695 | 0.573 | 0.677 | 0.122 | 74 | 0.54 |
| 7 | 3.18 | 0.066 | 0.992 | 0.704 | 0.925 | 0.288 | 93 | 0.94 |
| 8 | 3.27 | 0.507 | 1.222 | 0.687 | 0.715 | 0.535 | 143 | 0.51 |
| 9 | 3.28 | 0.573 | 1.487 | 0.688 | 0.914 | 0.799 | 86 | 0.44 |
| 10 | 3.29 | did not converge |  |  |  |  |  |  |
| 11 | 3.29 | 0.574 | 0.868 | 0.293 | 0.294 | 0.574 | 106 | 0.60 |
| 12 | 3.30 | 0.559 | 0.924 | 0.302 | 0.365 | 0.622 | 61 | 0.74 |
| 13 | 3.31 | 0.017 | 1.043 | 0.688 | 1.026 | 0.356 | 92 | 0.57 |
| 14 | 3.34 | 0.280 | 1.559 | 0.312 | 1.279 | 1.246 | 163 | 1.07 |
| 15 | 3.35 | 0.887 | 1.555 | 0.445 | 0.669 | 1.110 | 83 | 0.73 |
| 16 | 3.35 | 0.022 | 1.018 | 0.704 | 0.996 | 0.313 | 59 | 0.47 |
| 17 | 3.37 | 0.887 | 1.673 | 0.703 | 0.786 | 0.969 | 88 | 0.74 |
| 18 | 3.41 | 1.047 | 1.614 | 0.070 | 0.567 | 1.545 | 104 | 0.95 |
| 19 | 3.41 | 0.283 | 0.860 | 0.067 | 0.577 | 0.793 | 114 | 1.69 |
| 20 | 3.43 | did not converge |  |  |  |  |  |  |
| 21 | 3.43 | did not converge |  |  |  |  |  |  |
| 22 | 3.44 | 0.444 | 0.900 | 0.297 | 0.455 | 0.603 | 65 | 0.75 |
| 23 | 3.46 | 1.046 | 1.879 | 0.285 | 0.834 | 1.595 | 397 | 1.24 |
| 24 | 3.46 | 0.576 | 1.697 | 0.507 | 1.122 | 1.190 | 95 | 0.57 |
| 25 | 3.50 | 0.280 | 2.248 | 1.125 | 1.967 | 1.122 | 110 | 1.24 |
| 26 | 3.51 | 0.016 | 1.014 | 0.067 | 0.998 | 0.947 | 93 | 0.82 |
| 27 | 3.51 | 0.199 | 1.031 | 0.688 | 0.832 | 0.343 | 110 | 0.49 |
| 28 | 3.52 | 1.124 | 2.841 | 0.705 | 1.717 | 2.137 | 262 | 0.38 |
| 29 | 3.52 | 0.315 | 1.390 | 0.701 | 1.074 | 0.688 | 126 | 0.33 |
| 30 | 3.58 | 0.888 | 2.528 | 1.298 | 1.639 | 1.230 | 123 | 0.74 |
| 31 | 3.71 | did not converge |  |  |  |  |  |  |
| 32 | 3.72 | 0.691 | 3.079 | 1.124 | 2.388 | 1.956 | 119 | 0.33 |
| 33 | 3.75 | 0.885 | 1.826 | 0.022 | 0.941 | 1.804 | 111 | 0.82 |
| 34 | 3.76 | 1.300 | 2.651 | 0.573 | 1.351 | 2.078 | 205 | 0.61 |
| 35 | 3.77 | did not converge |  |  |  |  |  |  |
| 36 | 3.80 | 1.297 | 2.193 | 0.303 | 0.896 | 1.891 | 284 | 0.71 |
| 37 | 3.82 | 0.552 | 1.034 | 0.326 | 0.482 | 0.708 | 283 | 1.46 |
| 38 | 3.83 | 1.046 | 2.109 | 0.696 | 1.063 | 1.413 | 131 | 0.42 |
| 39 | 3.84 | 0.311 | 1.395 | 0.327 | 1.084 | 1.068 | 358 | 1.40 |
| 40 | 3.86 | 0.069 | 1.511 | 0.692 | 1.442 | 0.819 | 178 | 0.91 |
| 41 | 3.86 | 0.069 | 2.847 | 1.124 | 2.778 | 1.723 | 85 | 0.91 |
| 42 | 3.88 | 0.018 | 1.293 | 0.326 | 1.275 | 0.967 | 107 | 1.50 |
| 43 | 3.90 | 0.296 | 1.881 | 0.685 | 1.585 | 1.196 | 84 | 0.46 |
| 44 | 3.91 | 0.280 | 1.900 | 0.558 | 1.620 | 1.341 | 180 | 1.86 |
| 45 | 3.92 | did not converge |  |  |  |  |  |  |
| 46 | 3.93 | 1.050 | 1.867 | 1.123 | 0.817 | 0.744 | 145 | 0.65 |
| 47 | 3.95 | 0.887 | 1.829 | 0.068 | 0.942 | 1.760 | 149 | 0.93 |
| 48 | 3.97 | 1.298 | 2.525 | 0.687 | 1.227 | 1.839 | 211 | 0.72 |

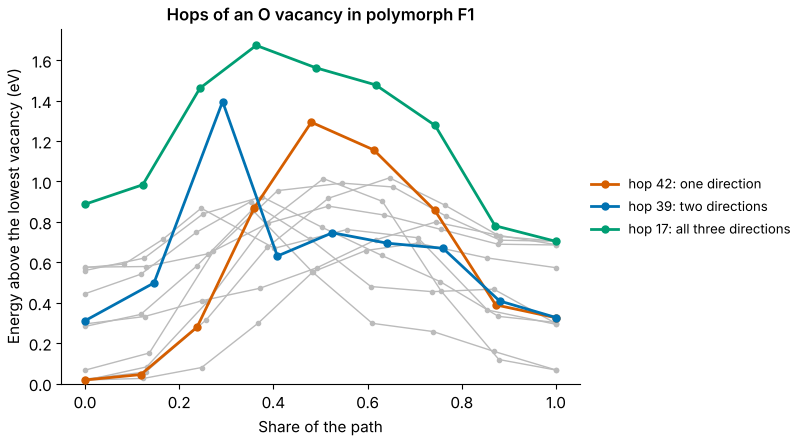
The energy along the ten lowest hops of an O vacancy in polymorph F1, and 3 more that open a way across, with a point for each image of the band. The coloured ones are those that first open a way across the crystal.

The ends also give a vacancy's energy on each kind of site. Where the lowest and highest differ, the vacancy can relax in more than one way.

| Atoms | Lowest end (eV) | Highest end (eV) |
| --- | --- | --- |
| 4 | 0.016 | 0.022 |
| 6 | 0.066 | 0.070 |
| 10 | 0.199 | 0.199 |
| 3 | 0.280 | 0.285 |
| 13 | 0.293 | 0.303 |
| 12 | 0.308 | 0.315 |
| 14 | 0.326 | 0.327 |
| 5 | 0.444 | 0.445 |
| 11 | 0.507 | 0.507 |
| 7 | 0.552 | 0.559 |
| 9 | 0.573 | 0.576 |
| 16 | 0.685 | 0.688 |
| 15 | 0.686 | 0.696 |
| 18 | 0.700 | 0.705 |
| 2 | 0.885 | 0.888 |
| 1 | 1.046 | 1.050 |
| 17 | 1.123 | 1.125 |
| 8 | 1.297 | 1.300 |

An easy hop may only rattle a vacancy between two sites. So the hops and their copies under the symmetry were added in order of their saddles, until they joined a site to its own image in another cell. That saddle, measured from the lowest vacancy, is the barrier to crossing the crystal.

| Crosses | Barrier (eV) | Set by hop |
| --- | --- | --- |
| along [0 0 1] | 1.293 | 42 |
| within the (1 1 0) planes | 1.395 | 39 |
| in all three directions | 1.673 | 17 |

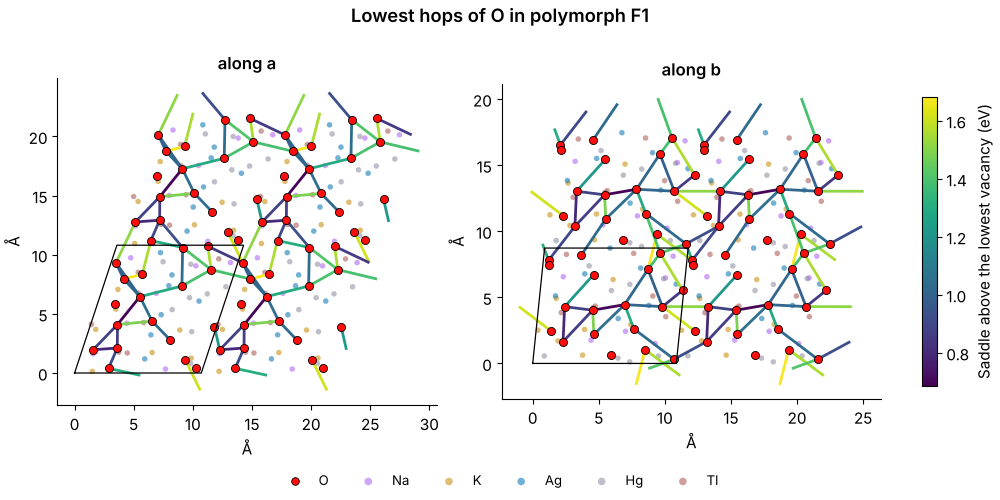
The O sites of polymorph F1 (outlined) and the hops between them whose saddles lie at most 1.67 eV above the lowest vacancy, drawn as straight lines and coloured by that height. They cross the crystal in all three directions. The black outline is the smallest cell (a, b, c = 8.85, 10.81, 11.50 Å; α, β, γ = 71°, 82°, 83°), whose axes needn't be the conventional cell's. Hops that overlap in projection may lie at different depths.

A vacancy's strain and charge reach its images, so the limiting hops were found again in 2×2×2 cells (432 sites, 17.5 Å wide). The largest of the changes in a hop's forward barrier, its backward barrier and its saddle's height above the band's lowest point is taken as the error, or 0.01 eV if it's less.

| Hop | The band's energies in the larger box (eV) | Forward and back there (eV) | In the first box (eV) |
| --- | --- | --- | --- |
| 17 | 0.000, 0.075, 0.515, 0.669, 0.629, 0.614, 0.242, -0.132, -0.210 | 0.669, 0.880 | 0.786, 0.969 |
| 39 | 0.000, 0.102, 0.754, 1.265, 0.661, 0.689, 0.546, 0.446, 0.522 | 1.265, 0.743 | 1.084, 1.068 |
| 42 | 0.000, 0.035, 0.421, 0.935, 1.349, 1.180, 0.820, 0.587, 0.502 | 1.349, 0.847 | 1.275, 0.967 |

In hops 42 and 39 the difference between the ends, or the band's dip below its start, changes by over 0.1 eV, so the vacancy relaxed differently in the larger box.

An O vacancy crosses the crystal along [0 0 1] over 1.29 ± 0.12 eV, within the (1 1 0) planes over 1.39 ± 0.32 eV and in all three directions over 1.67 ± 0.12 eV. The error is the change in the limiting hop's own barrier in a larger box,
  though a way in more directions may need an earlier row's hop too, and share its error. It leaves out any change in that hop's height above the lowest vacancy, and the potential's own error. Of the 48 bands, 6 did not converge and are left out, so an easier way may exist.

With no vacancies put in, no diffusion of O through the framework was resolved in 40 ps at up to 775 K.

### Hops of a K vacancy

Taking out one K ion leaves a cell of charge -1, by the nominal charges, and that was given to the potential. The box was 2×2×1 cells, with 216 sites and a width of 10.8 Å. All energies are differences at one charge. In P1 the cell's 7 K sites are of 7 kinds, with 24 distinct hops of up to 6.5 Å. The shortest, and any others needed to join the sites, were calculated, 21 in all. A longer hop, or a way through another element's sites, can be easier, so the barriers below are upper bounds in that respect.

For each hop both ends were relaxed, and a band of seven images between them was relaxed with its highest image climbing to the saddle, until no nudged force was over 0.03 eV/Å. Each band follows, with the moving ion's fractional coordinates. Energies are measured from the lowest point of all the bands, which is the vacancy's lowest form and can lie between two sites. A band can settle on a ridge or fail to converge, so those that failed, and those within 0.25 eV of the highest crossing, were tried twice more from other starts. The lowest is kept.

In hops 1 and 2 the ends merged: once they were relaxed, no atom differed by 0.5 Å between them. There is then no real hop, since the two sites share one split vacancy, and such a pair counts as joined.

Hop 3 takes the ion from the site of atom 31 in cell [0 −1 0] to that of atom 29. At the highest image its neighbours are O at 2.40, O at 2.52, O at 2.55, Na at 3.16, Tl at 3.20, O at 3.32 Å. The tries that converged had saddles at 0.930, 0.932 and 0.939 eV.

| Path (Å) | x | y | z | Energy (eV) |
| --- | --- | --- | --- | --- |
| 0.00 | 0.536 | -0.080 | 0.081 | 0.795 |
| 0.88 | 0.514 | -0.058 | 0.062 | 0.802 |
| 1.75 | 0.446 | -0.009 | 0.041 | 0.930 |
| 2.46 | 0.387 | 0.035 | 0.028 | 0.789 |
| 3.17 | 0.340 | 0.075 | 0.019 | 0.560 |
| 3.87 | 0.316 | 0.098 | 0.015 | 0.426 |
| 4.55 | 0.306 | 0.107 | 0.013 | 0.235 |
| 5.24 | 0.299 | 0.116 | 0.012 | 0.062 |
| 5.92 | 0.294 | 0.126 | 0.013 | 0.002 |

Hop 4 takes the ion from the site of atom 32 in cell [1 0 0] to that of atom 30. At the highest image its neighbours are O at 2.53, O at 2.62, O at 3.16, Na at 3.20, Tl at 3.23, Hg at 3.40 Å. The tries that converged had saddles at 0.592, 0.594 and 0.593 eV.

| Path (Å) | x | y | z | Energy (eV) |
| --- | --- | --- | --- | --- |
| 0.00 | 1.010 | 0.075 | 0.359 | 0.563 |
| 0.42 | 0.978 | 0.090 | 0.369 | 0.571 |
| 0.84 | 0.941 | 0.105 | 0.383 | 0.592 |
| 1.24 | 0.905 | 0.117 | 0.398 | 0.569 |
| 1.64 | 0.868 | 0.130 | 0.413 | 0.481 |
| 2.06 | 0.830 | 0.141 | 0.429 | 0.356 |
| 2.49 | 0.796 | 0.149 | 0.446 | 0.248 |
| 2.92 | 0.771 | 0.154 | 0.464 | 0.189 |
| 3.36 | 0.753 | 0.156 | 0.482 | 0.162 |

Hop 5 takes the ion from the site of atom 30 in cell [0 0 0] to that of atom 28. At the highest image its neighbours are O at 2.58, O at 2.67, O at 2.76, Hg at 3.18, Tl at 3.20, O at 3.26 Å. The tries that converged had saddles at 0.897, 0.897 and 0.898 eV.

| Path (Å) | x | y | z | Energy (eV) |
| --- | --- | --- | --- | --- |
| 0.00 | 0.706 | 0.156 | 0.512 | 0.861 |
| 0.55 | 0.671 | 0.140 | 0.539 | 0.878 |
| 1.10 | 0.627 | 0.125 | 0.569 | 0.897 |
| 1.61 | 0.584 | 0.115 | 0.592 | 0.882 |
| 2.12 | 0.533 | 0.109 | 0.607 | 0.863 |
| 2.62 | 0.482 | 0.108 | 0.617 | 0.805 |
| 3.12 | 0.432 | 0.112 | 0.624 | 0.695 |
| 3.60 | 0.387 | 0.119 | 0.632 | 0.590 |
| 4.09 | 0.358 | 0.123 | 0.644 | 0.565 |

Hop 6 takes the ion from the site of atom 32 in cell [0 0 0] to that of atom 29. At the highest image its neighbours are O at 2.56, O at 2.86, O at 2.97, Na at 3.14, Tl at 3.49, O at 3.52 Å. The tries that converged had saddles at 0.795, 0.790 and 0.790 eV.

| Path (Å) | x | y | z | Energy (eV) |
| --- | --- | --- | --- | --- |
| 0.00 | 0.090 | 0.061 | 0.318 | 0.790 |
| 0.53 | 0.118 | 0.064 | 0.281 | 0.787 |
| 1.07 | 0.139 | 0.071 | 0.238 | 0.753 |
| 1.62 | 0.158 | 0.083 | 0.196 | 0.694 |
| 2.17 | 0.180 | 0.097 | 0.155 | 0.612 |
| 2.72 | 0.204 | 0.114 | 0.112 | 0.489 |
| 3.27 | 0.232 | 0.128 | 0.073 | 0.335 |
| 3.80 | 0.262 | 0.134 | 0.040 | 0.203 |
| 4.32 | 0.280 | 0.133 | 0.025 | 0.159 |

Hop 7 takes the ion from the site of atom 32 in cell [0 1 0] to that of atom 26. At the highest image its neighbours are O at 2.61, Ag at 3.29, Hg at 3.30, Tl at 3.38, Hg at 3.41, Hg at 3.44 Å. The tries that converged had saddles at 0.522, 0.521 and 0.519 eV.

| Path (Å) | x | y | z | Energy (eV) |
| --- | --- | --- | --- | --- |
| 0.00 | 0.087 | 1.038 | 0.340 | 0.006 |
| 0.54 | 0.116 | 1.025 | 0.325 | 0.042 |
| 1.09 | 0.153 | 1.007 | 0.304 | 0.115 |
| 1.64 | 0.177 | 0.970 | 0.302 | 0.253 |
| 2.21 | 0.187 | 0.922 | 0.315 | 0.438 |
| 2.80 | 0.199 | 0.870 | 0.327 | 0.519 |
| 3.37 | 0.215 | 0.819 | 0.336 | 0.447 |
| 3.96 | 0.235 | 0.769 | 0.343 | 0.245 |
| 4.55 | 0.260 | 0.734 | 0.344 | 0.159 |

Hop 8 takes the ion from the site of atom 29 in cell [0 0 1] to that of atom 28. At the highest image its neighbours are O at 2.46, O at 2.48, Na at 3.11, Hg at 3.18, O at 3.28, Tl at 3.29 Å. The tries that converged had saddles at 1.469, 1.469 and 1.470 eV.

| Path (Å) | x | y | z | Energy (eV) |
| --- | --- | --- | --- | --- |
| 0.00 | 0.284 | 0.139 | 1.008 | 0.864 |
| 0.89 | 0.281 | 0.139 | 0.997 | 0.877 |
| 1.78 | 0.280 | 0.133 | 0.969 | 0.999 |
| 2.67 | 0.268 | 0.120 | 0.915 | 1.298 |
| 3.55 | 0.255 | 0.101 | 0.854 | 1.469 |
| 4.44 | 0.262 | 0.106 | 0.783 | 1.315 |
| 5.34 | 0.287 | 0.123 | 0.714 | 0.961 |
| 6.23 | 0.314 | 0.129 | 0.668 | 0.787 |
| 7.14 | 0.328 | 0.133 | 0.655 | 0.787 |

Hop 9 takes the ion from the site of atom 29 in cell [0 1 0] to that of atom 26. At the highest image its neighbours are O at 2.56, O at 2.58, K at 3.05, K at 3.08, Hg at 3.19, Tl at 3.24 Å. The tries that converged had saddles at 1.641, 1.641 and 1.639 eV.

| Path (Å) | x | y | z | Energy (eV) |
| --- | --- | --- | --- | --- |
| 0.00 | 0.295 | 1.129 | 0.013 | 0.006 |
| 1.00 | 0.282 | 1.103 | 0.048 | 0.208 |
| 2.00 | 0.256 | 1.058 | 0.121 | 0.903 |
| 2.99 | 0.251 | 0.996 | 0.195 | 1.422 |
| 3.97 | 0.266 | 0.917 | 0.251 | 1.639 |
| 4.70 | 0.286 | 0.859 | 0.276 | 1.509 |
| 5.42 | 0.304 | 0.799 | 0.296 | 1.194 |
| 6.15 | 0.313 | 0.741 | 0.314 | 0.845 |
| 6.87 | 0.314 | 0.719 | 0.327 | 0.795 |

Hop 10 takes the ion from the site of atom 32 in cell [0 0 0] to that of atom 28. At the highest image its neighbours are O at 2.40, O at 2.59, Na at 2.72, Tl at 2.92, Hg at 3.06, Ag at 3.17 Å.

| Path (Å) | x | y | z | Energy (eV) |
| --- | --- | --- | --- | --- |
| 0.00 | 0.069 | 0.056 | 0.337 | 0.862 |
| 0.89 | 0.109 | 0.046 | 0.355 | 1.004 |
| 1.76 | 0.165 | 0.044 | 0.382 | 1.444 |
| 2.63 | 0.209 | 0.048 | 0.425 | 2.039 |
| 3.49 | 0.247 | 0.046 | 0.485 | 2.441 |
| 4.48 | 0.290 | 0.058 | 0.550 | 1.896 |
| 5.48 | 0.325 | 0.091 | 0.596 | 0.902 |
| 6.48 | 0.342 | 0.119 | 0.636 | 0.263 |
| 7.48 | 0.345 | 0.128 | 0.653 | 0.158 |

Hop 11 takes the ion from the site of atom 31 in cell [0 0 0] to that of atom 27. At the highest image its neighbours are O at 2.44, O at 2.51, K at 2.98, Ag at 3.14, Tl at 3.34, Tl at 3.40 Å. The tries that converged had saddles at 1.674, 1.675 and 1.675 eV.

| Path (Å) | x | y | z | Energy (eV) |
| --- | --- | --- | --- | --- |
| 0.00 | 0.546 | 0.850 | 0.156 | 0.004 |
| 1.89 | 0.563 | 0.861 | 0.141 | 0.284 |
| 3.77 | 0.552 | 0.795 | 0.161 | 0.950 |
| 5.66 | 0.473 | 0.665 | 0.151 | 1.674 |
| 7.06 | 0.389 | 0.623 | 0.129 | 1.451 |
| 8.46 | 0.281 | 0.591 | 0.137 | 1.017 |
| 9.87 | 0.214 | 0.573 | 0.152 | 0.555 |
| 11.29 | 0.210 | 0.580 | 0.166 | 0.217 |
| 12.71 | 0.209 | 0.586 | 0.179 | 0.003 |

Hop 12 takes the ion from the site of atom 32 in cell [0 1 0] to that of atom 31. At the highest image its neighbours are O at 2.44, O at 2.64, O at 2.69, K at 3.01, Hg at 3.16, K at 3.42 Å. The tries that converged had saddles at 1.650, 1.668 and 1.652 eV.

| Path (Å) | x | y | z | Energy (eV) |
| --- | --- | --- | --- | --- |
| 0.00 | 0.086 | 1.036 | 0.339 | 0.004 |
| 1.05 | 0.122 | 1.032 | 0.315 | 0.147 |
| 2.11 | 0.154 | 1.031 | 0.286 | 0.508 |
| 3.16 | 0.183 | 1.034 | 0.256 | 0.886 |
| 4.24 | 0.220 | 1.034 | 0.213 | 1.376 |
| 5.33 | 0.265 | 1.040 | 0.156 | 1.650 |
| 7.07 | 0.386 | 1.006 | 0.078 | 1.513 |
| 8.83 | 0.505 | 0.925 | 0.095 | 0.737 |
| 10.59 | 0.562 | 0.877 | 0.122 | 0.159 |

Hop 13 takes the ion from the site of atom 29 in cell [0 0 0] to that of atom 27. At the highest image its neighbours are O at 2.63, O at 2.64, O at 3.00, Hg at 3.00, Ag at 3.09, Na at 3.17 Å. The tries that converged had saddles at 1.045, 1.044 and 1.061 eV.

| Path (Å) | x | y | z | Energy (eV) |
| --- | --- | --- | --- | --- |
| 0.00 | 0.288 | 0.137 | 0.013 | 0.003 |
| 1.61 | 0.272 | 0.202 | -0.011 | 0.352 |
| 3.22 | 0.260 | 0.308 | -0.041 | 0.905 |
| 4.84 | 0.288 | 0.396 | -0.060 | 1.044 |
| 6.98 | 0.321 | 0.493 | -0.044 | 0.732 |
| 9.13 | 0.291 | 0.532 | 0.012 | 0.765 |
| 11.27 | 0.210 | 0.551 | 0.139 | 0.254 |
| 13.44 | 0.196 | 0.561 | 0.161 | 0.592 |
| 15.60 | 0.193 | 0.557 | 0.162 | 0.792 |

Hop 14 takes the ion from the site of atom 32 in cell [0 0 0] to that of atom 27. At the highest image its neighbours are O at 2.52, O at 2.54, Na at 2.65, O at 2.76, O at 2.84, Tl at 3.02 Å. The tries that converged had saddles at 1.905, 1.892 and 1.884 eV.

| Path (Å) | x | y | z | Energy (eV) |
| --- | --- | --- | --- | --- |
| 0.00 | 0.065 | 0.051 | 0.344 | 0.004 |
| 1.42 | 0.081 | 0.074 | 0.337 | 0.252 |
| 2.84 | 0.119 | 0.119 | 0.333 | 1.062 |
| 4.26 | 0.148 | 0.211 | 0.337 | 1.669 |
| 5.68 | 0.145 | 0.307 | 0.337 | 1.843 |
| 7.11 | 0.144 | 0.362 | 0.319 | 1.884 |
| 8.68 | 0.168 | 0.481 | 0.237 | 1.533 |
| 10.26 | 0.182 | 0.536 | 0.188 | 0.479 |
| 11.85 | 0.196 | 0.555 | 0.157 | 0.163 |

Hop 15 takes the ion from the site of atom 31 in cell [0 −1 1] to that of atom 28. At the highest image its neighbours are O at 2.39, O at 2.61, Na at 2.76, O at 3.11, K at 3.26, Tl at 3.29 Å.

| Path (Å) | x | y | z | Energy (eV) |
| --- | --- | --- | --- | --- |
| 0.00 | 0.559 | -0.119 | 1.113 | 0.863 |
| 2.28 | 0.543 | -0.081 | 1.070 | 1.239 |
| 4.55 | 0.507 | -0.034 | 1.003 | 2.226 |
| 6.81 | 0.473 | -0.010 | 0.908 | 2.658 |
| 8.27 | 0.391 | -0.011 | 0.819 | 2.261 |
| 9.73 | 0.335 | -0.004 | 0.780 | 1.703 |
| 11.18 | 0.330 | 0.077 | 0.715 | 0.976 |
| 12.63 | 0.334 | 0.115 | 0.673 | 0.294 |
| 14.08 | 0.333 | 0.122 | 0.651 | 0.005 |

Hop 16 takes the ion from the site of atom 30 in cell [−1 0 0] to that of atom 28. At the highest image its neighbours are O at 2.51, O at 2.51, Na at 2.69, O at 2.96, Tl at 2.98, Hg at 3.15 Å.

| Path (Å) | x | y | z | Energy (eV) |
| --- | --- | --- | --- | --- |
| 0.00 | -0.271 | 0.159 | 0.500 | 0.861 |
| 1.94 | -0.239 | 0.179 | 0.504 | 1.419 |
| 3.89 | -0.151 | 0.214 | 0.524 | 2.244 |
| 5.86 | 0.019 | 0.231 | 0.576 | 3.407 |
| 7.17 | 0.130 | 0.201 | 0.628 | 3.001 |
| 8.48 | 0.245 | 0.172 | 0.645 | 2.162 |
| 9.78 | 0.306 | 0.142 | 0.657 | 1.466 |
| 11.05 | 0.323 | 0.134 | 0.659 | 0.776 |
| 12.31 | 0.334 | 0.125 | 0.659 | 0.564 |

Hop 17 takes the ion from the site of atom 29 in cell [0 1 0] to that of atom 27. At the highest image its neighbours are O at 2.54, O at 2.73, O at 2.74, Tl at 3.05, O at 3.13, K at 3.21 Å.

| Path (Å) | x | y | z | Energy (eV) |
| --- | --- | --- | --- | --- |
| 0.00 | 0.297 | 1.131 | 0.013 | 0.003 |
| 1.65 | 0.304 | 1.130 | -0.005 | 0.242 |
| 3.30 | 0.309 | 1.096 | -0.032 | 0.933 |
| 4.95 | 0.304 | 1.009 | -0.072 | 1.868 |
| 6.60 | 0.342 | 0.878 | -0.064 | 2.206 |
| 8.24 | 0.332 | 0.799 | -0.061 | 2.322 |
| 10.78 | 0.287 | 0.673 | 0.000 | 1.944 |
| 13.31 | 0.212 | 0.577 | 0.127 | 0.952 |
| 15.86 | 0.195 | 0.555 | 0.161 | 0.789 |

Hop 18 takes the ion from the site of atom 31 in cell [−1 0 0] to that of atom 27. At the highest image its neighbours are O at 2.53, O at 2.56, O at 2.57, Na at 2.92, K at 3.14, Ag at 3.17 Å. The tries that converged had saddles at 1.652 and 1.519 eV.

| Path (Å) | x | y | z | Energy (eV) |
| --- | --- | --- | --- | --- |
| 0.00 | -0.436 | 0.881 | 0.119 | 0.003 |
| 1.74 | -0.426 | 0.873 | 0.127 | 0.189 |
| 3.48 | -0.414 | 0.851 | 0.144 | 0.542 |
| 5.22 | -0.324 | 0.768 | 0.177 | 1.091 |
| 6.96 | -0.240 | 0.705 | 0.179 | 1.519 |
| 9.17 | -0.135 | 0.677 | 0.122 | 1.313 |
| 11.39 | 0.082 | 0.601 | 0.151 | 1.209 |
| 13.60 | 0.176 | 0.561 | 0.173 | 0.161 |
| 15.82 | 0.194 | 0.557 | 0.163 | 0.004 |

Hop 19 takes the ion from the site of atom 32 in cell [1 1 0] to that of atom 31. At the highest image its neighbours are O at 2.52, O at 2.57, Na at 2.74, O at 2.79, O at 2.82, Hg at 3.07 Å. The tries that converged had saddles at 1.672, 1.655 and 1.653 eV.

| Path (Å) | x | y | z | Energy (eV) |
| --- | --- | --- | --- | --- |
| 0.00 | 1.067 | 1.050 | 0.346 | 0.003 |
| 1.11 | 1.047 | 1.050 | 0.314 | 0.274 |
| 2.22 | 1.024 | 1.037 | 0.279 | 0.760 |
| 3.34 | 0.998 | 1.015 | 0.250 | 1.382 |
| 4.46 | 0.948 | 0.980 | 0.221 | 1.585 |
| 5.57 | 0.884 | 0.967 | 0.195 | 1.653 |
| 7.77 | 0.756 | 0.944 | 0.154 | 1.532 |
| 9.97 | 0.673 | 0.869 | 0.158 | 0.960 |
| 12.15 | 0.568 | 0.885 | 0.113 | 0.158 |

Hop 20 takes the ion from the site of atom 28 in cell [0 0 0] to that of atom 27. At the highest image its neighbours are O at 2.46, Na at 2.53, O at 2.55, O at 2.56, O at 2.82, Ag at 3.01 Å.

| Path (Å) | x | y | z | Energy (eV) |
| --- | --- | --- | --- | --- |
| 0.00 | 0.338 | 0.132 | 0.650 | 0.001 |
| 1.91 | 0.308 | 0.160 | 0.627 | 0.564 |
| 3.82 | 0.252 | 0.205 | 0.572 | 1.970 |
| 5.73 | 0.180 | 0.263 | 0.448 | 2.678 |
| 7.63 | 0.152 | 0.322 | 0.389 | 3.002 |
| 10.17 | 0.158 | 0.315 | 0.370 | 1.541 |
| 12.70 | 0.157 | 0.322 | 0.361 | 1.148 |
| 15.23 | 0.175 | 0.508 | 0.207 | 1.003 |
| 17.76 | 0.193 | 0.554 | 0.164 | 0.862 |

Hop 21 takes the ion from the site of atom 28 in cell [0 0 0] to that of atom 26. At the highest image its neighbours are O at 2.48, Na at 2.54, O at 2.57, O at 2.63, O at 2.75, Ag at 3.03 Å.

| Path (Å) | x | y | z | Energy (eV) |
| --- | --- | --- | --- | --- |
| 0.00 | 0.337 | 0.131 | 0.650 | 0.004 |
| 2.15 | 0.328 | 0.173 | 0.639 | 0.737 |
| 4.30 | 0.313 | 0.236 | 0.632 | 1.792 |
| 6.46 | 0.296 | 0.385 | 0.637 | 1.883 |
| 8.63 | 0.283 | 0.432 | 0.628 | 1.793 |
| 10.81 | 0.250 | 0.483 | 0.586 | 2.386 |
| 12.65 | 0.265 | 0.602 | 0.501 | 2.189 |
| 14.49 | 0.278 | 0.691 | 0.392 | 1.302 |
| 16.33 | 0.295 | 0.715 | 0.337 | 0.860 |

A hop's forward barrier is its saddle less its start, and its backward one the saddle less its end. The last column is the furthest that any other atom ends from where it began, which is large when the hop rearranges its surroundings.

| Hop | Length (Å) | Start (eV) | Saddle (eV) | End (eV) | Forward (eV) | Back (eV) | Steps | Others move (Å) |
| --- | --- | --- | --- | --- | --- | --- | --- | --- |
| 1 | 3.32 | 0.002 | ends merged | 0.003 |  |  |  | 0.08 |
| 2 | 3.42 | 0.005 | ends merged | 0.005 |  |  |  | 0.13 |
| 3 | 3.44 | 0.795 | 0.930 | 0.002 | 0.135 | 0.927 | 95 | 2.68 |
| 4 | 3.58 | 0.563 | 0.592 | 0.162 | 0.029 | 0.430 | 48 | 0.37 |
| 5 | 3.66 | 0.861 | 0.897 | 0.565 | 0.037 | 0.332 | 40 | 0.50 |
| 6 | 3.87 | 0.790 | 0.790 | 0.159 | 0.000 | 0.631 | 40 | 0.61 |
| 7 | 3.91 | 0.006 | 0.519 | 0.159 | 0.513 | 0.359 | 50 | 0.57 |
| 8 | 4.13 | 0.864 | 1.469 | 0.787 | 0.605 | 0.682 | 180 | 0.53 |
| 9 | 4.82 | 0.006 | 1.639 | 0.795 | 1.634 | 0.844 | 90 | 0.93 |
| 10 | 4.86 | 0.862 | 2.441 | 0.158 | 1.579 | 2.282 | 112 | 0.41 |
| 11 | 4.94 | 0.004 | 1.674 | 0.003 | 1.671 | 1.672 | 290 | 4.07 |
| 12 | 5.19 | 0.004 | 1.650 | 0.159 | 1.646 | 1.491 | 300 | 3.04 |
| 13 | 5.30 | 0.003 | 1.044 | 0.792 | 1.041 | 0.253 | 361 | 2.75 |
| 14 | 5.37 | 0.004 | 1.884 | 0.163 | 1.881 | 1.721 | 217 | 2.66 |
| 15 | 5.62 | 0.863 | 2.658 | 0.005 | 1.795 | 2.654 | 236 | 2.80 |
| 16 | 5.85 | 0.861 | 3.407 | 0.564 | 2.546 | 2.843 | 142 | 0.59 |
| 17 | 6.04 | 0.003 | 2.322 | 0.789 | 2.318 | 1.533 | 399 | 2.73 |
| 18 | 6.18 | 0.003 | 1.519 | 0.004 | 1.516 | 1.514 | 298 | 2.80 |
| 19 | 6.23 | 0.003 | 1.653 | 0.158 | 1.650 | 1.495 | 166 | 2.81 |
| 20 | 6.24 | 0.001 | 3.002 | 0.862 | 3.001 | 2.140 | 343 | 2.74 |
| 21 | 6.26 | 0.004 | 2.386 | 0.860 | 2.382 | 1.526 | 220 | 0.53 |

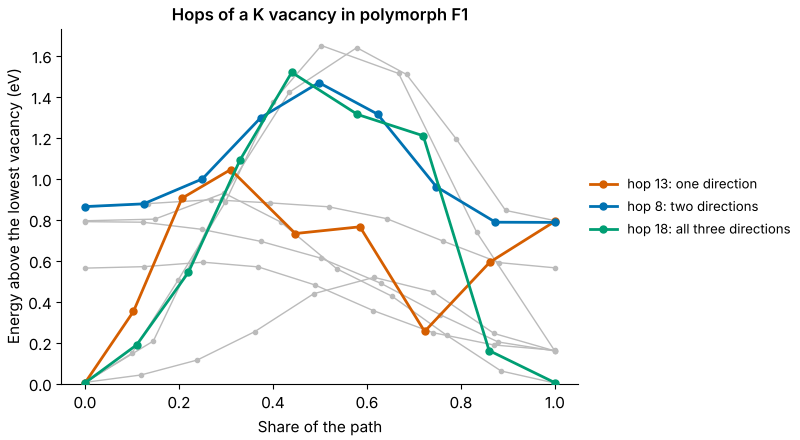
The energy along the ten lowest hops of a K vacancy in polymorph F1, with a point for each image of the band. Those whose ends merged are left out. The coloured ones are those that first open a way across the crystal.

The ends also give a vacancy's energy on each kind of site. Where the lowest and highest differ, the vacancy can relax in more than one way.

| Atoms | Lowest end (eV) | Highest end (eV) |
| --- | --- | --- |
| 27 | 0.001 | 0.004 |
| 26 | 0.002 | 0.006 |
| 31 | 0.002 | 0.005 |
| 32 | 0.158 | 0.163 |
| 30 | 0.563 | 0.565 |
| 29 | 0.787 | 0.795 |
| 28 | 0.860 | 0.864 |

An easy hop may only rattle a vacancy between two sites. So the hops and their copies under the symmetry were added in order of their saddles, until they joined a site to its own image in another cell. That saddle, measured from the lowest vacancy, is the barrier to crossing the crystal.

| Crosses | Barrier (eV) | Set by hop |
| --- | --- | --- |
| along [0 1 0] | 1.044 | 13 |
| within the (1 0 1) planes | 1.469 | 8 |
| in all three directions | 1.519 | 18 |

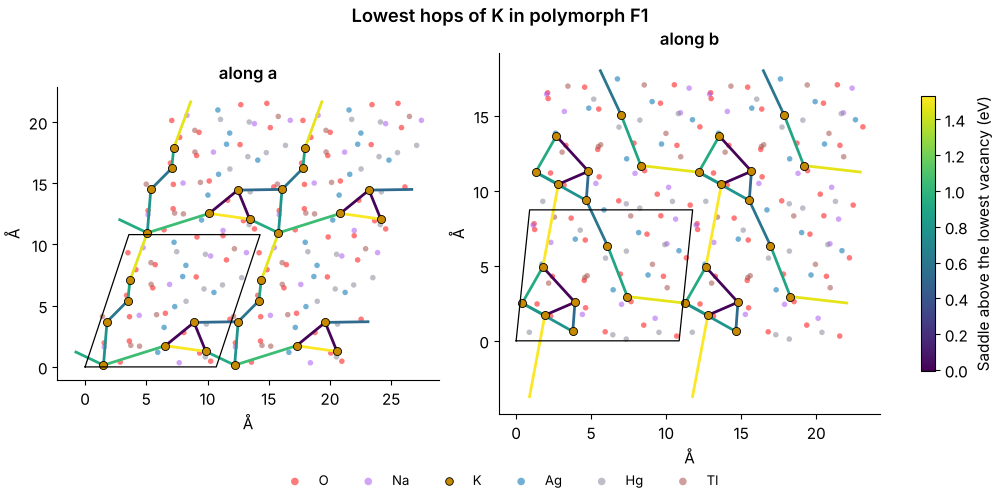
The K sites of polymorph F1 (outlined) and the hops between them whose saddles lie at most 1.52 eV above the lowest vacancy, drawn as straight lines and coloured by that height. They cross the crystal in all three directions. The black outline is the smallest cell (a, b, c = 8.85, 10.81, 11.50 Å; α, β, γ = 71°, 82°, 83°), whose axes needn't be the conventional cell's. Hops that overlap in projection may lie at different depths. Some lines join two sites that share one split vacancy.

A vacancy's strain and charge reach its images, so the limiting hops were found again in 2×2×2 cells (432 sites, 17.5 Å wide). The largest of the changes in a hop's forward barrier, its backward barrier and its saddle's height above the band's lowest point is taken as the error, or 0.01 eV if it's less.

| Hop | The band's energies in the larger box (eV) | Forward and back there (eV) | In the first box (eV) |
| --- | --- | --- | --- |
| 8 | 0.000, 0.040, 0.143, 0.417, 0.596, 0.417, 0.105, -0.059, -0.066 | 0.596, 0.662 | 0.605, 0.682 |
| 13 | 0.000, 0.381, 0.905, 1.080, 0.766, 0.765, 0.210, 0.590, 0.788 | 1.080, 0.291 | 1.041, 0.253 |
| 18 | 0.000, 0.273, 1.094, 1.752, 1.463, 1.241, 1.094, 0.127, 0.004 | 1.752, 1.749 | 1.516, 1.514 |

A K vacancy crosses the crystal along [0 1 0] over 1.04 ± 0.04 eV, within the (1 0 1) planes over 1.47 ± 0.02 eV and in all three directions over 1.52 ± 0.24 eV. The error is the change in the limiting hop's own barrier in a larger box,
  though a way in more directions may need an earlier row's hop too, and share its error. It leaves out any change in that hop's height above the lowest vacancy, and the potential's own error.

With no vacancies put in, no diffusion of K through the framework was resolved in 40 ps at up to 775 K.

### Hops of an Na vacancy

Taking out one Na ion leaves a cell of charge -1, by the nominal charges, and that was given to the potential. The box was 2×2×1 cells, with 216 sites and a width of 10.8 Å. All energies are differences at one charge. In P1 the cell's 7 Na sites are of 7 kinds, with 20 distinct hops of up to 6.5 Å. All were calculated. A longer hop, or a way through another element's sites, can be easier, so the barriers below are upper bounds in that respect.

For each hop both ends were relaxed, and a band of seven images between them was relaxed with its highest image climbing to the saddle, until no nudged force was over 0.03 eV/Å. Each band follows, with the moving ion's fractional coordinates. Energies are measured from the lowest point of all the bands, which is the vacancy's lowest form and can lie between two sites. A band can settle on a ridge or fail to converge, so those that failed, and those within 0.25 eV of the highest crossing, were tried twice more from other starts. The lowest is kept.

Hop 1 takes the ion from the site of atom 23 in cell [0 0 1] to that of atom 22. At the highest image its neighbours are O at 2.22, O at 2.28, O at 2.29, Hg at 2.96, K at 3.00, Hg at 3.07 Å. The tries that converged had saddles at 0.439, 0.436 and 0.437 eV.

| Path (Å) | x | y | z | Energy (eV) |
| --- | --- | --- | --- | --- |
| 0.00 | 0.872 | 0.752 | 0.982 | 0.417 |
| 0.41 | 0.862 | 0.775 | 0.967 | 0.425 |
| 0.81 | 0.848 | 0.803 | 0.950 | 0.436 |
| 1.21 | 0.831 | 0.832 | 0.931 | 0.411 |
| 1.62 | 0.812 | 0.861 | 0.912 | 0.332 |
| 2.03 | 0.793 | 0.888 | 0.895 | 0.204 |
| 2.46 | 0.774 | 0.910 | 0.883 | 0.076 |
| 2.89 | 0.763 | 0.921 | 0.878 | 0.008 |
| 3.32 | 0.758 | 0.926 | 0.877 | 0.000 |

Hop 2 takes the ion from the site of atom 20 in cell [0 0 −1] to that of atom 19. At the highest image its neighbours are O at 2.17, O at 2.18, O at 2.59, Ag at 2.83, Na at 2.98, Tl at 3.14 Å. The tries that converged had saddles at 0.838, 0.830 and 0.845 eV.

| Path (Å) | x | y | z | Energy (eV) |
| --- | --- | --- | --- | --- |
| 0.00 | 0.919 | 0.133 | -0.089 | 0.532 |
| 0.76 | 0.902 | 0.127 | -0.075 | 0.585 |
| 1.53 | 0.861 | 0.118 | -0.049 | 0.724 |
| 2.32 | 0.807 | 0.108 | -0.009 | 0.830 |
| 2.89 | 0.776 | 0.101 | 0.034 | 0.736 |
| 3.47 | 0.764 | 0.094 | 0.078 | 0.566 |
| 4.03 | 0.763 | 0.089 | 0.115 | 0.447 |
| 4.57 | 0.760 | 0.091 | 0.128 | 0.418 |
| 5.08 | 0.757 | 0.093 | 0.132 | 0.409 |

Hop 3 takes the ion from the site of atom 22 in cell [0 −1 0] to that of atom 20. At the highest image its neighbours are O at 2.15, O at 2.18, O at 2.41, Hg at 2.93, Hg at 3.03, Tl at 3.16 Å. The tries that converged had saddles at 0.855, 0.855 and 0.855 eV.

| Path (Å) | x | y | z | Energy (eV) |
| --- | --- | --- | --- | --- |
| 0.00 | 0.749 | -0.049 | 0.874 | 0.410 |
| 0.69 | 0.755 | -0.041 | 0.875 | 0.436 |
| 1.38 | 0.769 | -0.024 | 0.883 | 0.530 |
| 2.07 | 0.801 | 0.005 | 0.893 | 0.720 |
| 2.76 | 0.848 | 0.035 | 0.900 | 0.855 |
| 3.59 | 0.893 | 0.082 | 0.908 | 0.703 |
| 4.44 | 0.921 | 0.118 | 0.908 | 0.574 |
| 5.30 | 0.922 | 0.124 | 0.906 | 0.564 |
| 6.15 | 0.926 | 0.130 | 0.904 | 0.417 |

Hop 4 takes the ion from the site of atom 24 in cell [1 0 −1] to that of atom 23. At the highest image its neighbours are O at 2.11, O at 2.12, Hg at 3.05, Na at 3.16, K at 3.22, O at 3.28 Å. The tries that converged had saddles at 0.735, 0.735 and 0.735 eV.

| Path (Å) | x | y | z | Energy (eV) |
| --- | --- | --- | --- | --- |
| 0.00 | 1.169 | 0.677 | -0.158 | 0.003 |
| 0.54 | 1.159 | 0.680 | -0.153 | 0.024 |
| 1.09 | 1.143 | 0.688 | -0.147 | 0.112 |
| 1.63 | 1.106 | 0.701 | -0.125 | 0.376 |
| 2.16 | 1.063 | 0.710 | -0.098 | 0.638 |
| 2.69 | 1.013 | 0.712 | -0.073 | 0.735 |
| 3.20 | 0.964 | 0.710 | -0.051 | 0.657 |
| 3.70 | 0.924 | 0.709 | -0.032 | 0.520 |
| 4.18 | 0.902 | 0.710 | -0.015 | 0.487 |

Hop 5 takes the ion from the site of atom 25 in cell [0 0 0] to that of atom 21. At the highest image its neighbours are O at 2.21, O at 2.30, O at 2.39, O at 2.51, K at 2.62, Tl at 2.72 Å. The tries that converged had saddles at 1.538, 1.542 and 1.537 eV.

| Path (Å) | x | y | z | Energy (eV) |
| --- | --- | --- | --- | --- |
| 0.00 | 0.280 | 0.438 | 0.622 | 0.392 |
| 0.72 | 0.278 | 0.430 | 0.621 | 0.435 |
| 1.44 | 0.270 | 0.400 | 0.613 | 0.678 |
| 2.18 | 0.257 | 0.360 | 0.595 | 1.047 |
| 2.93 | 0.247 | 0.321 | 0.565 | 1.376 |
| 3.69 | 0.251 | 0.296 | 0.521 | 1.537 |
| 4.71 | 0.242 | 0.282 | 0.463 | 1.319 |
| 5.71 | 0.213 | 0.283 | 0.403 | 0.804 |
| 6.73 | 0.195 | 0.282 | 0.385 | 0.678 |

Hop 6 takes the ion from the site of atom 25 in cell [0 0 0] to that of atom 24. At the highest image its neighbours are O at 2.16, Hg at 2.73, Ag at 2.76, O at 2.89, Tl at 3.13, Hg at 3.24 Å. The tries that converged had saddles at 1.999, 2.157 and 1.881 eV.

| Path (Å) | x | y | z | Energy (eV) |
| --- | --- | --- | --- | --- |
| 0.00 | 0.282 | 0.434 | 0.625 | 0.487 |
| 1.00 | 0.288 | 0.439 | 0.638 | 0.554 |
| 2.00 | 0.309 | 0.440 | 0.682 | 0.846 |
| 3.00 | 0.334 | 0.448 | 0.740 | 1.396 |
| 4.00 | 0.325 | 0.464 | 0.814 | 1.881 |
| 5.40 | 0.293 | 0.518 | 0.893 | 1.516 |
| 6.79 | 0.243 | 0.607 | 0.884 | 1.276 |
| 8.19 | 0.187 | 0.672 | 0.854 | 0.764 |
| 9.58 | 0.165 | 0.682 | 0.846 | 0.679 |

Hop 7 takes the ion from the site of atom 22 in cell [0 −1 −1] to that of atom 19. At the highest image its neighbours are O at 2.13, O at 2.21, O at 2.46, Na at 2.68, Tl at 2.81, K at 2.81 Å. The tries that converged had saddles at 1.602, 1.589 and 1.592 eV.

| Path (Å) | x | y | z | Energy (eV) |
| --- | --- | --- | --- | --- |
| 0.00 | 0.747 | -0.067 | -0.152 | 0.536 |
| 1.15 | 0.735 | -0.053 | -0.146 | 0.613 |
| 2.31 | 0.706 | -0.017 | -0.107 | 1.107 |
| 3.47 | 0.675 | 0.038 | -0.046 | 1.589 |
| 4.39 | 0.664 | 0.069 | 0.006 | 1.456 |
| 5.30 | 0.702 | 0.092 | 0.053 | 1.248 |
| 6.19 | 0.735 | 0.091 | 0.112 | 0.787 |
| 7.07 | 0.752 | 0.093 | 0.147 | 0.457 |
| 7.94 | 0.757 | 0.095 | 0.157 | 0.416 |

Hop 8 takes the ion from the site of atom 23 in cell [0 −1 1] to that of atom 20. At the highest image its neighbours are O at 2.14, O at 2.22, Na at 2.41, O at 2.49, O at 2.69, Hg at 2.93 Å. The tries that converged had saddles at 1.779, 1.782 and 1.779 eV.

| Path (Å) | x | y | z | Energy (eV) |
| --- | --- | --- | --- | --- |
| 0.00 | 0.877 | -0.296 | 1.036 | 0.408 |
| 0.80 | 0.880 | -0.275 | 1.020 | 0.594 |
| 1.62 | 0.873 | -0.237 | 1.001 | 1.054 |
| 2.47 | 0.859 | -0.177 | 0.970 | 1.566 |
| 3.33 | 0.845 | -0.106 | 0.933 | 1.779 |
| 4.33 | 0.882 | -0.030 | 0.908 | 1.576 |
| 5.33 | 0.912 | 0.044 | 0.903 | 1.121 |
| 6.33 | 0.924 | 0.111 | 0.907 | 0.343 |
| 7.35 | 0.930 | 0.146 | 0.902 | 0.003 |

Hop 9 takes the ion from the site of atom 24 in cell [1 0 0] to that of atom 22. At the highest image its neighbours are O at 2.19, O at 2.38, O at 2.69, Na at 2.77, O at 2.99, Hg at 3.04 Å. The tries that converged had saddles at 1.519 and 1.737 eV.

| Path (Å) | x | y | z | Energy (eV) |
| --- | --- | --- | --- | --- |
| 0.00 | 1.193 | 0.666 | 0.846 | 0.417 |
| 2.06 | 1.187 | 0.672 | 0.856 | 0.566 |
| 4.12 | 1.115 | 0.704 | 0.874 | 1.250 |
| 6.17 | 0.940 | 0.731 | 0.930 | 1.440 |
| 8.24 | 0.903 | 0.701 | 0.941 | 1.392 |
| 10.30 | 0.868 | 0.805 | 0.896 | 1.519 |
| 11.75 | 0.814 | 0.896 | 0.858 | 1.172 |
| 13.21 | 0.763 | 0.931 | 0.852 | 0.712 |
| 14.67 | 0.741 | 0.943 | 0.856 | 0.486 |

Hop 10 takes the ion from the site of atom 23 in cell [0 −1 0] to that of atom 19. At the highest image its neighbours are O at 2.18, O at 2.21, O at 2.25, K at 2.74, Hg at 2.87, Hg at 2.94 Å. The tries that converged had saddles at 1.567, 1.567 and 1.564 eV.

| Path (Å) | x | y | z | Energy (eV) |
| --- | --- | --- | --- | --- |
| 0.00 | 0.881 | -0.298 | 0.023 | 0.534 |
| 1.48 | 0.866 | -0.303 | 0.067 | 0.553 |
| 2.97 | 0.827 | -0.273 | 0.116 | 0.889 |
| 4.46 | 0.786 | -0.233 | 0.162 | 1.215 |
| 5.96 | 0.781 | -0.171 | 0.227 | 1.395 |
| 7.45 | 0.794 | -0.118 | 0.223 | 1.564 |
| 8.84 | 0.768 | 0.000 | 0.186 | 1.208 |
| 10.24 | 0.754 | 0.072 | 0.163 | 0.278 |
| 11.65 | 0.751 | 0.102 | 0.152 | 0.000 |

Hop 11 takes the ion from the site of atom 25 in cell [1 0 0] to that of atom 20. At the highest image its neighbours are O at 2.16, O at 2.84, Ag at 2.96, Tl at 3.03, K at 3.18, O at 3.22 Å. The tries that converged had saddles at 2.489, 2.520 and 2.417 eV.

| Path (Å) | x | y | z | Energy (eV) |
| --- | --- | --- | --- | --- |
| 0.00 | 1.284 | 0.439 | 0.622 | 0.406 |
| 1.72 | 1.287 | 0.444 | 0.617 | 0.742 |
| 3.45 | 1.285 | 0.439 | 0.615 | 1.544 |
| 5.18 | 1.252 | 0.384 | 0.625 | 1.705 |
| 6.89 | 1.116 | 0.310 | 0.682 | 2.417 |
| 8.62 | 1.039 | 0.250 | 0.797 | 2.037 |
| 10.33 | 0.985 | 0.203 | 0.861 | 1.350 |
| 12.03 | 0.940 | 0.158 | 0.893 | 1.041 |
| 13.73 | 0.917 | 0.138 | 0.906 | 0.679 |

Hop 12 takes the ion from the site of atom 24 in cell [1 −1 0] to that of atom 20. At the highest image its neighbours are O at 2.20, O at 2.29, Hg at 2.76, Na at 2.78, Hg at 2.79, O at 3.16 Å. The tries that converged had saddles at 2.107, 2.097 and 2.098 eV.

| Path (Å) | x | y | z | Energy (eV) |
| --- | --- | --- | --- | --- |
| 0.00 | 1.168 | -0.322 | 0.838 | 0.410 |
| 1.35 | 1.168 | -0.318 | 0.844 | 0.461 |
| 2.71 | 1.142 | -0.291 | 0.852 | 0.772 |
| 4.06 | 1.077 | -0.212 | 0.888 | 1.557 |
| 5.40 | 1.062 | -0.095 | 0.867 | 2.097 |
| 6.59 | 1.017 | 0.008 | 0.855 | 1.655 |
| 7.79 | 0.977 | 0.095 | 0.878 | 0.877 |
| 8.99 | 0.942 | 0.134 | 0.892 | 0.536 |
| 10.20 | 0.933 | 0.141 | 0.897 | 0.486 |

Hop 13 takes the ion from the site of atom 21 in cell [0 0 0] to that of atom 19. At the highest image its neighbours are O at 2.18, O at 2.19, O at 2.23, Tl at 2.88, Tl at 3.06, K at 3.13 Å. The tries that converged had saddles at 2.392, 2.395 and 2.392 eV.

| Path (Å) | x | y | z | Energy (eV) |
| --- | --- | --- | --- | --- |
| 0.00 | 0.198 | 0.287 | 0.390 | 0.534 |
| 2.20 | 0.232 | 0.259 | 0.353 | 1.943 |
| 4.39 | 0.357 | 0.213 | 0.250 | 2.392 |
| 5.94 | 0.441 | 0.206 | 0.216 | 2.137 |
| 7.48 | 0.578 | 0.175 | 0.208 | 1.816 |
| 9.02 | 0.650 | 0.154 | 0.209 | 1.406 |
| 10.55 | 0.697 | 0.149 | 0.196 | 0.870 |
| 12.09 | 0.748 | 0.100 | 0.152 | 0.344 |
| 13.62 | 0.750 | 0.095 | 0.145 | 0.393 |

Hop 14 takes the ion from the site of atom 23 in cell [−1 0 0] to that of atom 21. At the highest image its neighbours are O at 2.26, O at 2.39, O at 2.46, K at 2.97, Tl at 3.03, O at 3.05 Å. The tries that converged had saddles at 1.819 and 1.810 eV.

| Path (Å) | x | y | z | Energy (eV) |
| --- | --- | --- | --- | --- |
| 0.00 | -0.123 | 0.712 | 0.039 | 0.392 |
| 2.57 | -0.109 | 0.702 | 0.051 | 0.586 |
| 5.13 | -0.074 | 0.669 | 0.077 | 1.288 |
| 7.70 | 0.117 | 0.567 | 0.165 | 1.615 |
| 10.27 | 0.128 | 0.561 | 0.198 | 1.810 |
| 12.60 | 0.152 | 0.548 | 0.211 | 1.296 |
| 14.94 | 0.166 | 0.503 | 0.244 | 1.236 |
| 17.30 | 0.179 | 0.337 | 0.354 | 0.740 |
| 19.66 | 0.198 | 0.285 | 0.388 | 0.003 |

Hop 15 takes the ion from the site of atom 21 in cell [1 0 0] to that of atom 20. At the highest image its neighbours are O at 2.15, O at 2.16, O at 2.19, Na at 2.45, K at 2.65, O at 2.66 Å. The tries that converged had saddles at 2.057, 2.056 and 2.060 eV.

| Path (Å) | x | y | z | Energy (eV) |
| --- | --- | --- | --- | --- |
| 0.00 | 1.201 | 0.280 | 0.394 | 0.406 |
| 1.76 | 1.237 | 0.279 | 0.460 | 1.256 |
| 3.52 | 1.262 | 0.280 | 0.561 | 1.832 |
| 5.29 | 1.274 | 0.245 | 0.637 | 2.056 |
| 7.10 | 1.287 | 0.170 | 0.756 | 1.370 |
| 8.90 | 1.235 | 0.102 | 0.822 | 1.287 |
| 10.70 | 1.057 | 0.114 | 0.869 | 1.268 |
| 12.52 | 0.938 | 0.135 | 0.903 | 0.256 |
| 14.35 | 0.925 | 0.142 | 0.906 | 0.393 |

Hop 16 takes the ion from the site of atom 21 in cell [1 0 0] to that of atom 19. At the highest image its neighbours are O at 2.22, O at 2.36, K at 2.79, Tl at 2.81, O at 2.88, K at 2.90 Å. The tries that converged had saddles at 2.613 and 2.606 eV.

| Path (Å) | x | y | z | Energy (eV) |
| --- | --- | --- | --- | --- |
| 0.00 | 1.203 | 0.284 | 0.386 | 0.532 |
| 1.33 | 1.199 | 0.286 | 0.381 | 0.574 |
| 2.65 | 1.127 | 0.284 | 0.369 | 1.128 |
| 3.95 | 1.027 | 0.230 | 0.362 | 2.283 |
| 5.24 | 0.938 | 0.161 | 0.364 | 2.606 |
| 6.80 | 0.846 | 0.155 | 0.283 | 2.359 |
| 8.34 | 0.754 | 0.144 | 0.218 | 1.096 |
| 9.88 | 0.753 | 0.097 | 0.165 | 0.482 |
| 11.42 | 0.752 | 0.096 | 0.158 | 0.392 |

Hop 17 takes the ion from the site of atom 24 in cell [0 0 0] to that of atom 22. At the highest image its neighbours are O at 2.18, Tl at 2.84, Hg at 2.84, Hg at 2.85, O at 3.08, Ag at 3.20 Å. The tries that converged had saddles at 2.627, 2.632 and 2.632 eV.

| Path (Å) | x | y | z | Energy (eV) |
| --- | --- | --- | --- | --- |
| 0.00 | 0.169 | 0.680 | 0.833 | 0.415 |
| 1.40 | 0.193 | 0.674 | 0.844 | 0.547 |
| 2.81 | 0.256 | 0.643 | 0.868 | 0.947 |
| 4.23 | 0.381 | 0.630 | 0.884 | 1.854 |
| 5.66 | 0.481 | 0.687 | 0.852 | 2.248 |
| 7.09 | 0.546 | 0.775 | 0.831 | 2.627 |
| 8.56 | 0.631 | 0.868 | 0.824 | 1.898 |
| 10.02 | 0.702 | 0.925 | 0.835 | 0.837 |
| 11.48 | 0.738 | 0.941 | 0.865 | 0.486 |

Hop 18 takes the ion from the site of atom 24 in cell [1 0 0] to that of atom 20. At the highest image its neighbours are O at 2.14, O at 2.20, Na at 2.64, Hg at 2.77, Hg at 2.83, Ag at 2.86 Å.

| Path (Å) | x | y | z | Energy (eV) |
| --- | --- | --- | --- | --- |
| 0.00 | 1.170 | 0.674 | 0.838 | 0.408 |
| 1.21 | 1.144 | 0.678 | 0.830 | 0.742 |
| 2.41 | 1.106 | 0.667 | 0.823 | 1.663 |
| 3.60 | 1.016 | 0.623 | 0.824 | 2.532 |
| 4.80 | 0.934 | 0.587 | 0.863 | 2.846 |
| 6.64 | 0.947 | 0.453 | 0.879 | 2.566 |
| 8.48 | 0.990 | 0.317 | 0.851 | 1.814 |
| 10.31 | 0.962 | 0.202 | 0.875 | 0.949 |
| 12.14 | 0.928 | 0.142 | 0.900 | 0.486 |

Hop 19 takes the ion from the site of atom 25 in cell [0 1 0] to that of atom 22. At the highest image its neighbours are O at 2.23, O at 2.35, O at 2.47, K at 2.86, Tl at 3.03, Na at 3.08 Å.

| Path (Å) | x | y | z | Energy (eV) |
| --- | --- | --- | --- | --- |
| 0.00 | 0.275 | 1.438 | 0.622 | 0.417 |
| 1.22 | 0.278 | 1.412 | 0.621 | 0.782 |
| 2.45 | 0.289 | 1.359 | 0.614 | 1.694 |
| 3.66 | 0.322 | 1.276 | 0.611 | 2.556 |
| 4.87 | 0.389 | 1.187 | 0.603 | 2.790 |
| 6.77 | 0.502 | 1.108 | 0.608 | 2.577 |
| 8.65 | 0.614 | 1.051 | 0.682 | 1.723 |
| 10.52 | 0.702 | 0.958 | 0.798 | 1.060 |
| 12.38 | 0.742 | 0.940 | 0.865 | 0.681 |

Hop 20 takes the ion from the site of atom 24 in cell [0 0 −1] to that of atom 21. At the highest image its neighbours are O at 2.19, O at 2.23, O at 2.73, Tl at 2.83, K at 2.94, Na at 2.96 Å. The tries that converged had saddles at 2.403 and 2.403 eV.

| Path (Å) | x | y | z | Energy (eV) |
| --- | --- | --- | --- | --- |
| 0.00 | 0.165 | 0.677 | -0.159 | 0.392 |
| 1.69 | 0.171 | 0.672 | -0.158 | 0.253 |
| 3.38 | 0.198 | 0.632 | -0.130 | 0.607 |
| 5.08 | 0.236 | 0.547 | -0.077 | 1.094 |
| 6.79 | 0.218 | 0.514 | -0.008 | 1.783 |
| 8.50 | 0.138 | 0.509 | 0.108 | 2.403 |
| 10.77 | 0.148 | 0.413 | 0.275 | 1.934 |
| 13.05 | 0.186 | 0.299 | 0.375 | 0.733 |
| 15.34 | 0.194 | 0.287 | 0.389 | 0.487 |

A hop's forward barrier is its saddle less its start, and its backward one the saddle less its end. The last column is the furthest that any other atom ends from where it began, which is large when the hop rearranges its surroundings.

| Hop | Length (Å) | Start (eV) | Saddle (eV) | End (eV) | Forward (eV) | Back (eV) | Steps | Others move (Å) |
| --- | --- | --- | --- | --- | --- | --- | --- | --- |
| 1 | 2.89 | 0.417 | 0.436 | 0.000 | 0.020 | 0.436 | 57 | 0.82 |
| 2 | 2.99 | 0.532 | 0.830 | 0.409 | 0.298 | 0.421 | 100 | 0.74 |
| 3 | 3.06 | 0.410 | 0.855 | 0.417 | 0.445 | 0.438 | 182 | 0.73 |
| 4 | 3.20 | 0.003 | 0.735 | 0.487 | 0.732 | 0.248 | 62 | 0.98 |
| 5 | 3.76 | 0.392 | 1.537 | 0.678 | 1.144 | 0.858 | 80 | 1.45 |
| 6 | 4.09 | 0.487 | 1.881 | 0.679 | 1.394 | 1.202 | 251 | 0.68 |
| 7 | 4.17 | 0.536 | 1.589 | 0.416 | 1.052 | 1.172 | 97 | 0.73 |
| 8 | 4.49 | 0.408 | 1.779 | 0.003 | 1.370 | 1.776 | 152 | 0.53 |
| 9 | 4.49 | 0.417 | 1.519 | 0.486 | 1.102 | 1.033 | 387 | 0.73 |
| 10 | 4.79 | 0.534 | 1.564 | 0.000 | 1.030 | 1.564 | 179 | 0.82 |
| 11 | 4.80 | 0.406 | 2.417 | 0.679 | 2.011 | 1.738 | 261 | 0.56 |
| 12 | 5.43 | 0.410 | 2.097 | 0.486 | 1.687 | 1.611 | 186 | 0.71 |
| 13 | 5.71 | 0.534 | 2.392 | 0.393 | 1.857 | 1.999 | 230 | 1.29 |
| 14 | 5.79 | 0.392 | 1.810 | 0.003 | 1.417 | 1.807 | 320 | 1.42 |
| 15 | 5.82 | 0.406 | 2.056 | 0.393 | 1.650 | 1.664 | 362 | 1.42 |
| 16 | 6.02 | 0.532 | 2.606 | 0.392 | 2.074 | 2.214 | 281 | 1.59 |
| 17 | 6.19 | 0.415 | 2.627 | 0.486 | 2.212 | 2.141 | 152 | 0.90 |
| 18 | 6.22 | 0.408 | 2.846 | 0.486 | 2.439 | 2.360 | 186 | 0.70 |
| 19 | 6.39 | 0.417 | 2.790 | 0.681 | 2.374 | 2.110 | 221 | 0.64 |
| 20 | 6.39 | 0.392 | 2.403 | 0.487 | 2.010 | 1.916 | 356 | 1.43 |

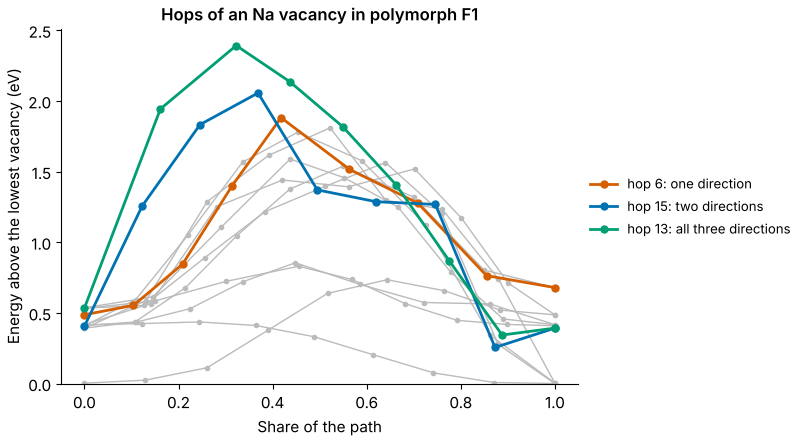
The energy along the ten lowest hops of an Na vacancy in polymorph F1, and 3 more that open a way across, with a point for each image of the band. The coloured ones are those that first open a way across the crystal.

The ends also give a vacancy's energy on each kind of site. Where the lowest and highest differ, the vacancy can relax in more than one way.

| Atoms | Lowest end (eV) | Highest end (eV) |
| --- | --- | --- |
| 23 | 0.000 | 0.003 |
| 21 | 0.392 | 0.393 |
| 20 | 0.406 | 0.410 |
| 22 | 0.415 | 0.417 |
| 24 | 0.486 | 0.487 |
| 19 | 0.532 | 0.536 |
| 25 | 0.678 | 0.681 |

An easy hop may only rattle a vacancy between two sites. So the hops and their copies under the symmetry were added in order of their saddles, until they joined a site to its own image in another cell. That saddle, measured from the lowest vacancy, is the barrier to crossing the crystal.

| Crosses | Barrier (eV) | Set by hop |
| --- | --- | --- |
| along [0 0 1] | 1.881 | 6 |
| within the (1 0 0) planes | 2.056 | 15 |
| in all three directions | 2.392 | 13 |

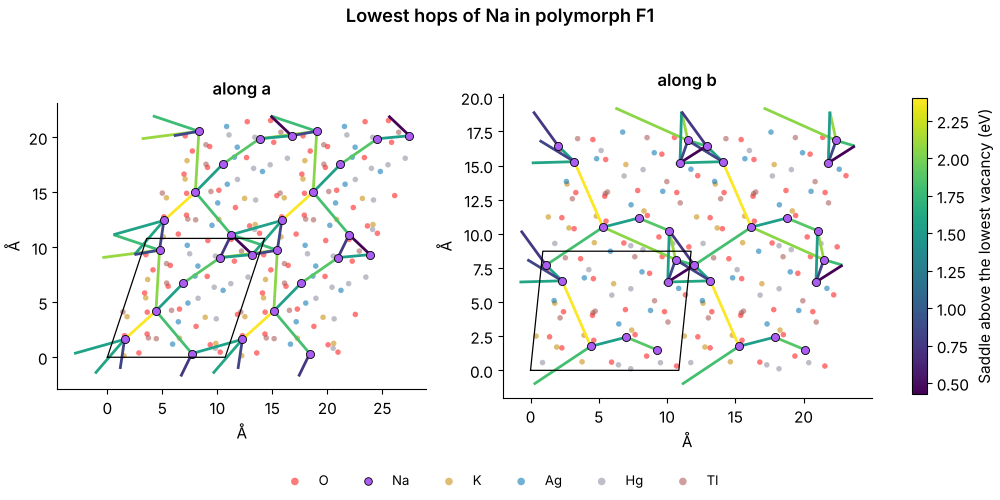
The Na sites of polymorph F1 (outlined) and the hops between them whose saddles lie at most 2.39 eV above the lowest vacancy, drawn as straight lines and coloured by that height. They cross the crystal in all three directions. The black outline is the smallest cell (a, b, c = 8.85, 10.81, 11.50 Å; α, β, γ = 71°, 82°, 83°), whose axes needn't be the conventional cell's. Hops that overlap in projection may lie at different depths.

A vacancy's strain and charge reach its images, so the limiting hops were found again in 2×2×2 cells (432 sites, 17.5 Å wide). The largest of the changes in a hop's forward barrier, its backward barrier and its saddle's height above the band's lowest point is taken as the error, or 0.01 eV if it's less.

| Hop | The band's energies in the larger box (eV) | Forward and back there (eV) | In the first box (eV) |
| --- | --- | --- | --- |
| 6 | 0.000, -0.020, 0.059, 0.779, 1.417, 0.768, 0.499, 0.290, 0.220 | 1.417, 1.198 | 1.394, 1.202 |
| 13 | 0.000, 1.331, 1.796, 1.561, 1.258, 0.824, 0.401, -0.214, -0.177 | 1.796, 1.972 | 1.857, 1.999 |
| 15 | 0.000, 0.733, 1.333, 1.571, 0.934, 0.849, 0.729, -0.141, -0.010 | 1.571, 1.581 | 1.650, 1.664 |

An Na vacancy crosses the crystal along [0 0 1] over 1.88 ± 0.04 eV, within the (1 0 0) planes over 2.06 ± 0.09 eV and in all three directions over 2.39 ± 0.06 eV. The error is the change in the limiting hop's own barrier in a larger box,
  though a way in more directions may need an earlier row's hop too, and share its error. It leaves out any change in that hop's height above the lowest vacancy, and the potential's own error.

With no vacancies put in, no diffusion of Na through the framework was resolved in 40 ps at up to 775 K.

### Hops of a Tl vacancy

Taking out one Tl ion leaves a cell of charge -1, by the nominal charges, and that was given to the potential. The box was 2×2×1 cells, with 216 sites and a width of 10.8 Å. All energies are differences at one charge. In P1 the cell's 7 Tl sites are of 7 kinds, with 28 distinct hops of up to 6.5 Å. The shortest, and any others needed to join the sites, were calculated, 21 in all. A longer hop, or a way through another element's sites, can be easier, so the barriers below are upper bounds in that respect.

For each hop both ends were relaxed, and a band of seven images between them was relaxed with its highest image climbing to the saddle, until no nudged force was over 0.03 eV/Å. Each band follows, with the moving ion's fractional coordinates. Energies are measured from the lowest point of all the bands, which is the vacancy's lowest form and can lie between two sites. A band can settle on a ridge or fail to converge, so those that failed, and those within 0.25 eV of the highest crossing, were tried twice more from other starts. The lowest is kept.

Hop 2 takes the ion from the site of atom 50 in cell [0 0 0] to that of atom 48. At the highest image its neighbours are O at 2.10, O at 2.53, Ag at 2.62, O at 2.76, Na at 2.84, K at 3.30 Å. The tries that converged had saddles at 1.577, 1.579 and 1.566 eV.

| Path (Å) | x | y | z | Energy (eV) |
| --- | --- | --- | --- | --- |
| 0.00 | 0.491 | 0.392 | 0.377 | 1.332 |
| 0.79 | 0.487 | 0.386 | 0.361 | 1.416 |
| 1.60 | 0.479 | 0.382 | 0.322 | 1.496 |
| 2.42 | 0.476 | 0.369 | 0.302 | 1.480 |
| 3.26 | 0.476 | 0.338 | 0.277 | 1.566 |
| 3.95 | 0.486 | 0.312 | 0.246 | 1.431 |
| 4.64 | 0.466 | 0.302 | 0.223 | 1.238 |
| 5.33 | 0.449 | 0.296 | 0.204 | 0.990 |
| 6.03 | 0.447 | 0.290 | 0.192 | 0.934 |

Hop 3 takes the ion from the site of atom 54 in cell [0 0 0] to that of atom 49. At the highest image its neighbours are O at 2.04, O at 2.35, O at 2.65, Ag at 2.73, Ag at 2.74, K at 3.12 Å. The tries that converged had saddles at 1.652, 1.654 and 1.637 eV.

| Path (Å) | x | y | z | Energy (eV) |
| --- | --- | --- | --- | --- |
| 0.00 | 0.600 | 0.226 | 0.800 | 0.722 |
| 0.99 | 0.613 | 0.237 | 0.786 | 0.883 |
| 1.98 | 0.639 | 0.270 | 0.757 | 1.342 |
| 2.98 | 0.674 | 0.301 | 0.717 | 1.596 |
| 4.00 | 0.733 | 0.323 | 0.658 | 1.628 |
| 5.03 | 0.790 | 0.325 | 0.623 | 1.590 |
| 6.05 | 0.832 | 0.307 | 0.608 | 1.637 |
| 7.16 | 0.908 | 0.292 | 0.621 | 1.581 |
| 8.26 | 0.952 | 0.288 | 0.631 | 1.489 |

Hop 4 takes the ion from the site of atom 51 in cell [−1 0 0] to that of atom 48. At the highest image its neighbours are O at 2.05, O at 2.31, Hg at 2.79, Ag at 2.94, Na at 3.00, K at 3.16 Å. The tries that converged had saddles at 3.090 and 3.093 eV.

| Path (Å) | x | y | z | Energy (eV) |
| --- | --- | --- | --- | --- |
| 0.00 | -0.089 | 0.370 | 0.149 | 1.337 |
| 2.88 | -0.067 | 0.390 | 0.119 | 2.061 |
| 5.75 | 0.070 | 0.382 | 0.019 | 2.728 |
| 8.64 | 0.223 | 0.424 | -0.021 | 3.090 |
| 10.05 | 0.293 | 0.427 | -0.007 | 3.010 |
| 11.47 | 0.385 | 0.409 | 0.029 | 2.536 |
| 12.89 | 0.440 | 0.332 | 0.100 | 1.819 |
| 14.31 | 0.463 | 0.297 | 0.154 | 1.035 |
| 15.73 | 0.465 | 0.295 | 0.160 | 0.963 |

Hop 7 takes the ion from the site of atom 54 in cell [0 1 0] to that of atom 52. At the highest image its neighbours are O at 2.02, Na at 2.90, K at 3.07, O at 3.11, Hg at 3.26, K at 3.52 Å.

| Path (Å) | x | y | z | Energy (eV) |
| --- | --- | --- | --- | --- |
| 0.00 | 0.591 | 1.253 | 0.780 | 0.436 |
| 2.03 | 0.605 | 1.249 | 0.767 | 1.434 |
| 4.06 | 0.564 | 1.115 | 0.771 | 2.338 |
| 6.09 | 0.503 | 1.020 | 0.770 | 3.332 |
| 7.24 | 0.448 | 0.943 | 0.797 | 2.726 |
| 8.39 | 0.424 | 0.873 | 0.839 | 1.977 |
| 9.54 | 0.401 | 0.827 | 0.890 | 1.494 |
| 10.71 | 0.393 | 0.802 | 0.917 | 1.423 |
| 11.88 | 0.396 | 0.807 | 0.909 | 1.487 |

Hop 8 takes the ion from the site of atom 54 in cell [0 0 −1] to that of atom 48. At the highest image its neighbours are O at 2.13, Ag at 2.76, K at 3.04, Na at 3.09, O at 3.19, O at 3.30 Å. The tries that converged had saddles at 2.869, 2.869 and 2.862 eV.

| Path (Å) | x | y | z | Energy (eV) |
| --- | --- | --- | --- | --- |
| 0.00 | 0.580 | 0.241 | -0.210 | 1.332 |
| 1.23 | 0.578 | 0.240 | -0.186 | 1.459 |
| 2.46 | 0.578 | 0.219 | -0.122 | 1.820 |
| 3.68 | 0.547 | 0.210 | -0.042 | 2.258 |
| 4.89 | 0.515 | 0.264 | 0.012 | 2.862 |
| 5.92 | 0.473 | 0.301 | 0.067 | 2.392 |
| 6.95 | 0.438 | 0.312 | 0.104 | 1.709 |
| 7.98 | 0.437 | 0.309 | 0.126 | 1.574 |
| 9.02 | 0.441 | 0.297 | 0.147 | 1.486 |

Hop 9 takes the ion from the site of atom 51 in cell [0 0 0] to that of atom 50. At the highest image its neighbours are O at 2.21, Ag at 2.87, Ag at 2.92, Tl at 3.11, Hg at 3.31, K at 3.41 Å. The tries that converged had saddles at 2.476, 2.458 and 2.472 eV.

| Path (Å) | x | y | z | Energy (eV) |
| --- | --- | --- | --- | --- |
| 0.00 | 0.943 | 0.373 | 0.157 | 0.928 |
| 1.55 | 0.917 | 0.376 | 0.166 | 1.199 |
| 3.10 | 0.833 | 0.399 | 0.168 | 1.633 |
| 4.63 | 0.736 | 0.376 | 0.214 | 1.957 |
| 6.15 | 0.635 | 0.404 | 0.276 | 2.458 |
| 7.54 | 0.528 | 0.435 | 0.327 | 1.797 |
| 8.93 | 0.509 | 0.412 | 0.376 | 1.475 |
| 10.29 | 0.502 | 0.404 | 0.387 | 1.133 |
| 11.63 | 0.502 | 0.405 | 0.393 | 0.962 |

Hop 10 takes the ion from the site of atom 51 in cell [0 0 0] to that of atom 48. At the highest image its neighbours are O at 2.26, O at 2.43, Na at 2.78, Ag at 2.98, Ag at 3.06, O at 3.25 Å.

| Path (Å) | x | y | z | Energy (eV) |
| --- | --- | --- | --- | --- |
| 0.00 | 0.952 | 0.359 | 0.162 | 1.336 |
| 1.42 | 0.931 | 0.353 | 0.163 | 1.499 |
| 2.83 | 0.846 | 0.335 | 0.169 | 2.558 |
| 4.24 | 0.730 | 0.283 | 0.185 | 3.133 |
| 5.49 | 0.637 | 0.294 | 0.151 | 2.696 |
| 6.71 | 0.579 | 0.287 | 0.161 | 2.135 |
| 7.91 | 0.490 | 0.290 | 0.167 | 1.614 |
| 9.09 | 0.446 | 0.291 | 0.164 | 1.093 |
| 10.26 | 0.440 | 0.291 | 0.161 | 0.959 |

Hop 11 takes the ion from the site of atom 50 in cell [0 0 0] to that of atom 49. At the highest image its neighbours are O at 2.08, O at 2.55, Ag at 2.66, O at 2.88, K at 3.08, Hg at 3.08 Å. The tries that converged had saddles at 2.489, 2.490 and 2.490 eV.

| Path (Å) | x | y | z | Energy (eV) |
| --- | --- | --- | --- | --- |
| 0.00 | 0.493 | 0.418 | 0.381 | 0.720 |
| 1.71 | 0.495 | 0.410 | 0.394 | 0.811 |
| 3.42 | 0.507 | 0.400 | 0.438 | 1.330 |
| 5.15 | 0.593 | 0.372 | 0.512 | 2.489 |
| 6.72 | 0.673 | 0.362 | 0.551 | 2.385 |
| 8.31 | 0.756 | 0.335 | 0.578 | 2.233 |
| 9.92 | 0.839 | 0.304 | 0.587 | 1.794 |
| 11.56 | 0.918 | 0.291 | 0.615 | 1.228 |
| 13.19 | 0.945 | 0.296 | 0.631 | 0.928 |

Hop 13 takes the ion from the site of atom 50 in cell [1 0 0] to that of atom 49. At the highest image its neighbours are O at 2.20, O at 2.53, O at 2.72, Na at 2.78, Na at 2.79, O at 2.98 Å.

| Path (Å) | x | y | z | Energy (eV) |
| --- | --- | --- | --- | --- |
| 0.00 | 1.483 | 0.413 | 0.400 | 0.721 |
| 1.57 | 1.473 | 0.408 | 0.412 | 1.041 |
| 3.15 | 1.420 | 0.385 | 0.460 | 2.733 |
| 4.73 | 1.317 | 0.332 | 0.552 | 3.438 |
| 6.44 | 1.242 | 0.307 | 0.596 | 3.348 |
| 8.18 | 1.117 | 0.290 | 0.609 | 3.014 |
| 9.92 | 1.016 | 0.268 | 0.623 | 2.044 |
| 11.68 | 0.965 | 0.291 | 0.628 | 1.170 |
| 13.43 | 0.945 | 0.301 | 0.624 | 0.928 |

Hop 15 takes the ion from the site of atom 52 in cell [0 0 −1] to that of atom 48. At the highest image its neighbours are O at 2.81, Ag at 2.82, Ag at 2.83, Ag at 2.87, K at 3.30, Hg at 3.34 Å. The tries that converged had saddles at 2.819, 2.818 and 2.819 eV.

| Path (Å) | x | y | z | Energy (eV) |
| --- | --- | --- | --- | --- |
| 0.00 | 0.397 | 0.846 | -0.105 | 1.333 |
| 1.26 | 0.415 | 0.829 | -0.099 | 1.474 |
| 2.51 | 0.452 | 0.765 | -0.109 | 2.024 |
| 3.78 | 0.467 | 0.656 | -0.075 | 2.317 |
| 5.05 | 0.476 | 0.560 | -0.024 | 2.560 |
| 6.33 | 0.469 | 0.470 | 0.015 | 2.818 |
| 7.70 | 0.468 | 0.363 | 0.081 | 1.793 |
| 9.09 | 0.430 | 0.316 | 0.141 | 0.763 |
| 10.48 | 0.435 | 0.289 | 0.168 | 0.434 |

Hop 16 takes the ion from the site of atom 53 in cell [0 0 0] to that of atom 51. At the highest image its neighbours are O at 2.27, O at 2.31, O at 2.82, Na at 3.01, Tl at 3.12, O at 3.27 Å. The tries that converged had saddles at 2.690, 2.688 and 2.690 eV.

| Path (Å) | x | y | z | Energy (eV) |
| --- | --- | --- | --- | --- |
| 0.00 | 0.477 | 0.001 | 0.382 | 0.959 |
| 1.92 | 0.501 | 0.005 | 0.386 | 1.197 |
| 3.84 | 0.526 | 0.008 | 0.376 | 2.091 |
| 5.76 | 0.624 | 0.069 | 0.306 | 2.628 |
| 7.67 | 0.711 | 0.109 | 0.242 | 2.688 |
| 9.94 | 0.821 | 0.253 | 0.196 | 2.407 |
| 12.21 | 0.925 | 0.343 | 0.163 | 1.162 |
| 14.48 | 0.940 | 0.354 | 0.160 | 0.348 |
| 16.75 | 0.944 | 0.360 | 0.158 | 0.001 |

Hop 18 takes the ion from the site of atom 53 in cell [1 0 0] to that of atom 51. At the highest image its neighbours are O at 2.19, O at 2.25, Na at 3.03, K at 3.11, Na at 3.18, K at 3.29 Å. The tries that converged had saddles at 2.404 and 2.370 eV.

| Path (Å) | x | y | z | Energy (eV) |
| --- | --- | --- | --- | --- |
| 0.00 | 1.487 | 0.005 | 0.381 | 0.959 |
| 2.12 | 1.371 | 0.040 | 0.356 | 1.003 |
| 4.25 | 1.310 | 0.041 | 0.328 | 1.385 |
| 6.37 | 1.210 | 0.054 | 0.294 | 0.997 |
| 8.50 | 1.173 | 0.059 | 0.263 | 1.459 |
| 10.63 | 1.083 | 0.114 | 0.198 | 2.023 |
| 12.77 | 1.031 | 0.185 | 0.193 | 2.370 |
| 15.45 | 0.955 | 0.358 | 0.154 | 0.797 |
| 18.13 | 0.948 | 0.361 | 0.158 | 0.000 |

Hop 20 takes the ion from the site of atom 53 in cell [1 0 0] to that of atom 49. At the highest image its neighbours are O at 2.16, Na at 2.78, Hg at 2.89, K at 3.03, O at 3.13, Hg at 3.31 Å.

| Path (Å) | x | y | z | Energy (eV) |
| --- | --- | --- | --- | --- |
| 0.00 | 1.474 | 0.008 | 0.384 | 0.724 |
| 2.33 | 1.363 | 0.024 | 0.410 | 1.519 |
| 4.65 | 1.316 | 0.028 | 0.484 | 2.137 |
| 6.99 | 1.370 | 0.030 | 0.563 | 1.855 |
| 9.33 | 1.270 | 0.030 | 0.548 | 2.449 |
| 11.67 | 1.131 | 0.088 | 0.542 | 3.311 |
| 13.67 | 1.015 | 0.197 | 0.588 | 1.824 |
| 15.67 | 0.960 | 0.267 | 0.603 | 0.681 |
| 17.66 | 0.953 | 0.297 | 0.625 | 0.003 |

Hop 21 takes the ion from the site of atom 52 in cell [1 −1 0] to that of atom 49. At the highest image its neighbours are O at 2.27, O at 2.40, Na at 2.91, K at 2.98, K at 3.14, Hg at 3.34 Å. The tries that converged had saddles at 2.429 and 2.430 eV.

| Path (Å) | x | y | z | Energy (eV) |
| --- | --- | --- | --- | --- |
| 0.00 | 1.402 | -0.154 | 0.888 | 0.723 |
| 1.63 | 1.363 | -0.127 | 0.902 | 1.003 |
| 3.25 | 1.275 | -0.027 | 0.875 | 2.167 |
| 4.87 | 1.222 | 0.091 | 0.810 | 2.429 |
| 6.54 | 1.239 | 0.144 | 0.748 | 2.258 |
| 8.21 | 1.122 | 0.167 | 0.697 | 2.281 |
| 9.87 | 1.035 | 0.236 | 0.636 | 1.502 |
| 11.53 | 0.977 | 0.278 | 0.624 | 0.803 |
| 13.18 | 0.954 | 0.296 | 0.618 | 0.436 |

A hop's forward barrier is its saddle less its start, and its backward one the saddle less its end. The last column is the furthest that any other atom ends from where it began, which is large when the hop rearranges its surroundings.

| Hop | Length (Å) | Start (eV) | Saddle (eV) | End (eV) | Forward (eV) | Back (eV) | Steps | Others move (Å) |
| --- | --- | --- | --- | --- | --- | --- | --- | --- |
| 1 | 3.32 | did not converge |  |  |  |  |  |  |
| 2 | 3.43 | 1.332 | 1.566 | 0.934 | 0.234 | 0.632 | 87 | 0.91 |
| 3 | 3.56 | 0.722 | 1.637 | 1.489 | 0.915 | 0.148 | 86 | 1.22 |
| 4 | 4.36 | 1.337 | 3.090 | 0.963 | 1.753 | 2.127 | 381 | 3.10 |
| 5 | 4.43 | did not converge |  |  |  |  |  |  |
| 6 | 4.48 | did not converge |  |  |  |  |  |  |
| 7 | 4.52 | 0.436 | 3.332 | 1.487 | 2.896 | 1.845 | 165 | 0.92 |
| 8 | 4.53 | 1.332 | 2.862 | 1.486 | 1.530 | 1.376 | 119 | 0.91 |
| 9 | 4.57 | 0.928 | 2.458 | 0.962 | 1.531 | 1.496 | 139 | 2.95 |
| 10 | 4.61 | 1.336 | 3.133 | 0.959 | 1.797 | 2.174 | 183 | 3.10 |
| 11 | 4.93 | 0.720 | 2.489 | 0.928 | 1.769 | 1.561 | 177 | 1.28 |
| 12 | 5.19 | did not converge |  |  |  |  |  |  |
| 13 | 5.25 | 0.721 | 3.438 | 0.928 | 2.717 | 2.510 | 375 | 1.51 |
| 14 | 5.53 | did not converge |  |  |  |  |  |  |
| 15 | 5.69 | 1.333 | 2.818 | 0.434 | 1.485 | 2.384 | 155 | 1.04 |
| 16 | 5.74 | 0.959 | 2.688 | 0.001 | 1.729 | 2.687 | 359 | 3.36 |
| 17 | 6.03 | did not converge |  |  |  |  |  |  |
| 18 | 6.04 | 0.959 | 2.370 | 0.000 | 1.411 | 2.370 | 253 | 3.39 |
| 19 | 6.09 | did not converge |  |  |  |  |  |  |
| 20 | 6.15 | 0.724 | 3.311 | 0.003 | 2.587 | 3.307 | 230 | 3.33 |
| 21 | 6.17 | 0.723 | 2.429 | 0.436 | 1.706 | 1.993 | 385 | 1.46 |

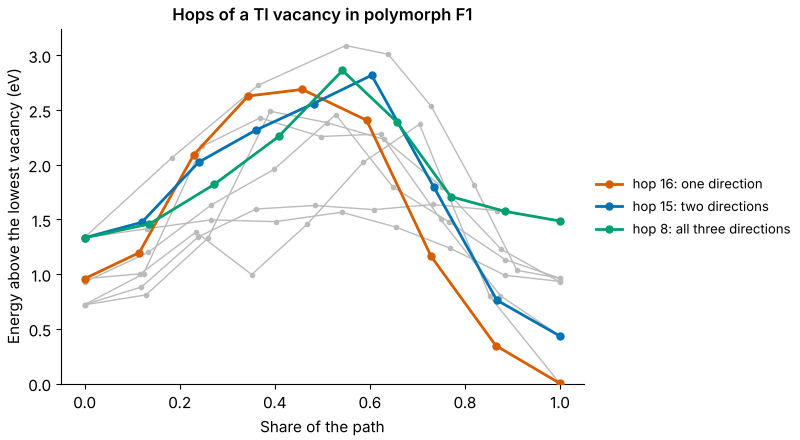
The energy along the ten lowest hops of a Tl vacancy in polymorph F1, with a point for each image of the band. The coloured ones are those that first open a way across the crystal.

The ends also give a vacancy's energy on each kind of site. Where the lowest and highest differ, the vacancy can relax in more than one way.

| Atoms | Lowest end (eV) | Highest end (eV) |
| --- | --- | --- |
| 53 | 0.000 | 0.003 |
| 52 | 0.434 | 0.436 |
| 49 | 0.720 | 0.724 |
| 50 | 0.928 | 0.934 |
| 51 | 0.959 | 0.963 |
| 48 | 1.332 | 1.337 |
| 54 | 1.486 | 1.489 |

An easy hop may only rattle a vacancy between two sites. So the hops and their copies under the symmetry were added in order of their saddles, until they joined a site to its own image in another cell. That saddle, measured from the lowest vacancy, is the barrier to crossing the crystal.

| Crosses | Barrier (eV) | Set by hop |
| --- | --- | --- |
| along [1 0 0] | 2.688 | 16 |
| within the (0 1 1) planes | 2.818 | 15 |
| in all three directions | 2.862 | 8 |

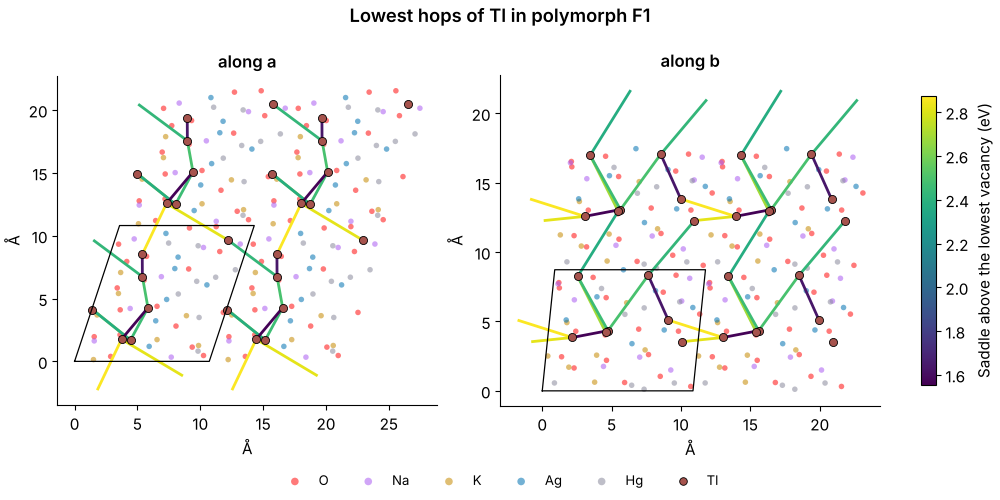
The Tl sites of polymorph F1 (outlined) and the hops between them whose saddles lie at most 2.86 eV above the lowest vacancy, drawn as straight lines and coloured by that height. They cross the crystal in all three directions. The black outline is the smallest cell (a, b, c = 8.85, 10.81, 11.50 Å; α, β, γ = 71°, 82°, 83°), whose axes needn't be the conventional cell's. Hops that overlap in projection may lie at different depths.

A vacancy's strain and charge reach its images, so the limiting hops were found again in 2×2×2 cells (432 sites, 17.5 Å wide). The largest of the changes in a hop's forward barrier, its backward barrier and its saddle's height above the band's lowest point is taken as the error, or 0.01 eV if it's less.

| Hop | The band's energies in the larger box (eV) | Forward and back there (eV) | In the first box (eV) |
| --- | --- | --- | --- |
| 8 | 0.000, 0.145, 0.836, 1.260, 1.604, 0.586, 0.046, 0.126, 0.223 | 1.604, 1.382 | 1.530, 1.376 |
| 15 | 0.000, 0.130, 0.655, 0.869, 1.130, 1.456, 0.427, -0.582, -0.880 | 1.456, 2.336 | 1.485, 2.384 |
| 16 | 0.000, 0.167, 0.934, 1.713, 1.773, 1.457, 0.512, -0.614, -0.955 | 1.773, 2.728 | 1.729, 2.687 |

A Tl vacancy crosses the crystal along [1 0 0] over 2.69 ± 0.04 eV, within the (0 1 1) planes over 2.82 ± 0.05 eV and in all three directions over 2.86 ± 0.07 eV. The error is the change in the limiting hop's own barrier in a larger box,
  though a way in more directions may need an earlier row's hop too, and share its error. It leaves out any change in that hop's height above the lowest vacancy, and the potential's own error. Of the 21 bands, 7 did not converge and are left out, so an easier way may exist.

With no vacancies put in, no diffusion of Tl through the framework was resolved in 40 ps at up to 775 K.

### Hops of an Hg vacancy

Taking out one Hg ion leaves a cell of charge -1, by the nominal charges, and that was given to the potential. The box was 2×2×1 cells, with 216 sites and a width of 10.8 Å. All energies are differences at one charge. In P1 the cell's 8 Hg sites are of 8 kinds, with 32 distinct hops of up to 6.5 Å. The shortest, and any others needed to join the sites, were calculated, 24 in all. A longer hop, or a way through another element's sites, can be easier, so the barriers below are upper bounds in that respect.

For each hop both ends were relaxed, and a band of seven images between them was relaxed with its highest image climbing to the saddle, until no nudged force was over 0.03 eV/Å. Each band follows, with the moving ion's fractional coordinates. Energies are measured from the lowest point of all the bands, which is the vacancy's lowest form and can lie between two sites. A band can settle on a ridge or fail to converge, so those that failed, and those within 0.25 eV of the highest crossing, were tried twice more from other starts. The lowest is kept.

Hop 1 takes the ion from the site of atom 43 in cell [0 0 0] to that of atom 42. At the highest image its neighbours are O at 2.35, Ag at 2.72, Ag at 2.85, O at 2.85, Ag at 2.98, Na at 3.19 Å. The tries that converged had saddles at 0.248, 0.248 and 0.248 eV.

| Path (Å) | x | y | z | Energy (eV) |
| --- | --- | --- | --- | --- |
| 0.00 | 0.669 | 0.779 | 0.689 | 0.196 |
| 0.42 | 0.665 | 0.762 | 0.710 | 0.205 |
| 0.84 | 0.664 | 0.744 | 0.733 | 0.224 |
| 1.28 | 0.666 | 0.725 | 0.755 | 0.237 |
| 1.74 | 0.672 | 0.706 | 0.775 | 0.248 |
| 2.19 | 0.690 | 0.682 | 0.797 | 0.198 |
| 2.64 | 0.710 | 0.663 | 0.815 | 0.075 |
| 3.08 | 0.728 | 0.654 | 0.826 | 0.011 |
| 3.51 | 0.737 | 0.646 | 0.836 | 0.005 |

Hop 2 takes the ion from the site of atom 46 in cell [0 0 0] to that of atom 44. At the highest image its neighbours are O at 2.27, O at 2.59, Ag at 2.85, Hg at 2.86, Ag at 2.91, Ag at 2.92 Å.

| Path (Å) | x | y | z | Energy (eV) |
| --- | --- | --- | --- | --- |
| 0.00 | 0.623 | 0.606 | 0.479 | 0.262 |
| 0.82 | 0.633 | 0.620 | 0.458 | 0.357 |
| 1.63 | 0.656 | 0.640 | 0.435 | 0.451 |
| 2.44 | 0.700 | 0.673 | 0.394 | 0.458 |
| 3.24 | 0.735 | 0.701 | 0.364 | 0.426 |
| 4.07 | 0.749 | 0.717 | 0.369 | 0.490 |
| 4.91 | 0.782 | 0.744 | 0.372 | 0.699 |
| 5.82 | 0.832 | 0.793 | 0.339 | 0.461 |
| 6.75 | 0.845 | 0.813 | 0.324 | 0.375 |

Hop 3 takes the ion from the site of atom 44 in cell [−1 0 0] to that of atom 40. At the highest image its neighbours are O at 2.01, O at 2.01, O at 2.69, Na at 3.05, Hg at 3.26, Ag at 3.28 Å.

| Path (Å) | x | y | z | Energy (eV) |
| --- | --- | --- | --- | --- |
| 0.00 | -0.149 | 0.829 | 0.303 | 1.636 |
| 1.27 | -0.152 | 0.845 | 0.281 | 1.355 |
| 2.54 | -0.147 | 0.842 | 0.276 | 1.421 |
| 3.78 | -0.132 | 0.837 | 0.261 | 1.549 |
| 5.00 | -0.099 | 0.823 | 0.195 | 1.441 |
| 6.22 | -0.074 | 0.811 | 0.159 | 1.102 |
| 7.40 | 0.017 | 0.857 | 0.115 | 0.708 |
| 8.58 | 0.040 | 0.874 | 0.100 | 0.402 |
| 9.75 | 0.049 | 0.879 | 0.096 | 0.263 |

Hop 4 takes the ion from the site of atom 45 in cell [0 0 0] to that of atom 41. At the highest image its neighbours are O at 2.29, O at 2.85, Ag at 2.96, Na at 2.98, Hg at 3.06, K at 3.27 Å. The tries that converged had saddles at 1.309, 1.307 and 1.307 eV.

| Path (Å) | x | y | z | Energy (eV) |
| --- | --- | --- | --- | --- |
| 0.00 | -0.006 | 0.727 | 0.598 | 0.962 |
| 0.68 | 0.000 | 0.744 | 0.600 | 1.035 |
| 1.37 | 0.006 | 0.780 | 0.601 | 1.136 |
| 2.07 | 0.020 | 0.827 | 0.603 | 1.239 |
| 2.76 | 0.031 | 0.872 | 0.613 | 1.307 |
| 3.35 | 0.032 | 0.912 | 0.627 | 1.110 |
| 3.94 | 0.016 | 0.943 | 0.651 | 0.755 |
| 4.53 | 0.008 | 0.961 | 0.667 | 0.519 |
| 5.13 | 0.008 | 0.968 | 0.674 | 0.495 |

Hop 5 takes the ion from the site of atom 45 in cell [1 0 0] to that of atom 43. At the highest image its neighbours are O at 2.89, Hg at 2.92, Ag at 2.95, Hg at 3.13, O at 3.19, Hg at 3.27 Å. The tries that converged had saddles at 0.559, 0.559 and 0.565 eV.

| Path (Å) | x | y | z | Energy (eV) |
| --- | --- | --- | --- | --- |
| 0.00 | 1.043 | 0.715 | 0.582 | 0.005 |
| 0.50 | 1.012 | 0.721 | 0.585 | 0.024 |
| 0.99 | 0.971 | 0.737 | 0.585 | 0.097 |
| 1.47 | 0.928 | 0.756 | 0.586 | 0.228 |
| 1.94 | 0.882 | 0.775 | 0.589 | 0.395 |
| 2.39 | 0.836 | 0.792 | 0.593 | 0.525 |
| 2.83 | 0.790 | 0.804 | 0.596 | 0.559 |
| 3.44 | 0.733 | 0.821 | 0.604 | 0.527 |
| 4.04 | 0.685 | 0.839 | 0.617 | 0.496 |

Hop 6 takes the ion from the site of atom 46 in cell [0 0 0] to that of atom 43. At the highest image its neighbours are Ag at 2.77, Ag at 2.78, O at 3.00, Hg at 3.02, Hg at 3.10, Ag at 3.19 Å. The tries that converged had saddles at 0.513, 0.511 and 0.511 eV.

| Path (Å) | x | y | z | Energy (eV) |
| --- | --- | --- | --- | --- |
| 0.00 | 0.634 | 0.612 | 0.494 | 0.006 |
| 0.48 | 0.632 | 0.634 | 0.500 | 0.043 |
| 0.97 | 0.632 | 0.662 | 0.515 | 0.180 |
| 1.45 | 0.639 | 0.692 | 0.534 | 0.340 |
| 1.94 | 0.652 | 0.721 | 0.554 | 0.465 |
| 2.43 | 0.666 | 0.750 | 0.572 | 0.511 |
| 2.97 | 0.678 | 0.783 | 0.590 | 0.469 |
| 3.50 | 0.685 | 0.816 | 0.606 | 0.398 |
| 4.02 | 0.689 | 0.839 | 0.616 | 0.380 |

Hop 7 takes the ion from the site of atom 47 in cell [1 0 0] to that of atom 42. At the highest image its neighbours are O at 2.11, Ag at 2.61, Ag at 2.80, O at 2.90, O at 2.95, Na at 2.98 Å. The tries that converged had saddles at 0.902, 0.904 and 0.903 eV.

| Path (Å) | x | y | z | Energy (eV) |
| --- | --- | --- | --- | --- |
| 0.00 | 1.079 | 0.397 | 0.867 | 0.194 |
| 1.51 | 1.070 | 0.407 | 0.864 | 0.237 |
| 3.02 | 1.073 | 0.405 | 0.869 | 0.044 |
| 4.54 | 1.034 | 0.431 | 0.857 | 0.241 |
| 6.05 | 0.949 | 0.488 | 0.859 | 0.701 |
| 7.55 | 0.904 | 0.540 | 0.861 | 0.902 |
| 8.87 | 0.846 | 0.598 | 0.866 | 0.756 |
| 10.21 | 0.802 | 0.612 | 0.875 | 0.716 |
| 11.54 | 0.798 | 0.614 | 0.875 | 0.782 |

Hop 8 takes the ion from the site of atom 45 in cell [1 0 0] to that of atom 44. At the highest image its neighbours are Ag at 2.88, Ag at 2.90, Hg at 2.95, O at 3.03, Hg at 3.30, K at 3.30 Å. The tries that converged had saddles at 0.870, 0.871 and 0.873 eV.

| Path (Å) | x | y | z | Energy (eV) |
| --- | --- | --- | --- | --- |
| 0.00 | 1.087 | 0.726 | 0.584 | 0.263 |
| 0.94 | 1.086 | 0.717 | 0.576 | 0.390 |
| 1.88 | 1.069 | 0.712 | 0.566 | 0.474 |
| 2.83 | 1.019 | 0.730 | 0.544 | 0.758 |
| 3.78 | 0.961 | 0.756 | 0.507 | 0.870 |
| 4.92 | 0.892 | 0.789 | 0.460 | 0.481 |
| 6.05 | 0.865 | 0.794 | 0.441 | 0.392 |
| 7.21 | 0.856 | 0.787 | 0.391 | 0.547 |
| 8.38 | 0.845 | 0.818 | 0.325 | 0.495 |

Hop 9 takes the ion from the site of atom 44 in cell [0 0 0] to that of atom 43. At the highest image its neighbours are O at 2.11, Hg at 2.79, Hg at 2.83, Ag at 2.86, Ag at 2.91, O at 3.25 Å. The tries that converged had saddles at 0.265, 0.263 and 0.458 eV.

| Path (Å) | x | y | z | Energy (eV) |
| --- | --- | --- | --- | --- |
| 0.00 | 0.847 | 0.816 | 0.328 | 0.000 |
| 0.29 | 0.847 | 0.816 | 0.329 | 0.000 |
| 0.59 | 0.847 | 0.815 | 0.333 | 0.013 |
| 0.90 | 0.848 | 0.810 | 0.344 | 0.056 |
| 1.21 | 0.852 | 0.799 | 0.366 | 0.165 |
| 1.53 | 0.853 | 0.790 | 0.389 | 0.206 |
| 1.85 | 0.849 | 0.787 | 0.411 | 0.238 |
| 2.19 | 0.842 | 0.789 | 0.432 | 0.257 |
| 2.52 | 0.835 | 0.793 | 0.447 | 0.263 |

Hop 10 takes the ion from the site of atom 43 in cell [−1 0 0] to that of atom 41. At the highest image its neighbours are O at 2.18, Hg at 2.84, O at 2.96, Na at 3.10, Hg at 3.14, K at 3.15 Å. The tries that converged had saddles at 1.558, 1.558 and 1.558 eV.

| Path (Å) | x | y | z | Energy (eV) |
| --- | --- | --- | --- | --- |
| 0.00 | -0.352 | 0.839 | 0.636 | 0.963 |
| 0.82 | -0.315 | 0.838 | 0.630 | 1.063 |
| 1.63 | -0.272 | 0.835 | 0.617 | 1.178 |
| 2.45 | -0.217 | 0.848 | 0.618 | 1.448 |
| 3.28 | -0.151 | 0.873 | 0.624 | 1.558 |
| 4.00 | -0.091 | 0.905 | 0.628 | 1.375 |
| 4.72 | -0.041 | 0.936 | 0.639 | 0.699 |
| 5.44 | -0.011 | 0.960 | 0.663 | 0.082 |
| 6.16 | 0.010 | 0.966 | 0.672 | 0.001 |

Hop 11 takes the ion from the site of atom 45 in cell [1 0 0] to that of atom 42. At the highest image its neighbours are O at 2.25, Ag at 2.62, Hg at 2.87, O at 2.94, Na at 3.03, Hg at 3.05 Å. The tries that converged had saddles at 0.925, 0.926 and 0.929 eV.

| Path (Å) | x | y | z | Energy (eV) |
| --- | --- | --- | --- | --- |
| 0.00 | 1.038 | 0.701 | 0.611 | 0.193 |
| 0.64 | 1.019 | 0.692 | 0.628 | 0.255 |
| 1.27 | 0.989 | 0.687 | 0.649 | 0.457 |
| 1.88 | 0.956 | 0.681 | 0.683 | 0.707 |
| 2.48 | 0.919 | 0.672 | 0.722 | 0.888 |
| 3.07 | 0.885 | 0.659 | 0.756 | 0.925 |
| 3.82 | 0.833 | 0.648 | 0.801 | 0.805 |
| 4.55 | 0.784 | 0.639 | 0.832 | 0.553 |
| 5.27 | 0.749 | 0.636 | 0.845 | 0.496 |

Hop 12 takes the ion from the site of atom 47 in cell [0 0 0] to that of atom 45. At the highest image its neighbours are O at 2.26, O at 2.52, Ag at 2.63, Na at 2.71, Hg at 2.80, Na at 2.94 Å. The tries that converged had saddles at 1.528, 1.526 and 1.529 eV.

| Path (Å) | x | y | z | Energy (eV) |
| --- | --- | --- | --- | --- |
| 0.00 | 0.066 | 0.403 | 0.871 | 0.498 |
| 1.00 | 0.059 | 0.420 | 0.857 | 0.600 |
| 2.01 | 0.036 | 0.444 | 0.829 | 0.996 |
| 3.01 | 0.049 | 0.476 | 0.774 | 1.357 |
| 4.02 | 0.058 | 0.527 | 0.717 | 1.526 |
| 5.18 | 0.052 | 0.614 | 0.659 | 1.145 |
| 6.34 | 0.043 | 0.687 | 0.614 | 0.728 |
| 7.51 | 0.036 | 0.705 | 0.599 | 0.725 |
| 8.68 | 0.039 | 0.707 | 0.595 | 0.776 |

Hop 13 takes the ion from the site of atom 46 in cell [−1 0 0] to that of atom 45. At the highest image its neighbours are Ag at 2.68, Hg at 2.81, Hg at 2.86, Ag at 2.87, Hg at 3.13, Ag at 3.34 Å. The tries that converged had saddles at 1.426, 1.433 and 1.436 eV.

| Path (Å) | x | y | z | Energy (eV) |
| --- | --- | --- | --- | --- |
| 0.00 | -0.368 | 0.609 | 0.492 | 0.496 |
| 0.96 | -0.343 | 0.636 | 0.506 | 0.657 |
| 1.92 | -0.294 | 0.673 | 0.533 | 1.132 |
| 2.87 | -0.216 | 0.701 | 0.557 | 1.426 |
| 3.51 | -0.154 | 0.712 | 0.568 | 1.227 |
| 4.17 | -0.094 | 0.719 | 0.578 | 0.854 |
| 4.83 | -0.041 | 0.721 | 0.586 | 0.579 |
| 5.52 | 0.007 | 0.714 | 0.592 | 0.428 |
| 6.23 | 0.045 | 0.711 | 0.587 | 0.377 |

Hop 14 takes the ion from the site of atom 42 in cell [−1 0 0] to that of atom 41. At the highest image its neighbours are O at 2.02, Hg at 2.62, Na at 2.81, Hg at 2.96, Na at 3.15, Na at 3.22 Å. The tries that converged had saddles at 1.959, 1.960 and 1.955 eV.

| Path (Å) | x | y | z | Energy (eV) |
| --- | --- | --- | --- | --- |
| 0.00 | -0.253 | 0.627 | 0.858 | 0.963 |
| 1.13 | -0.232 | 0.635 | 0.853 | 1.116 |
| 2.26 | -0.202 | 0.652 | 0.844 | 1.469 |
| 3.40 | -0.170 | 0.705 | 0.807 | 1.795 |
| 4.56 | -0.164 | 0.781 | 0.754 | 1.908 |
| 5.73 | -0.121 | 0.843 | 0.712 | 1.955 |
| 7.11 | -0.052 | 0.929 | 0.676 | 1.488 |
| 8.49 | 0.016 | 0.972 | 0.683 | 0.328 |
| 9.89 | 0.026 | 0.976 | 0.665 | 0.192 |

Hop 15 takes the ion from the site of atom 46 in cell [0 0 0] to that of atom 42. At the highest image its neighbours are O at 2.26, Ag at 2.63, Ag at 2.75, Ag at 2.81, Hg at 2.85, O at 2.87 Å. The tries that converged had saddles at 1.149, 1.146 and 1.150 eV.

| Path (Å) | x | y | z | Energy (eV) |
| --- | --- | --- | --- | --- |
| 0.00 | 0.639 | 0.592 | 0.505 | 0.196 |
| 1.18 | 0.606 | 0.561 | 0.555 | 0.479 |
| 2.37 | 0.568 | 0.543 | 0.623 | 1.003 |
| 3.59 | 0.547 | 0.541 | 0.695 | 0.990 |
| 4.83 | 0.557 | 0.580 | 0.742 | 0.958 |
| 6.09 | 0.579 | 0.611 | 0.773 | 1.146 |
| 7.40 | 0.620 | 0.632 | 0.810 | 0.965 |
| 8.72 | 0.666 | 0.632 | 0.833 | 0.492 |
| 10.04 | 0.726 | 0.631 | 0.846 | 0.376 |

Hop 16 takes the ion from the site of atom 41 in cell [0 0 −1] to that of atom 40. At the highest image its neighbours are O at 2.14, O at 2.33, Tl at 2.84, Na at 2.85, Na at 2.90, O at 2.95 Å. The tries that converged had saddles at 2.765 and 2.765 eV.

| Path (Å) | x | y | z | Energy (eV) |
| --- | --- | --- | --- | --- |
| 0.00 | 0.010 | 0.966 | -0.323 | 1.640 |
| 1.56 | 0.019 | 0.974 | -0.343 | 2.007 |
| 3.11 | 0.017 | 0.977 | -0.345 | 2.438 |
| 4.66 | 0.045 | 0.987 | -0.285 | 1.869 |
| 6.21 | 0.052 | 0.986 | -0.251 | 2.123 |
| 7.76 | 0.090 | 0.925 | -0.186 | 2.765 |
| 9.28 | 0.090 | 0.888 | -0.112 | 2.545 |
| 10.79 | 0.097 | 0.880 | 0.002 | 1.802 |
| 12.31 | 0.072 | 0.887 | 0.075 | 0.963 |

Hop 17 takes the ion from the site of atom 46 in cell [0 0 0] to that of atom 45. At the highest image its neighbours are O at 2.70, Ag at 2.90, Tl at 3.15, Ag at 3.29, Tl at 3.31, Na at 3.31 Å. The tries that converged had saddles at 1.285, 1.285 and 1.285 eV.

| Path (Å) | x | y | z | Energy (eV) |
| --- | --- | --- | --- | --- |
| 0.00 | 0.635 | 0.607 | 0.493 | 0.496 |
| 1.76 | 0.630 | 0.606 | 0.494 | 0.644 |
| 3.53 | 0.628 | 0.609 | 0.495 | 0.848 |
| 5.29 | 0.614 | 0.631 | 0.486 | 0.937 |
| 7.04 | 0.457 | 0.687 | 0.456 | 1.285 |
| 9.20 | 0.231 | 0.718 | 0.478 | 0.881 |
| 11.36 | 0.167 | 0.726 | 0.509 | 0.967 |
| 13.53 | 0.092 | 0.720 | 0.549 | 0.838 |
| 15.69 | 0.043 | 0.714 | 0.586 | 0.376 |

Hop 18 takes the ion from the site of atom 44 in cell [−1 0 0] to that of atom 41. At the highest image its neighbours are O at 2.02, O at 2.03, Hg at 2.93, Hg at 2.93, K at 3.10, Na at 3.23 Å.

| Path (Å) | x | y | z | Energy (eV) |
| --- | --- | --- | --- | --- |
| 0.00 | -0.156 | 0.813 | 0.327 | 0.962 |
| 2.42 | -0.144 | 0.819 | 0.466 | 1.744 |
| 4.84 | -0.157 | 0.889 | 0.575 | 1.905 |
| 7.27 | -0.163 | 0.901 | 0.584 | 2.064 |
| 9.45 | -0.173 | 0.900 | 0.584 | 1.532 |
| 11.66 | -0.154 | 0.913 | 0.596 | 1.591 |
| 13.91 | -0.027 | 0.964 | 0.654 | 0.824 |
| 16.17 | 0.005 | 0.966 | 0.680 | 0.458 |
| 18.43 | 0.003 | 0.968 | 0.677 | 0.263 |

Hop 20 takes the ion from the site of atom 45 in cell [0 0 0] to that of atom 40. At the highest image its neighbours are O at 2.11, O at 2.51, Hg at 2.73, K at 3.05, Ag at 3.15, K at 3.24 Å. The tries that converged had saddles at 3.119, 2.805 and 3.107 eV.

| Path (Å) | x | y | z | Energy (eV) |
| --- | --- | --- | --- | --- |
| 0.00 | 0.049 | 0.713 | 0.583 | 1.639 |
| 1.48 | 0.072 | 0.721 | 0.551 | 1.729 |
| 2.97 | 0.100 | 0.741 | 0.479 | 2.063 |
| 4.45 | 0.147 | 0.767 | 0.367 | 2.638 |
| 5.93 | 0.131 | 0.806 | 0.254 | 2.805 |
| 7.15 | 0.092 | 0.863 | 0.182 | 2.397 |
| 8.36 | 0.068 | 0.888 | 0.103 | 1.045 |
| 9.59 | 0.064 | 0.894 | 0.083 | 0.613 |
| 10.82 | 0.065 | 0.891 | 0.084 | 0.493 |

Hop 21 takes the ion from the site of atom 47 in cell [1 0 0] to that of atom 43. At the highest image its neighbours are O at 2.29, Ag at 2.70, Hg at 2.76, Hg at 2.76, Na at 3.13, Hg at 3.36 Å. The tries that converged had saddles at 1.992 and 1.884 eV.

| Path (Å) | x | y | z | Energy (eV) |
| --- | --- | --- | --- | --- |
| 0.00 | 1.064 | 0.409 | 0.871 | 0.004 |
| 1.32 | 1.033 | 0.431 | 0.857 | 0.205 |
| 2.64 | 0.964 | 0.485 | 0.849 | 0.692 |
| 3.96 | 0.946 | 0.564 | 0.828 | 1.006 |
| 5.28 | 0.926 | 0.633 | 0.783 | 1.384 |
| 6.60 | 0.873 | 0.707 | 0.702 | 1.884 |
| 8.47 | 0.760 | 0.805 | 0.631 | 1.257 |
| 10.35 | 0.684 | 0.813 | 0.646 | 0.672 |
| 12.23 | 0.679 | 0.814 | 0.646 | 0.777 |

Hop 22 takes the ion from the site of atom 42 in cell [−1 0 −1] to that of atom 40. At the highest image its neighbours are O at 2.12, O at 2.17, O at 2.32, O at 2.49, Na at 2.72, Na at 2.81 Å.

| Path (Å) | x | y | z | Energy (eV) |
| --- | --- | --- | --- | --- |
| 0.00 | -0.226 | 0.633 | -0.140 | 1.637 |
| 1.90 | -0.200 | 0.626 | -0.134 | 2.225 |
| 3.80 | -0.171 | 0.642 | -0.111 | 2.859 |
| 5.70 | -0.114 | 0.703 | -0.063 | 3.301 |
| 7.34 | -0.057 | 0.723 | -0.029 | 3.074 |
| 8.97 | -0.022 | 0.825 | -0.071 | 3.071 |
| 10.59 | 0.049 | 0.852 | 0.014 | 1.979 |
| 12.20 | 0.054 | 0.873 | 0.063 | 0.526 |
| 13.82 | 0.054 | 0.881 | 0.070 | 0.193 |

Hop 24 takes the ion from the site of atom 44 in cell [0 0 0] to that of atom 42. At the highest image its neighbours are Hg at 2.59, Ag at 2.64, Hg at 2.88, Ag at 2.97, O at 3.00, Hg at 3.12 Å. The tries that converged had saddles at 1.965 and 1.965 eV.

| Path (Å) | x | y | z | Energy (eV) |
| --- | --- | --- | --- | --- |
| 0.00 | 0.846 | 0.820 | 0.339 | 0.194 |
| 1.62 | 0.855 | 0.791 | 0.419 | 0.563 |
| 3.25 | 0.823 | 0.791 | 0.497 | 1.066 |
| 4.89 | 0.763 | 0.798 | 0.571 | 1.476 |
| 6.53 | 0.724 | 0.725 | 0.685 | 1.965 |
| 8.42 | 0.724 | 0.681 | 0.803 | 1.600 |
| 10.31 | 0.727 | 0.654 | 0.835 | 1.065 |
| 12.20 | 0.722 | 0.674 | 0.814 | 0.472 |
| 14.08 | 0.741 | 0.656 | 0.827 | 0.262 |

A hop's forward barrier is its saddle less its start, and its backward one the saddle less its end. The last column is the furthest that any other atom ends from where it began, which is large when the hop rearranges its surroundings.

| Hop | Length (Å) | Start (eV) | Saddle (eV) | End (eV) | Forward (eV) | Back (eV) | Steps | Others move (Å) |
| --- | --- | --- | --- | --- | --- | --- | --- | --- |
| 1 | 2.91 | 0.196 | 0.248 | 0.005 | 0.052 | 0.243 | 42 | 1.43 |
| 2 | 3.14 | 0.262 | 0.699 | 0.375 | 0.437 | 0.324 | 272 | 2.34 |
| 3 | 3.15 | 1.636 | 1.636 | 0.263 | 0.000 | 1.373 | 302 | 2.38 |
| 4 | 3.22 | 0.962 | 1.307 | 0.495 | 0.345 | 0.812 | 161 | 0.76 |
| 5 | 3.34 | 0.005 | 0.559 | 0.496 | 0.554 | 0.063 | 70 | 0.39 |
| 6 | 3.41 | 0.006 | 0.511 | 0.380 | 0.505 | 0.131 | 60 | 0.21 |
| 7 | 3.53 | 0.194 | 0.902 | 0.782 | 0.708 | 0.120 | 281 | 1.92 |
| 8 | 3.54 | 0.263 | 0.870 | 0.495 | 0.606 | 0.374 | 148 | 2.36 |
| 9 | 3.58 | 0.000 | 0.263 | 0.263 | 0.263 | 0.000 | 54 | 0.46 |
| 10 | 3.59 | 0.963 | 1.558 | 0.001 | 0.595 | 1.557 | 104 | 0.59 |
| 11 | 3.74 | 0.193 | 0.925 | 0.496 | 0.732 | 0.429 | 63 | 1.48 |
| 12 | 3.78 | 0.498 | 1.526 | 0.776 | 1.029 | 0.750 | 214 | 0.83 |
| 13 | 4.35 | 0.496 | 1.426 | 0.377 | 0.930 | 1.049 | 103 | 0.40 |
| 14 | 4.41 | 0.963 | 1.955 | 0.192 | 0.991 | 1.763 | 168 | 1.59 |
| 15 | 4.42 | 0.196 | 1.146 | 0.376 | 0.950 | 0.771 | 270 | 1.38 |
| 16 | 4.49 | 1.640 | 2.765 | 0.963 | 1.125 | 1.802 | 314 | 0.79 |
| 17 | 5.20 | 0.496 | 1.285 | 0.376 | 0.788 | 0.909 | 295 | 0.43 |
| 18 | 5.28 | 0.962 | 2.064 | 0.263 | 1.102 | 1.801 | 367 | 2.69 |
| 19 | 5.30 | did not converge |  |  |  |  |  |  |
| 20 | 5.57 | 1.639 | 2.805 | 0.493 | 1.166 | 2.312 | 232 | 0.47 |
| 21 | 5.60 | 0.004 | 1.884 | 0.777 | 1.880 | 1.107 | 204 | 0.81 |
| 22 | 5.65 | 1.637 | 3.301 | 0.193 | 1.664 | 3.108 | 375 | 1.87 |
| 23 | 5.72 | did not converge |  |  |  |  |  |  |
| 24 | 5.72 | 0.194 | 1.965 | 0.262 | 1.770 | 1.703 | 251 | 2.92 |

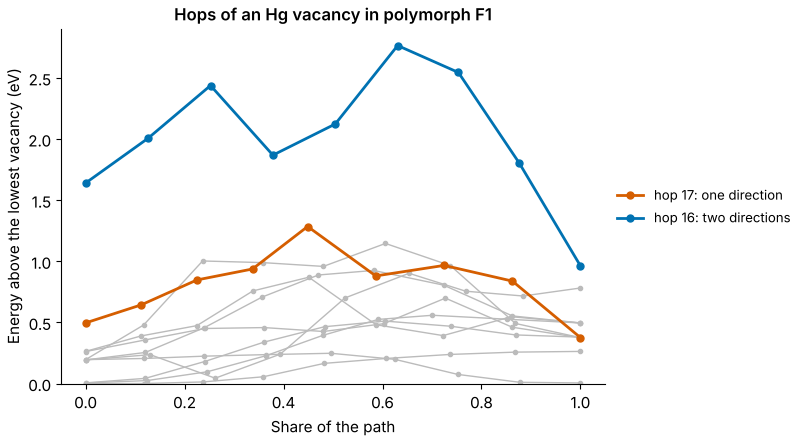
The energy along the ten lowest hops of an Hg vacancy in polymorph F1, and 1 more that opens a way across, with a point for each image of the band. The coloured ones are those that first open a way across the crystal.

The ends also give a vacancy's energy on each kind of site. Where the lowest and highest differ, the vacancy can relax in more than one way.

| Atoms | Lowest end (eV) | Highest end (eV) |
| --- | --- | --- |
| 43 | 0.000 | 0.006 |
| 42 | 0.192 | 0.196 |
| 44 | 0.262 | 0.263 |
| 46 | 0.375 | 0.380 |
| 45 | 0.493 | 0.498 |
| 47 | 0.776 | 0.782 |
| 41 | 0.962 | 0.963 |
| 40 | 1.636 | 1.640 |

An easy hop may only rattle a vacancy between two sites. So the hops and their copies under the symmetry were added in order of their saddles, until they joined a site to its own image in another cell. That saddle, measured from the lowest vacancy, is the barrier to crossing the crystal.

| Crosses | Barrier (eV) | Set by hop |
| --- | --- | --- |
| along [1 0 0] | 1.285 | 17 |
| within the (0 1 0) planes | 2.765 | 16 |

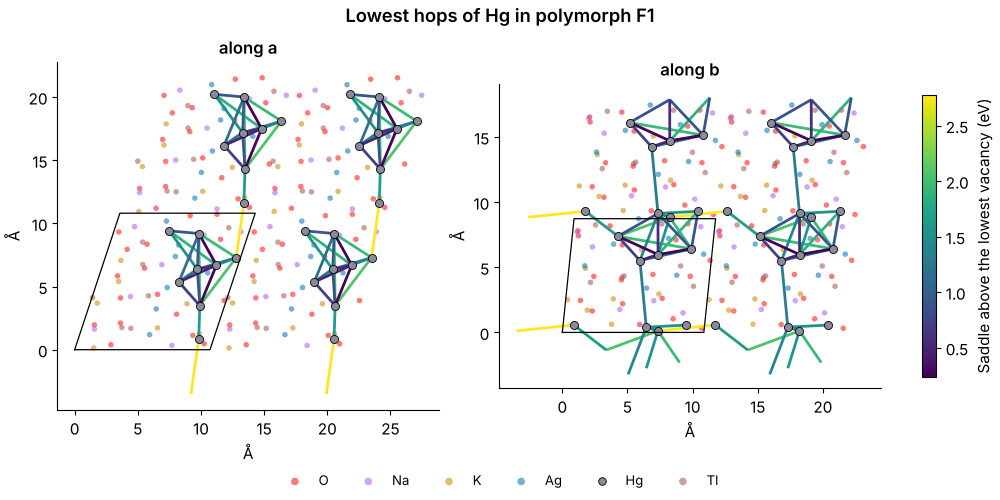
The Hg sites of polymorph F1 (outlined) and the hops between them whose saddles lie at most 2.76 eV above the lowest vacancy, drawn as straight lines and coloured by that height. They cross the crystal within the (0 1 0) planes. The black outline is the smallest cell (a, b, c = 8.85, 10.81, 11.50 Å; α, β, γ = 71°, 82°, 83°), whose axes needn't be the conventional cell's. Hops that overlap in projection may lie at different depths.

A vacancy's strain and charge reach its images, so the limiting hops were found again in 2×2×2 cells (432 sites, 17.5 Å wide). The largest of the changes in a hop's forward barrier, its backward barrier and its saddle's height above the band's lowest point is taken as the error, or 0.01 eV if it's less.

| Hop | The band's energies in the larger box (eV) | Forward and back there (eV) | In the first box (eV) |
| --- | --- | --- | --- |
| 16 | 0.000, 0.071, 0.969, 0.682, 0.538, 1.068, 0.843, 0.172, -0.732 | 1.068, 1.800 | 1.125, 1.802 |
| 17 | 0.000, 0.119, 0.528, 1.206, 1.664, 1.237, 0.690, 0.072, -0.114 | 1.664, 1.778 | 0.788, 0.909 |

An Hg vacancy crosses the crystal along [1 0 0] over 1.28 ± 0.88 eV and within the (0 1 0) planes over 2.76 ± 0.06 eV. The error is the change in the limiting hop's own barrier in a larger box,
  though a way in more directions may need an earlier row's hop too, and share its error. It leaves out any change in that hop's height above the lowest vacancy, and the potential's own error. The barrier in the third direction isn't known, as the bands that would join the sites that way did not converge. Of the 24 bands, 2 did not converge and are left out, so an easier way may exist.

With no vacancies put in, the molecular dynamics of the perfect crystal resolved a D for Hg at 775 K (only as an upper limit at 775 K). At 775 K it was at most 1.5 × 10⁻⁶ cm²/s, with 13 of 64 atoms beyond 2 Å and 1 beyond 6 Å. Of the other atoms 9% went beyond 2 Å.

### Diffusion of Ag with vacancies

A perfect crystal this small has no vacancies, so 1 of its 56 Ag ions was taken out, at random, and the cell was given a charge of -1. That stands for a doped sample whose dopants don't trap the vacancies. Each run had the lattice of the perfect crystal at its temperature, settled for 10 ps and was followed for 120 ps. D is a sixth of the slope of the mean squared displacement, between a tenth and four tenths of the run, with an error from resampling the ions. A hop is a move of over 1.8 Å in 2 ps. A run counts if under a tenth of the other atoms ended over 2 Å from where they began, and either D is over three times its error with ten ions beyond 2 Å, or over twice its error with five beyond 6 Å.

| Time (ps) | 560 K (Å²) | 610 K (Å²) | 670 K (Å²) | 720 K (Å²) | 780 K (Å²) |
| --- | --- | --- | --- | --- | --- |
| 0.1 | 0.100 | 0.110 | 0.119 | 0.131 | 0.141 |
| 0.2 | 0.234 | 0.262 | 0.287 | 0.320 | 0.347 |
| 0.3 | 0.316 | 0.359 | 0.402 | 0.454 | 0.501 |
| 0.6 | 0.387 | 0.452 | 0.533 | 0.621 | 0.724 |
| 1.1 | 0.383 | 0.462 | 0.584 | 0.679 | 0.846 |
| 2.0 | 0.373 | 0.460 | 0.615 | 0.751 | 0.995 |
| 3.6 | 0.391 | 0.493 | 0.695 | 0.874 | 1.214 |
| 6.6 | 0.399 | 0.518 | 0.800 | 1.022 | 1.493 |
| 12.0 | 0.416 | 0.554 | 0.969 | 1.166 | 1.887 |
| 18.0 | 0.394 | 0.537 | 1.128 | 1.344 | 2.262 |
| 24.0 | 0.410 | 0.570 | 1.285 | 1.490 | 2.616 |
| 30.0 | 0.403 | 0.578 | 1.513 | 1.631 | 2.968 |
| 36.0 | 0.403 | 0.536 | 1.584 | 1.820 | 3.348 |
| 42.0 | 0.384 | 0.544 | 1.787 | 1.842 | 3.542 |
| 48.0 | 0.413 | 0.578 | 1.876 | 2.001 | 3.869 |

| T (K) | Hops | Ions beyond 2 Å | Beyond 6 Å | Other atoms moved (%) | D (cm²/s) |
| --- | --- | --- | --- | --- | --- |
| 560 | 1 | 1 | 0 | 0 | not resolved |
| 610 | 3 | 0 | 0 | 1 | not resolved |
| 670 | 24 | 9 | 0 | 2 | not resolved |
| 720 | 30 | 19 | 0 | 10 | not given |
| 780 | 81 | 19 | 0 | 12 | not given |

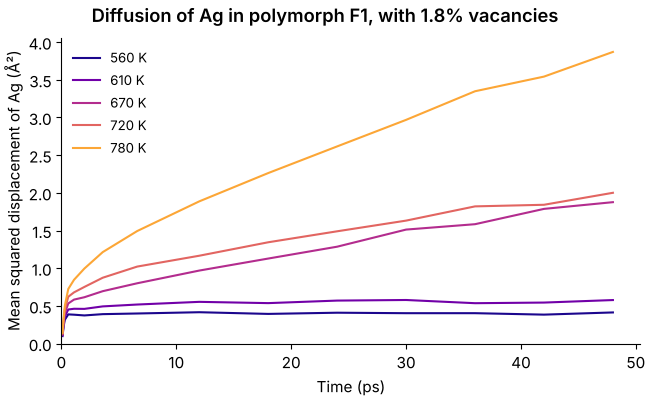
The mean squared displacement of Ag in polymorph F1 with 1.8% of its sites empty.

With 1 vacancy on 56 Ag sites (1.8%), no run gave a diffusion coefficient. At 560, 610 and 670 K too little motion was seen in 120 ps. At 720 and 780 K a tenth or more of the other atoms moved too. The number of vacancies was chosen and not calculated.

In the bands of K, Na, Tl and Hg taken together the potential warned, for 27% of the configurations, that its answers are less reliable.

Further known sources of error: forms, sites, paths or phases that the search missed.

## Valence photoemission of K7Na7Tl7Ag7Hg8O18, polymorph F1

An X-ray ejects a valence electron from close to a nucleus, where its orbital is much as in the free atom. So the spectrum is the density of filled states, with each element's s, p, d and f parts weighted by that atomic shell's cross-section: I(E) = Σ (σ/s) × D(E), with s the share that is explained below. The weights fall at different rates as the photons harden, so two photon energies tell the orbitals apart.

The states are from r²SCAN, at a cutoff of 500 eV, on the structure that r²SCAN+rVV10 relaxed, and are repeated in LAK, a meta-GGA of another design, for an error bar. Their energies are Kohn–Sham levels, which put localised bands at too small a binding energy. Spin–orbit splitting, satellites, lifetimes and the angle of emission are left out. Spectra are broadened to 0.6 eV at half height.

A cross-section is for a whole electron, while D(E) counts only the part of each state that lies inside the atoms' spheres. So each cross-section is divided by the share of the free atom's orbital that lies inside the same sphere. That is rough where the share is small, as for a cation's empty outer shells.

Nothing bound by more than 34 eV is shown.

Ordering of polymorph F1: F1-1, P1, 54 atoms, standing for orderings with 100% of the polymorph's weight at 300 K. Taken as metals: Ag5Hg3, Ag5Hg8.

For reference, NaTlO2, K2HgO2, Ag5Hg3, KTlO, Na5TlO4 and Ag5Hg8 are relaxed in the same way and put through the same calculation. They made up the lowest mixture of competing phases at 0 K in the learned potential of the structure search. DFT may favour another mixture, so a sample that split could hold other phases, with other spectra.

The cross-sections are calculated for free atoms in their ground configurations, in the Hartree–Fock–Slater model, without relativity. For each electron of a shell l they are σ = (4π²αω/3)[l R(l − 1)² + (l + 1) R(l + 1)²]/(2l + 1), with R the radial dipole integral to the continuum. Each orbital is given the cross-section of the element's outermost shell of that kind. Where the filled s or p shell beneath is in the valence too, states within 6 eV of that deep band's peak are given the deep shell's cross-section instead. A d or f part with no such shell in the valence is mostly the neighbours' tails, and gets no weight.

| Shell | Level in the free atom (eV) | Barns per electron at 1.5 keV | Barns per electron at 6 keV | Radius set for the sphere (Å) | Share inside it |
| --- | --- | --- | --- | --- | --- |
| O 2s | -29.2 | 934 | 18.3 | 0.85 | 0.85 |
| O 2p | -14.2 | 63.5 | 0.31 | 0.85 | 0.778 |
| Na 3s | -5.1 | 85.5 | 2.13 | 1.45 | 0.228 |
| Na 3p | -3.0 | 5.25 | 0.0344 | 1.45 | 0.0663 |
| Na 2p | -36.3 | 423 | 2.74 | 1.45 | 0.999 |
| K 4s | -4.2 | 92.7 | 3.65 | 1.45 | 0.0918 |
| K 3s | -40.2 | 1890 | 75.2 | 1.45 | 0.992 |
| K 4p | -2.7 | 19.1 | 0.226 | 1.45 | 0.0236 |
| K 3p | -23.6 | 799 | 9.34 | 1.45 | 0.975 |
| Ag 5s | -6.4 | 271 | 18.3 | 1.45 | 0.375 |
| Ag 5p | -3.3 | 85 | 3.48 | 1.45 | 0.101 |
| Ag 4d | -12.7 | 2100 | 24.3 | 1.45 | 0.969 |
| Hg 6s | -7.7 | 355 | 27.6 | 1.32 | 0.361 |
| Hg 6p | -3.6 | 130 | 9.32 | 1.32 | 0.107 |
| Hg 5d | -17.3 | 2990 | 113 | 1.32 | 0.955 |
| Tl 6s | -10.0 | 470 | 36.6 | 1.45 | 0.576 |
| Tl 6p | -4.6 | 237 | 17.1 | 1.45 | 0.273 |
| Tl 5d | -24.0 | 3410 | 132 | 1.45 | 0.985 |
| K 3d | -1.8 | 2.96 | 0.00784 | 1.45 | 0.185 |

### K7Na7Tl7Ag7Hg8O18, polymorph F1, ordering F1-1

In r²SCAN, on a 3×3×3 mesh, the highest filled level is at 3.2934 eV. The settings and the last cycles are below, and then, as a sample of VASP's projections, those of the highest filled band at the first k-point. The atoms are 18 O, 7 Na, 7 K, 7 Ag, 8 Hg, 7 Tl, in that order.

```
ENCUT = 500
ISMEAR = 0
SIGMA = 0.03
METAGGA = R2SCAN
LORBIT = 1
RWIGS = 0.85 1.45 1.45 1.45 1.32 1.45

       N       E                     dE             d eps       ncg     rms          rms(c)
DAV:   8    -0.113667202008E+04    0.75687E-04   -0.68841E-05  6440   0.475E-02    0.920E-03
DAV:   9    -0.113667202174E+04   -0.16524E-05   -0.34096E-05  6240   0.394E-02
   1 F= -.11366720E+04 E0= -.11366720E+04  d E =-.247664E-65

band   309 # energy    3.09873779 # occ.  2.00000000
ion      s     py     pz     px    dxy    dyz    dz2    dxz  x2-y2  fy3x2   fxyz   fyz2    fz3   fxz2   fzx2    fx3    tot
    1  0.000  0.000  0.000  0.001  0.000  0.000  0.000  0.000  0.000  0.000  0.000  0.000  0.000  0.000  0.000  0.000  0.001
    2  0.000  0.000  0.003  0.000  0.000  0.000  0.000  0.000  0.000  0.000  0.000  0.000  0.000  0.000  0.000  0.000  0.003
    3  0.000  0.018  0.000  0.000  0.000  0.000  0.000  0.000  0.000  0.000  0.000  0.000  0.000  0.000  0.000  0.000  0.019
    4  0.000  0.000  0.023  0.000  0.000  0.000  0.000  0.000  0.000  0.000  0.000  0.000  0.000  0.000  0.000  0.000  0.023
    5  0.001  0.011  0.039  0.002  0.000  0.000  0.000  0.000  0.000  0.000  0.000  0.000  0.000  0.000  0.000  0.000  0.052
    6  0.000  0.001  0.001  0.000  0.000  0.000  0.000  0.000  0.000  0.000  0.000  0.000  0.000  0.000  0.000  0.000  0.002
    7  0.000  0.003  0.023  0.000  0.000  0.000  0.000  0.000  0.000  0.000  0.000  0.000  0.000  0.000  0.000  0.000  0.026
    8  0.000  0.000  0.000  0.004  0.000  0.000  0.000  0.000  0.000  0.000  0.000  0.000  0.000  0.000  0.000  0.000  0.004
    9  0.000  0.002  0.000  0.003  0.000  0.000  0.000  0.000  0.000  0.000  0.000  0.000  0.000  0.000  0.000  0.000  0.005
   10  0.001  0.001  0.002  0.008  0.000  0.000  0.000  0.000  0.000  0.000  0.000  0.000  0.000  0.000  0.000  0.000  0.012
   11  0.000  0.006  0.001  0.001  0.000  0.000  0.000  0.000  0.000  0.000  0.000  0.000  0.000  0.000  0.000  0.000  0.009
   12  0.000  0.001  0.000  0.004  0.000  0.000  0.000  0.000  0.000  0.000  0.000  0.000  0.000  0.000  0.000  0.000  0.006
   13  0.001  0.025  0.001  0.025  0.000  0.000  0.000  0.000  0.000  0.000  0.000  0.000  0.000  0.000  0.000  0.000  0.054
   14  0.000  0.001  0.001  0.006  0.000  0.000  0.000  0.000  0.000  0.000  0.000  0.000  0.000  0.000  0.000  0.000  0.007
   15  0.000  0.021  0.007  0.001  0.000  0.000  0.000  0.000  0.000  0.000  0.000  0.000  0.000  0.000  0.000  0.000  0.029
   16  0.001  0.000  0.004  0.037  0.000  0.000  0.000  0.000  0.000  0.000  0.000  0.000  0.000  0.000  0.000  0.000  0.043
   17  0.000  0.001  0.000  0.000  0.000  0.000  0.000  0.000  0.000  0.000  0.000  0.000  0.000  0.000  0.000  0.000  0.001
   18  0.000  0.002  0.001  0.000  0.000  0.000  0.000  0.000  0.000  0.000  0.000  0.000  0.000  0.000  0.000  0.000  0.004
   19  0.000  0.000  0.000  0.000  0.000  0.000  0.000  0.000  0.000  0.000  0.000  0.000  0.000  0.000  0.000  0.000  0.001
   20  0.001  0.001  0.001  0.000  0.000  0.001  0.000  0.000  0.000  0.000  0.000  0.000  0.000  0.000  0.000  0.000  0.004
   21  0.000  0.000  0.000  0.000  0.000  0.000  0.000  0.000  0.000  0.000  0.000  0.000  0.000  0.000  0.000  0.000  0.001
   22  0.000  0.000  0.000  0.000  0.000  0.000  0.000  0.000  0.000  0.000  0.000  0.000  0.000  0.000  0.000  0.000  0.000
   23  0.000  0.000  0.000  0.000  0.000  0.000  0.000  0.000  0.000  0.000  0.000  0.000  0.000  0.000  0.000  0.000  0.000
   24  0.001  0.000  0.000  0.000  0.000  0.000  0.000  0.000  0.000  0.000  0.000  0.000  0.000  0.000  0.000  0.000  0.002
   25  0.000  0.000  0.000  0.000  0.000  0.000  0.000  0.000  0.000  0.000  0.000  0.000  0.000  0.000  0.000  0.000  0.001
   26  0.000  0.000  0.000  0.000  0.000  0.000  0.000  0.000  0.000  0.000  0.000  0.000  0.000  0.000  0.000  0.000  0.000
   27  0.000  0.000  0.000  0.000  0.000  0.000  0.000  0.000  0.000  0.000  0.000  0.000  0.000  0.000  0.000  0.000  0.001
   28  0.000  0.000  0.000  0.000  0.000  0.000  0.000  0.000  0.000  0.000  0.000  0.000  0.000  0.000  0.000  0.000  0.000
   29  0.000  0.000  0.000  0.000  0.000  0.000  0.000  0.000  0.000  0.000  0.000  0.000  0.000  0.000  0.000  0.000  0.001
   30  0.000  0.000  0.000  0.000  0.000  0.000  0.000  0.000  0.000  0.000  0.000  0.000  0.000  0.000  0.000  0.000  0.001
   31  0.000  0.001  0.000  0.000  0.000  0.000  0.000  0.000  0.000  0.000  0.000  0.000  0.000  0.000  0.000  0.000  0.002
   32  0.000  0.000  0.000  0.000  0.000  0.000  0.000  0.000  0.000  0.000  0.000  0.000  0.000  0.000  0.000  0.000  0.001
   33  0.000  0.004  0.001  0.008  0.018  0.013  0.003  0.000  0.014  0.000  0.000  0.000  0.000  0.000  0.000  0.000  0.062
   34  0.002  0.000  0.002  0.001  0.000  0.006  0.010  0.001  0.000  0.000  0.000  0.000  0.000  0.000  0.000  0.000  0.022
   35  0.000  0.001  0.000  0.000  0.001  0.001  0.002  0.004  0.001  0.000  0.000  0.000  0.000  0.000  0.000  0.000  0.011
   36  0.001  0.001  0.000  0.000  0.001  0.003  0.000  0.000  0.003  0.000  0.000  0.000  0.000  0.000  0.000  0.000  0.010
   37  0.003  0.001  0.005  0.001  0.000  0.008  0.000  0.002  0.001  0.000  0.000  0.000  0.000  0.000  0.000  0.000  0.021
   38  0.001  0.003  0.000  0.001  0.000  0.004  0.002  0.000  0.000  0.000  0.000  0.000  0.000  0.000  0.000  0.000  0.011
   39  0.001  0.001  0.000  0.004  0.002  0.001  0.000  0.000  0.002  0.000  0.000  0.000  0.000  0.000  0.000  0.000  0.012
   40  0.000  0.000  0.000  0.000  0.000  0.000  0.000  0.000  0.000  0.000  0.000  0.000  0.000  0.000  0.000  0.000  0.001
   41  0.000  0.000  0.000  0.000  0.000  0.000  0.001  0.000  0.000  0.000  0.000  0.000  0.000  0.000  0.000  0.000  0.002
   42  0.022  0.001  0.001  0.000  0.000  0.000  0.001  0.000  0.000  0.000  0.000  0.000  0.000  0.000  0.000  0.000  0.026
   43  0.001  0.000  0.001  0.000  0.000  0.002  0.000  0.000  0.000  0.000  0.000  0.000  0.000  0.000  0.000  0.000  0.005
   44  0.000  0.001  0.000  0.000  0.000  0.001  0.001  0.000  0.003  0.000  0.000  0.000  0.000  0.000  0.000  0.000  0.008
   45  0.001  0.000  0.000  0.000  0.000  0.000  0.000  0.001  0.000  0.000  0.000  0.000  0.000  0.000  0.000  0.000  0.003
   46  0.018  0.001  0.001  0.001  0.000  0.002  0.001  0.000  0.000  0.000  0.000  0.000  0.000  0.000  0.000  0.000  0.025
   47  0.000  0.000  0.000  0.000  0.001  0.000  0.000  0.001  0.000  0.000  0.000  0.000  0.000  0.000  0.000  0.000  0.005
   48  0.005  0.000  0.001  0.003  0.000  0.000  0.000  0.000  0.003  0.001  0.000  0.000  0.000  0.000  0.000  0.000  0.014
   49  0.000  0.000  0.000  0.000  0.000  0.000  0.000  0.000  0.000  0.000  0.000  0.000  0.000  0.000  0.000  0.000  0.001
   50  0.036  0.001  0.009  0.005  0.001  0.000  0.000  0.000  0.001  0.000  0.000  0.000  0.000  0.000  0.000  0.000  0.054
   51  0.050  0.004  0.011  0.004  0.000  0.000  0.001  0.000  0.001  0.000  0.001  0.000  0.000  0.000  0.000  0.001  0.072
   52  0.002  0.000  0.000  0.000  0.000  0.000  0.000  0.000  0.000  0.000  0.000  0.000  0.000  0.000  0.000  0.000  0.003
   53  0.004  0.001  0.003  0.001  0.000  0.000  0.000  0.000  0.000  0.000  0.000  0.000  0.000  0.000  0.000  0.000  0.009
   54  0.002  0.000  0.004  0.000  0.000  0.000  0.000  0.000  0.000  0.000  0.000  0.000  0.000  0.000  0.000  0.000  0.007
tot    0.160  0.117  0.150  0.125  0.027  0.044  0.024  0.012  0.031  0.002  0.002  0.001  0.001  0.001  0.001  0.001  0.698
```

In LAK, on a 3×3×3 mesh, the highest filled level is at 3.5227 eV. The settings and the last cycles are below, and then, as a sample of VASP's projections, those of the highest filled band at the first k-point. The atoms are 18 O, 7 Na, 7 K, 7 Ag, 8 Hg, 7 Tl, in that order.

```
ENCUT = 500
ISMEAR = 0
SIGMA = 0.03
METAGGA = LAK
LORBIT = 1
RWIGS = 0.85 1.45 1.45 1.45 1.32 1.45

       N       E                     dE             d eps       ncg     rms          rms(c)
DAV:   7     0.924183988032E+03    0.21516E-04   -0.71925E-04 13264   0.127E-01    0.919E-02
DAV:   8     0.924184021002E+03    0.32969E-04   -0.13900E-04  7784   0.703E-02
   1 F= 0.92418402E+03 E0= 0.92418402E+03  d E =-.715065E-66

band   309 # energy    3.32813029 # occ.  2.00000000
ion      s     py     pz     px    dxy    dyz    dz2    dxz  x2-y2  fy3x2   fxyz   fyz2    fz3   fxz2   fzx2    fx3    tot
    1  0.000  0.000  0.000  0.000  0.000  0.000  0.000  0.000  0.000  0.000  0.000  0.000  0.000  0.000  0.000  0.000  0.001
    2  0.000  0.000  0.003  0.000  0.000  0.000  0.000  0.000  0.000  0.000  0.000  0.000  0.000  0.000  0.000  0.000  0.003
    3  0.000  0.019  0.001  0.000  0.000  0.000  0.000  0.000  0.000  0.000  0.000  0.000  0.000  0.000  0.000  0.000  0.020
    4  0.000  0.000  0.027  0.000  0.000  0.000  0.000  0.000  0.000  0.000  0.000  0.000  0.000  0.000  0.000  0.000  0.028
    5  0.001  0.011  0.039  0.002  0.000  0.000  0.000  0.000  0.000  0.000  0.000  0.000  0.000  0.000  0.000  0.000  0.053
    6  0.000  0.001  0.001  0.000  0.000  0.000  0.000  0.000  0.000  0.000  0.000  0.000  0.000  0.000  0.000  0.000  0.002
    7  0.000  0.003  0.022  0.000  0.000  0.000  0.000  0.000  0.000  0.000  0.000  0.000  0.000  0.000  0.000  0.000  0.026
    8  0.000  0.000  0.000  0.004  0.000  0.000  0.000  0.000  0.000  0.000  0.000  0.000  0.000  0.000  0.000  0.000  0.004
    9  0.000  0.002  0.000  0.003  0.000  0.000  0.000  0.000  0.000  0.000  0.000  0.000  0.000  0.000  0.000  0.000  0.005
   10  0.001  0.001  0.002  0.007  0.000  0.000  0.000  0.000  0.000  0.000  0.000  0.000  0.000  0.000  0.000  0.000  0.010
   11  0.000  0.005  0.000  0.001  0.000  0.000  0.000  0.000  0.000  0.000  0.000  0.000  0.000  0.000  0.000  0.000  0.007
   12  0.000  0.001  0.000  0.004  0.000  0.000  0.000  0.000  0.000  0.000  0.000  0.000  0.000  0.000  0.000  0.000  0.005
   13  0.001  0.027  0.001  0.030  0.000  0.000  0.000  0.000  0.000  0.000  0.000  0.000  0.000  0.000  0.000  0.000  0.059
   14  0.000  0.001  0.001  0.005  0.000  0.000  0.000  0.000  0.000  0.000  0.000  0.000  0.000  0.000  0.000  0.000  0.006
   15  0.000  0.020  0.006  0.001  0.000  0.000  0.000  0.000  0.000  0.000  0.000  0.000  0.000  0.000  0.000  0.000  0.028
   16  0.001  0.000  0.005  0.039  0.000  0.000  0.000  0.000  0.000  0.000  0.000  0.000  0.000  0.000  0.000  0.000  0.045
   17  0.000  0.001  0.000  0.000  0.000  0.000  0.000  0.000  0.000  0.000  0.000  0.000  0.000  0.000  0.000  0.000  0.001
   18  0.000  0.003  0.001  0.001  0.000  0.000  0.000  0.000  0.000  0.000  0.000  0.000  0.000  0.000  0.000  0.000  0.005
   19  0.000  0.000  0.000  0.000  0.000  0.000  0.000  0.000  0.000  0.000  0.000  0.000  0.000  0.000  0.000  0.000  0.001
   20  0.001  0.001  0.001  0.000  0.000  0.001  0.000  0.000  0.000  0.000  0.000  0.000  0.000  0.000  0.000  0.000  0.004
   21  0.000  0.000  0.000  0.000  0.000  0.000  0.000  0.000  0.000  0.000  0.000  0.000  0.000  0.000  0.000  0.000  0.001
   22  0.000  0.000  0.000  0.000  0.000  0.000  0.000  0.000  0.000  0.000  0.000  0.000  0.000  0.000  0.000  0.000  0.000
   23  0.000  0.000  0.000  0.000  0.000  0.000  0.000  0.000  0.000  0.000  0.000  0.000  0.000  0.000  0.000  0.000  0.000
   24  0.001  0.000  0.000  0.000  0.000  0.000  0.000  0.000  0.000  0.000  0.000  0.000  0.000  0.000  0.000  0.000  0.002
   25  0.000  0.000  0.000  0.000  0.000  0.000  0.000  0.000  0.000  0.000  0.000  0.000  0.000  0.000  0.000  0.000  0.001
   26  0.000  0.000  0.000  0.000  0.000  0.000  0.000  0.000  0.000  0.000  0.000  0.000  0.000  0.000  0.000  0.000  0.000
   27  0.000  0.000  0.000  0.000  0.000  0.000  0.000  0.000  0.000  0.000  0.000  0.000  0.000  0.000  0.000  0.000  0.001
   28  0.000  0.000  0.000  0.000  0.000  0.000  0.000  0.000  0.000  0.000  0.000  0.000  0.000  0.000  0.000  0.000  0.000
   29  0.000  0.000  0.000  0.000  0.000  0.000  0.000  0.000  0.000  0.000  0.000  0.000  0.000  0.000  0.000  0.000  0.001
   30  0.000  0.000  0.000  0.000  0.000  0.000  0.000  0.000  0.000  0.000  0.000  0.000  0.000  0.000  0.000  0.000  0.001
   31  0.000  0.001  0.000  0.000  0.000  0.000  0.000  0.000  0.000  0.000  0.000  0.000  0.000  0.000  0.000  0.000  0.002
   32  0.000  0.000  0.000  0.000  0.000  0.000  0.000  0.000  0.000  0.000  0.000  0.000  0.000  0.000  0.000  0.000  0.001
   33  0.000  0.004  0.001  0.009  0.017  0.013  0.003  0.000  0.013  0.000  0.000  0.000  0.000  0.000  0.000  0.000  0.059
   34  0.002  0.000  0.002  0.001  0.000  0.006  0.008  0.000  0.000  0.000  0.000  0.000  0.000  0.000  0.000  0.000  0.021
   35  0.000  0.001  0.000  0.000  0.001  0.001  0.002  0.004  0.001  0.000  0.000  0.000  0.000  0.000  0.000  0.000  0.009
   36  0.001  0.001  0.000  0.000  0.001  0.003  0.000  0.000  0.002  0.000  0.000  0.000  0.000  0.000  0.000  0.000  0.008
   37  0.002  0.001  0.005  0.001  0.000  0.007  0.000  0.002  0.001  0.000  0.000  0.000  0.000  0.000  0.000  0.000  0.019
   38  0.001  0.003  0.000  0.001  0.000  0.004  0.001  0.000  0.000  0.000  0.000  0.000  0.000  0.000  0.000  0.000  0.011
   39  0.001  0.001  0.000  0.004  0.002  0.000  0.001  0.000  0.002  0.000  0.000  0.000  0.000  0.000  0.000  0.000  0.012
   40  0.000  0.000  0.000  0.000  0.000  0.000  0.000  0.000  0.000  0.000  0.000  0.000  0.000  0.000  0.000  0.000  0.001
   41  0.000  0.000  0.000  0.000  0.000  0.000  0.001  0.000  0.000  0.000  0.000  0.000  0.000  0.000  0.000  0.000  0.002
   42  0.022  0.002  0.002  0.000  0.000  0.001  0.001  0.000  0.000  0.000  0.000  0.000  0.000  0.000  0.000  0.000  0.027
   43  0.001  0.000  0.001  0.000  0.000  0.002  0.000  0.000  0.000  0.000  0.000  0.000  0.000  0.000  0.000  0.000  0.004
   44  0.000  0.000  0.000  0.000  0.000  0.001  0.001  0.000  0.003  0.000  0.000  0.000  0.000  0.000  0.000  0.000  0.007
   45  0.001  0.000  0.000  0.000  0.000  0.000  0.000  0.001  0.000  0.000  0.000  0.000  0.000  0.000  0.000  0.000  0.003
   46  0.016  0.001  0.001  0.001  0.000  0.002  0.001  0.000  0.000  0.000  0.000  0.000  0.000  0.000  0.000  0.000  0.022
   47  0.000  0.000  0.000  0.000  0.001  0.000  0.000  0.001  0.000  0.000  0.000  0.000  0.000  0.000  0.000  0.000  0.004
   48  0.004  0.000  0.001  0.003  0.000  0.000  0.000  0.000  0.003  0.001  0.000  0.000  0.000  0.000  0.000  0.000  0.012
   49  0.000  0.000  0.000  0.000  0.000  0.000  0.000  0.000  0.000  0.000  0.000  0.000  0.000  0.000  0.000  0.000  0.001
   50  0.035  0.001  0.010  0.006  0.001  0.000  0.000  0.000  0.001  0.000  0.000  0.000  0.000  0.001  0.000  0.000  0.055
   51  0.052  0.004  0.011  0.004  0.000  0.000  0.001  0.000  0.001  0.000  0.001  0.000  0.000  0.000  0.000  0.001  0.076
   52  0.001  0.000  0.000  0.000  0.000  0.000  0.000  0.000  0.000  0.000  0.000  0.000  0.000  0.000  0.000  0.000  0.002
   53  0.004  0.001  0.003  0.001  0.000  0.000  0.000  0.000  0.000  0.000  0.000  0.000  0.000  0.000  0.000  0.000  0.009
   54  0.002  0.001  0.004  0.000  0.000  0.000  0.000  0.000  0.000  0.000  0.000  0.000  0.000  0.000  0.000  0.000  0.008
tot    0.157  0.121  0.152  0.129  0.025  0.041  0.021  0.010  0.030  0.002  0.002  0.001  0.001  0.001  0.001  0.001  0.696
```

The filled states of r²SCAN, per eV and atom, summed from VASP's projections with a Gaussian of standard deviation 0.15 eV, and the two spectra in barns per eV and atom, are below. Rows with next to no filled states are left out.

| Binding energy (eV) | O s | O p | Na s | Na p | Na d | K s | K p | Ag s | Ag p | Ag d | Hg s | Hg p | Hg d | Tl s | Tl p | Tl d | At 1.5 keV | At 6 keV |
| --- | --- | --- | --- | --- | --- | --- | --- | --- | --- | --- | --- | --- | --- | --- | --- | --- | --- | --- |
| -0.4 | 0.000 | 0.000 | 0.000 | 0.000 | 0.000 | 0.000 | 0.000 | 0.000 | 0.000 | 0.000 | 0.000 | 0.000 | 0.000 | 0.000 | 0.000 | 0.000 | 6.4 | 0.24 |
| -0.2 | 0.000 | 0.006 | 0.000 | 0.000 | 0.000 | 0.000 | 0.000 | 0.000 | 0.001 | 0.002 | 0.001 | 0.000 | 0.000 | 0.002 | 0.001 | 0.000 | 21 | 0.793 |
| 0.0 | 0.000 | 0.027 | 0.000 | 0.000 | 0.000 | 0.000 | 0.000 | 0.001 | 0.003 | 0.009 | 0.004 | 0.001 | 0.002 | 0.007 | 0.004 | 0.001 | 42.7 | 1.62 |
| 0.2 | 0.001 | 0.042 | 0.000 | 0.000 | 0.000 | 0.000 | 0.000 | 0.002 | 0.004 | 0.012 | 0.005 | 0.001 | 0.002 | 0.010 | 0.007 | 0.001 | 60.4 | 2.32 |
| 0.4 | 0.000 | 0.044 | 0.000 | 0.000 | 0.000 | 0.000 | 0.000 | 0.003 | 0.004 | 0.011 | 0.006 | 0.001 | 0.002 | 0.009 | 0.006 | 0.001 | 75.1 | 2.86 |
| 0.6 | 0.000 | 0.059 | 0.000 | 0.001 | 0.000 | 0.000 | 0.001 | 0.005 | 0.005 | 0.015 | 0.009 | 0.001 | 0.003 | 0.009 | 0.007 | 0.002 | 103 | 3.75 |
| 0.8 | 0.001 | 0.128 | 0.001 | 0.002 | 0.001 | 0.000 | 0.001 | 0.008 | 0.007 | 0.026 | 0.015 | 0.002 | 0.006 | 0.013 | 0.010 | 0.003 | 148 | 5.07 |
| 1.0 | 0.001 | 0.263 | 0.001 | 0.004 | 0.003 | 0.001 | 0.002 | 0.008 | 0.007 | 0.033 | 0.016 | 0.002 | 0.011 | 0.012 | 0.010 | 0.006 | 201 | 6.34 |
| 1.2 | 0.001 | 0.417 | 0.002 | 0.007 | 0.005 | 0.001 | 0.003 | 0.007 | 0.007 | 0.041 | 0.012 | 0.002 | 0.017 | 0.008 | 0.010 | 0.010 | 251 | 7.38 |
| 1.4 | 0.001 | 0.474 | 0.003 | 0.010 | 0.007 | 0.001 | 0.003 | 0.007 | 0.008 | 0.050 | 0.009 | 0.003 | 0.023 | 0.005 | 0.012 | 0.010 | 298 | 8.37 |
| 1.6 | 0.001 | 0.511 | 0.004 | 0.011 | 0.008 | 0.001 | 0.004 | 0.008 | 0.009 | 0.058 | 0.007 | 0.003 | 0.033 | 0.005 | 0.015 | 0.010 | 333 | 9.26 |
| 1.8 | 0.001 | 0.452 | 0.006 | 0.009 | 0.006 | 0.001 | 0.004 | 0.009 | 0.009 | 0.060 | 0.006 | 0.004 | 0.032 | 0.005 | 0.017 | 0.011 | 341 | 9.55 |
| 2.0 | 0.001 | 0.371 | 0.007 | 0.007 | 0.004 | 0.001 | 0.003 | 0.010 | 0.008 | 0.060 | 0.006 | 0.004 | 0.026 | 0.005 | 0.018 | 0.010 | 324 | 9.12 |
| 2.2 | 0.001 | 0.297 | 0.006 | 0.005 | 0.003 | 0.001 | 0.003 | 0.009 | 0.007 | 0.056 | 0.007 | 0.004 | 0.020 | 0.004 | 0.019 | 0.009 | 296 | 8.38 |
| 2.4 | 0.001 | 0.250 | 0.004 | 0.004 | 0.002 | 0.001 | 0.002 | 0.009 | 0.005 | 0.053 | 0.008 | 0.005 | 0.016 | 0.004 | 0.018 | 0.008 | 276 | 7.78 |
| 2.6 | 0.001 | 0.252 | 0.006 | 0.005 | 0.002 | 0.001 | 0.002 | 0.009 | 0.005 | 0.058 | 0.007 | 0.007 | 0.014 | 0.003 | 0.018 | 0.008 | 275 | 7.54 |
| 2.8 | 0.001 | 0.251 | 0.007 | 0.005 | 0.002 | 0.001 | 0.003 | 0.009 | 0.004 | 0.068 | 0.007 | 0.010 | 0.012 | 0.003 | 0.017 | 0.007 | 294 | 7.63 |
| 3.0 | 0.002 | 0.231 | 0.005 | 0.004 | 0.002 | 0.001 | 0.002 | 0.008 | 0.004 | 0.084 | 0.008 | 0.014 | 0.010 | 0.004 | 0.013 | 0.005 | 357 | 8.21 |
| 3.2 | 0.002 | 0.198 | 0.003 | 0.003 | 0.001 | 0.001 | 0.002 | 0.006 | 0.003 | 0.138 | 0.009 | 0.016 | 0.010 | 0.005 | 0.009 | 0.004 | 527 | 10 |
| 3.4 | 0.002 | 0.125 | 0.003 | 0.003 | 0.001 | 0.001 | 0.001 | 0.007 | 0.003 | 0.311 | 0.011 | 0.010 | 0.012 | 0.005 | 0.007 | 0.003 | 841 | 13.7 |
| 3.6 | 0.002 | 0.092 | 0.002 | 0.002 | 0.001 | 0.000 | 0.001 | 0.008 | 0.004 | 0.564 | 0.015 | 0.006 | 0.018 | 0.005 | 0.008 | 0.004 | 1190 | 18 |
| 3.8 | 0.002 | 0.076 | 0.002 | 0.002 | 0.001 | 0.000 | 0.001 | 0.007 | 0.003 | 0.621 | 0.016 | 0.005 | 0.022 | 0.006 | 0.008 | 0.004 | 1410 | 21 |
| 4.0 | 0.002 | 0.063 | 0.001 | 0.001 | 0.000 | 0.000 | 0.001 | 0.006 | 0.003 | 0.629 | 0.016 | 0.004 | 0.025 | 0.007 | 0.008 | 0.004 | 1510 | 22.5 |
| 4.2 | 0.002 | 0.068 | 0.001 | 0.002 | 0.000 | 0.000 | 0.001 | 0.006 | 0.004 | 0.667 | 0.018 | 0.003 | 0.032 | 0.008 | 0.008 | 0.004 | 1520 | 23.1 |
| 4.4 | 0.003 | 0.079 | 0.001 | 0.002 | 0.001 | 0.000 | 0.001 | 0.005 | 0.004 | 0.595 | 0.024 | 0.004 | 0.035 | 0.009 | 0.007 | 0.004 | 1440 | 22.6 |
| 4.6 | 0.003 | 0.076 | 0.001 | 0.002 | 0.001 | 0.000 | 0.001 | 0.005 | 0.003 | 0.512 | 0.029 | 0.003 | 0.036 | 0.008 | 0.006 | 0.004 | 1260 | 20.7 |
| 4.8 | 0.003 | 0.063 | 0.001 | 0.001 | 0.001 | 0.000 | 0.001 | 0.006 | 0.003 | 0.407 | 0.031 | 0.002 | 0.034 | 0.009 | 0.004 | 0.003 | 1010 | 17.7 |
| 5.0 | 0.002 | 0.043 | 0.001 | 0.001 | 0.000 | 0.000 | 0.001 | 0.004 | 0.003 | 0.234 | 0.026 | 0.002 | 0.030 | 0.012 | 0.002 | 0.002 | 728 | 14.3 |
| 5.2 | 0.003 | 0.036 | 0.001 | 0.001 | 0.000 | 0.000 | 0.001 | 0.004 | 0.002 | 0.130 | 0.025 | 0.001 | 0.033 | 0.022 | 0.001 | 0.002 | 513 | 12.2 |
| 5.4 | 0.003 | 0.034 | 0.000 | 0.001 | 0.000 | 0.000 | 0.001 | 0.004 | 0.002 | 0.088 | 0.025 | 0.001 | 0.036 | 0.035 | 0.001 | 0.002 | 393 | 11.3 |
| 5.6 | 0.004 | 0.028 | 0.000 | 0.001 | 0.000 | 0.000 | 0.001 | 0.004 | 0.002 | 0.060 | 0.018 | 0.001 | 0.035 | 0.049 | 0.002 | 0.002 | 329 | 11 |
| 5.8 | 0.004 | 0.023 | 0.000 | 0.000 | 0.000 | 0.000 | 0.001 | 0.004 | 0.002 | 0.037 | 0.012 | 0.001 | 0.033 | 0.052 | 0.001 | 0.002 | 325 | 12.1 |
| 6.0 | 0.003 | 0.023 | 0.000 | 0.000 | 0.000 | 0.000 | 0.001 | 0.004 | 0.002 | 0.026 | 0.010 | 0.001 | 0.052 | 0.056 | 0.001 | 0.003 | 473 | 18.3 |
| 6.2 | 0.003 | 0.023 | 0.000 | 0.000 | 0.000 | 0.000 | 0.001 | 0.005 | 0.002 | 0.022 | 0.010 | 0.001 | 0.189 | 0.057 | 0.001 | 0.003 | 864 | 33.4 |
| 6.4 | 0.003 | 0.019 | 0.000 | 0.000 | 0.000 | 0.000 | 0.001 | 0.007 | 0.002 | 0.021 | 0.011 | 0.001 | 0.445 | 0.043 | 0.001 | 0.002 | 1420 | 54.4 |
| 6.6 | 0.002 | 0.019 | 0.000 | 0.000 | 0.000 | 0.000 | 0.001 | 0.007 | 0.002 | 0.021 | 0.010 | 0.001 | 0.608 | 0.035 | 0.001 | 0.002 | 1970 | 74.6 |
| 6.8 | 0.002 | 0.018 | 0.000 | 0.000 | 0.000 | 0.000 | 0.000 | 0.005 | 0.002 | 0.026 | 0.007 | 0.001 | 0.769 | 0.024 | 0.001 | 0.002 | 2400 | 90.2 |
| 7.0 | 0.002 | 0.020 | 0.001 | 0.001 | 0.000 | 0.000 | 0.000 | 0.006 | 0.003 | 0.031 | 0.007 | 0.000 | 0.846 | 0.017 | 0.001 | 0.002 | 2660 | 99.5 |
| 7.2 | 0.003 | 0.028 | 0.001 | 0.001 | 0.000 | 0.000 | 0.001 | 0.006 | 0.003 | 0.031 | 0.007 | 0.001 | 0.895 | 0.016 | 0.001 | 0.003 | 2650 | 99.2 |
| 7.4 | 0.003 | 0.031 | 0.001 | 0.001 | 0.000 | 0.000 | 0.001 | 0.005 | 0.002 | 0.022 | 0.006 | 0.001 | 0.759 | 0.011 | 0.001 | 0.002 | 2320 | 86.8 |
| 7.6 | 0.004 | 0.033 | 0.001 | 0.001 | 0.000 | 0.000 | 0.001 | 0.004 | 0.001 | 0.009 | 0.004 | 0.000 | 0.512 | 0.008 | 0.000 | 0.002 | 1810 | 68 |
| 7.8 | 0.006 | 0.046 | 0.001 | 0.001 | 0.000 | 0.000 | 0.001 | 0.002 | 0.000 | 0.003 | 0.002 | 0.000 | 0.427 | 0.007 | 0.000 | 0.002 | 1350 | 50.8 |
| 8.0 | 0.007 | 0.044 | 0.001 | 0.001 | 0.000 | 0.000 | 0.001 | 0.001 | 0.000 | 0.002 | 0.002 | 0.000 | 0.308 | 0.004 | 0.000 | 0.001 | 912 | 34.3 |
| 8.2 | 0.003 | 0.016 | 0.000 | 0.000 | 0.000 | 0.000 | 0.000 | 0.000 | 0.000 | 0.001 | 0.001 | 0.000 | 0.107 | 0.001 | 0.000 | 0.000 | 473 | 17.7 |
| 8.4 | 0.000 | 0.002 | 0.000 | 0.000 | 0.000 | 0.000 | 0.000 | 0.000 | 0.000 | 0.000 | 0.000 | 0.000 | 0.012 | 0.000 | 0.000 | 0.000 | 165 | 6.18 |
| 10.0 | 0.000 | 0.000 | 0.000 | 0.000 | 0.000 | 0.000 | 0.000 | 0.000 | 0.000 | 0.000 | 0.000 | 0.000 | 0.000 | 0.000 | 0.000 | 0.006 | 223 | 8.62 |
| 10.2 | 0.003 | 0.001 | 0.000 | 0.000 | 0.000 | 0.000 | 0.000 | 0.000 | 0.000 | 0.000 | 0.000 | 0.000 | 0.000 | 0.000 | 0.000 | 0.109 | 826 | 31.9 |
| 10.4 | 0.011 | 0.004 | 0.000 | 0.000 | 0.000 | 0.000 | 0.001 | 0.000 | 0.000 | 0.001 | 0.000 | 0.000 | 0.001 | 0.001 | 0.001 | 0.484 | 2050 | 79.1 |
| 10.6 | 0.011 | 0.007 | 0.000 | 0.000 | 0.000 | 0.000 | 0.003 | 0.001 | 0.001 | 0.002 | 0.000 | 0.000 | 0.001 | 0.001 | 0.000 | 1.140 | 3520 | 136 |
| 10.8 | 0.006 | 0.010 | 0.000 | 0.000 | 0.000 | 0.000 | 0.004 | 0.001 | 0.001 | 0.004 | 0.000 | 0.000 | 0.001 | 0.001 | 0.000 | 1.556 | 4260 | 165 |
| 11.0 | 0.003 | 0.010 | 0.000 | 0.000 | 0.000 | 0.000 | 0.003 | 0.001 | 0.001 | 0.003 | 0.000 | 0.000 | 0.001 | 0.001 | 0.000 | 1.099 | 3860 | 149 |
| 11.2 | 0.003 | 0.010 | 0.000 | 0.000 | 0.000 | 0.000 | 0.002 | 0.001 | 0.001 | 0.003 | 0.000 | 0.000 | 0.001 | 0.001 | 0.000 | 0.852 | 2920 | 113 |
| 11.4 | 0.003 | 0.006 | 0.000 | 0.000 | 0.000 | 0.000 | 0.001 | 0.001 | 0.001 | 0.003 | 0.000 | 0.000 | 0.001 | 0.000 | 0.000 | 0.570 | 1880 | 72.6 |
| 11.6 | 0.001 | 0.002 | 0.000 | 0.000 | 0.000 | 0.000 | 0.000 | 0.000 | 0.000 | 0.001 | 0.000 | 0.000 | 0.000 | 0.000 | 0.000 | 0.159 | 902 | 34.8 |
| 11.8 | 0.000 | 0.000 | 0.000 | 0.000 | 0.000 | 0.000 | 0.000 | 0.000 | 0.000 | 0.000 | 0.000 | 0.000 | 0.000 | 0.000 | 0.000 | 0.012 | 284 | 11 |
| 12.8 | 0.000 | 0.000 | 0.000 | 0.000 | 0.000 | 0.000 | 0.004 | 0.000 | 0.000 | 0.000 | 0.000 | 0.000 | 0.000 | 0.000 | 0.000 | 0.000 | 39.8 | 0.497 |
| 13.0 | 0.001 | 0.000 | 0.000 | 0.000 | 0.000 | 0.000 | 0.077 | 0.000 | 0.000 | 0.000 | 0.000 | 0.000 | 0.000 | 0.000 | 0.000 | 0.000 | 142 | 1.76 |
| 13.2 | 0.003 | 0.001 | 0.000 | 0.000 | 0.000 | 0.000 | 0.388 | 0.000 | 0.000 | 0.000 | 0.000 | 0.000 | 0.000 | 0.000 | 0.000 | 0.002 | 312 | 3.88 |
| 13.4 | 0.005 | 0.002 | 0.000 | 0.000 | 0.000 | 0.000 | 0.659 | 0.000 | 0.000 | 0.000 | 0.000 | 0.000 | 0.000 | 0.000 | 0.000 | 0.003 | 456 | 5.65 |
| 13.6 | 0.004 | 0.001 | 0.000 | 0.000 | 0.000 | 0.000 | 0.630 | 0.000 | 0.000 | 0.000 | 0.000 | 0.000 | 0.000 | 0.000 | 0.000 | 0.003 | 493 | 6.07 |
| 13.8 | 0.003 | 0.001 | 0.000 | 0.000 | 0.000 | 0.000 | 0.544 | 0.000 | 0.000 | 0.000 | 0.000 | 0.000 | 0.000 | 0.000 | 0.000 | 0.002 | 444 | 5.45 |
| 14.0 | 0.003 | 0.001 | 0.000 | 0.000 | 0.000 | 0.000 | 0.407 | 0.000 | 0.000 | 0.000 | 0.000 | 0.000 | 0.000 | 0.000 | 0.000 | 0.001 | 376 | 4.58 |
| 14.2 | 0.003 | 0.001 | 0.000 | 0.000 | 0.000 | 0.000 | 0.407 | 0.000 | 0.000 | 0.000 | 0.000 | 0.000 | 0.000 | 0.000 | 0.000 | 0.001 | 316 | 3.82 |
| 14.4 | 0.002 | 0.000 | 0.000 | 0.000 | 0.000 | 0.000 | 0.336 | 0.000 | 0.000 | 0.000 | 0.000 | 0.000 | 0.000 | 0.000 | 0.000 | 0.000 | 232 | 2.78 |
| 14.6 | 0.000 | 0.000 | 0.000 | 0.000 | 0.000 | 0.000 | 0.091 | 0.000 | 0.000 | 0.000 | 0.000 | 0.000 | 0.000 | 0.000 | 0.000 | 0.000 | 120 | 1.43 |
| 14.8 | 0.000 | 0.000 | 0.000 | 0.000 | 0.000 | 0.000 | 0.006 | 0.000 | 0.000 | 0.000 | 0.000 | 0.000 | 0.000 | 0.000 | 0.000 | 0.000 | 38.7 | 0.461 |
| 16.8 | 0.000 | 0.000 | 0.000 | 0.000 | 0.000 | 0.000 | 0.000 | 0.000 | 0.000 | 0.000 | 0.000 | 0.000 | 0.000 | 0.000 | 0.000 | 0.000 | 16.1 | 0.365 |
| 17.0 | 0.017 | 0.000 | 0.000 | 0.000 | 0.000 | 0.000 | 0.000 | 0.000 | 0.000 | 0.000 | 0.000 | 0.000 | 0.000 | 0.000 | 0.000 | 0.001 | 64.4 | 1.46 |
| 17.2 | 0.117 | 0.000 | 0.000 | 0.001 | 0.000 | 0.000 | 0.002 | 0.000 | 0.000 | 0.000 | 0.000 | 0.000 | 0.000 | 0.001 | 0.001 | 0.005 | 155 | 3.5 |
| 17.4 | 0.230 | 0.000 | 0.001 | 0.002 | 0.001 | 0.000 | 0.005 | 0.000 | 0.000 | 0.000 | 0.000 | 0.000 | 0.000 | 0.003 | 0.003 | 0.010 | 244 | 5.45 |
| 17.6 | 0.227 | 0.000 | 0.001 | 0.003 | 0.001 | 0.000 | 0.004 | 0.001 | 0.001 | 0.002 | 0.000 | 0.000 | 0.000 | 0.002 | 0.002 | 0.007 | 294 | 6.5 |
| 17.8 | 0.228 | 0.000 | 0.001 | 0.004 | 0.001 | 0.000 | 0.002 | 0.001 | 0.002 | 0.002 | 0.000 | 0.001 | 0.001 | 0.001 | 0.001 | 0.006 | 345 | 7.61 |
| 18.0 | 0.375 | 0.001 | 0.001 | 0.005 | 0.002 | 0.000 | 0.002 | 0.001 | 0.001 | 0.001 | 0.001 | 0.004 | 0.002 | 0.003 | 0.003 | 0.010 | 410 | 9.09 |
| 18.2 | 0.395 | 0.001 | 0.001 | 0.005 | 0.001 | 0.000 | 0.003 | 0.000 | 0.000 | 0.001 | 0.001 | 0.004 | 0.003 | 0.004 | 0.003 | 0.008 | 409 | 9.14 |
| 18.4 | 0.247 | 0.001 | 0.001 | 0.003 | 0.001 | 0.000 | 0.002 | 0.000 | 0.000 | 0.001 | 0.002 | 0.002 | 0.005 | 0.002 | 0.001 | 0.003 | 321 | 7.2 |
| 18.6 | 0.129 | 0.001 | 0.000 | 0.001 | 0.000 | 0.000 | 0.001 | 0.000 | 0.000 | 0.000 | 0.002 | 0.001 | 0.005 | 0.001 | 0.000 | 0.001 | 228 | 5.2 |
| 18.8 | 0.139 | 0.001 | 0.000 | 0.001 | 0.000 | 0.000 | 0.002 | 0.000 | 0.000 | 0.000 | 0.003 | 0.000 | 0.008 | 0.001 | 0.000 | 0.001 | 185 | 4.29 |
| 19.0 | 0.144 | 0.001 | 0.000 | 0.001 | 0.000 | 0.000 | 0.001 | 0.000 | 0.000 | 0.001 | 0.003 | 0.001 | 0.007 | 0.001 | 0.000 | 0.001 | 150 | 3.49 |
| 19.2 | 0.057 | 0.000 | 0.000 | 0.000 | 0.000 | 0.000 | 0.000 | 0.000 | 0.000 | 0.000 | 0.001 | 0.000 | 0.003 | 0.000 | 0.000 | 0.000 | 89.3 | 2.07 |
| 19.4 | 0.006 | 0.000 | 0.000 | 0.000 | 0.000 | 0.000 | 0.000 | 0.000 | 0.000 | 0.000 | 0.000 | 0.000 | 0.000 | 0.000 | 0.000 | 0.000 | 33.4 | 0.771 |
| 22.6 | 0.000 | 0.000 | 0.000 | 0.006 | 0.000 | 0.000 | 0.000 | 0.000 | 0.000 | 0.000 | 0.000 | 0.000 | 0.000 | 0.000 | 0.000 | 0.000 | 40.9 | 0.268 |
| 22.8 | 0.000 | 0.000 | 0.000 | 0.152 | 0.000 | 0.000 | 0.000 | 0.000 | 0.000 | 0.000 | 0.000 | 0.000 | 0.000 | 0.000 | 0.000 | 0.000 | 147 | 0.963 |
| 23.0 | 0.002 | 0.000 | 0.000 | 0.838 | 0.000 | 0.000 | 0.000 | 0.000 | 0.000 | 0.000 | 0.000 | 0.000 | 0.000 | 0.000 | 0.000 | 0.000 | 309 | 2.03 |
| 23.2 | 0.004 | 0.000 | 0.000 | 1.301 | 0.000 | 0.000 | 0.000 | 0.000 | 0.000 | 0.000 | 0.000 | 0.000 | 0.000 | 0.000 | 0.000 | 0.000 | 394 | 2.59 |
| 23.4 | 0.002 | 0.000 | 0.000 | 0.791 | 0.000 | 0.000 | 0.000 | 0.000 | 0.000 | 0.000 | 0.000 | 0.000 | 0.000 | 0.000 | 0.000 | 0.000 | 318 | 2.09 |
| 23.6 | 0.001 | 0.000 | 0.000 | 0.238 | 0.000 | 0.000 | 0.000 | 0.000 | 0.000 | 0.000 | 0.000 | 0.000 | 0.000 | 0.000 | 0.000 | 0.000 | 188 | 1.23 |
| 23.8 | 0.000 | 0.000 | 0.000 | 0.261 | 0.000 | 0.000 | 0.000 | 0.000 | 0.000 | 0.000 | 0.000 | 0.000 | 0.000 | 0.000 | 0.000 | 0.000 | 113 | 0.737 |
| 24.0 | 0.000 | 0.000 | 0.000 | 0.207 | 0.000 | 0.000 | 0.000 | 0.000 | 0.000 | 0.000 | 0.000 | 0.000 | 0.000 | 0.000 | 0.000 | 0.000 | 72.3 | 0.472 |
| 24.2 | 0.000 | 0.000 | 0.000 | 0.032 | 0.000 | 0.000 | 0.000 | 0.000 | 0.000 | 0.000 | 0.000 | 0.000 | 0.000 | 0.000 | 0.000 | 0.000 | 33.8 | 0.22 |
| 24.4 | 0.000 | 0.000 | 0.000 | 0.001 | 0.000 | 0.000 | 0.000 | 0.000 | 0.000 | 0.000 | 0.000 | 0.000 | 0.000 | 0.000 | 0.000 | 0.000 | 9.24 | 0.0603 |
| 30.2 | 0.000 | 0.000 | 0.000 | 0.000 | 0.000 | 0.006 | 0.000 | 0.000 | 0.000 | 0.000 | 0.000 | 0.000 | 0.000 | 0.000 | 0.000 | 0.000 | 72.9 | 2.9 |
| 30.4 | 0.000 | 0.000 | 0.000 | 0.000 | 0.000 | 0.083 | 0.000 | 0.000 | 0.000 | 0.000 | 0.000 | 0.000 | 0.000 | 0.000 | 0.000 | 0.000 | 207 | 8.21 |
| 30.6 | 0.000 | 0.000 | 0.000 | 0.000 | 0.000 | 0.247 | 0.000 | 0.000 | 0.000 | 0.000 | 0.000 | 0.000 | 0.000 | 0.000 | 0.000 | 0.000 | 354 | 14.1 |
| 30.8 | 0.000 | 0.000 | 0.000 | 0.000 | 0.000 | 0.238 | 0.000 | 0.000 | 0.000 | 0.000 | 0.000 | 0.000 | 0.000 | 0.000 | 0.000 | 0.000 | 404 | 16.1 |
| 31.0 | 0.000 | 0.000 | 0.000 | 0.000 | 0.000 | 0.192 | 0.000 | 0.000 | 0.000 | 0.000 | 0.000 | 0.000 | 0.000 | 0.000 | 0.000 | 0.000 | 359 | 14.3 |
| 31.2 | 0.000 | 0.000 | 0.000 | 0.000 | 0.000 | 0.130 | 0.000 | 0.000 | 0.000 | 0.000 | 0.000 | 0.000 | 0.000 | 0.000 | 0.000 | 0.000 | 301 | 12 |
| 31.4 | 0.000 | 0.000 | 0.000 | 0.000 | 0.000 | 0.155 | 0.000 | 0.000 | 0.000 | 0.000 | 0.000 | 0.000 | 0.000 | 0.000 | 0.000 | 0.000 | 266 | 10.6 |
| 31.6 | 0.000 | 0.000 | 0.000 | 0.000 | 0.000 | 0.139 | 0.000 | 0.000 | 0.000 | 0.000 | 0.000 | 0.000 | 0.000 | 0.000 | 0.000 | 0.000 | 206 | 8.19 |
| 31.8 | 0.000 | 0.000 | 0.000 | 0.000 | 0.000 | 0.032 | 0.000 | 0.000 | 0.000 | 0.000 | 0.000 | 0.000 | 0.000 | 0.000 | 0.000 | 0.000 | 107 | 4.27 |
| 32.0 | 0.000 | 0.000 | 0.000 | 0.000 | 0.000 | 0.002 | 0.000 | 0.000 | 0.000 | 0.000 | 0.000 | 0.000 | 0.000 | 0.000 | 0.000 | 0.000 | 33.2 | 1.32 |

The peaks at 1.5 keV are below. A peak's place in LAK is the energy that has the same share of the electrons above it.

| Phase | Binding energy (eV) | In LAK (eV) | Height (b/eV per atom) | Made of |
| --- | --- | --- | --- | --- |
| F1-1 | 4.1 ± 0.1 | 4.2 | 1520 | Ag d 90% |
| F1-1 | 7.1 ± 0.1 | 7.2 | 2690 | Hg d 96% |
| F1-1 | 10.8 ± 0.1 | 10.9 | 4260 | Tl d 99% |
| F1-1 | 13.6 ± 0.3 | 13.9 | 493 | K p 97% |
| F1-1 | 18.1 ± 0.5 | 18.6 | 422 | O s 88% |
| F1-1 | 23.2 ± 0.3 | 23.5 | 394 | Na p 99% |
| F1-1 | 30.8 ± 0.6 | 31.4 | 404 | K s 100% |

### NaTlO2, a competing phase

In r²SCAN, on a 10×9×5 mesh, the highest filled level is at 1.8980 eV. The settings and the last cycles are below, and then, as a sample of VASP's projections, those of the highest filled band at the first k-point. The atoms are 2 O, 1 Na, 1 Tl, in that order.

```
ENCUT = 500
ISMEAR = 0
SIGMA = 0.03
METAGGA = R2SCAN
LORBIT = 1
RWIGS = 0.85 1.45 1.45

       N       E                     dE             d eps       ncg     rms          rms(c)
DAV:   7    -0.735606555406E+02    0.67382E-05   -0.17338E-06  7408   0.237E-02    0.157E-03
DAV:   8    -0.735606545404E+02    0.10001E-05   -0.73645E-07  7176   0.152E-02
   1 F= -.73560655E+02 E0= -.73560655E+02  d E =-.235100E-36

band    17 # energy    1.79608348 # occ.  2.00000000
ion      s     py     pz     px    dxy    dyz    dz2    dxz  x2-y2  fy3x2   fxyz   fyz2    fz3   fxz2   fzx2    fx3    tot
    1  0.000  0.250  0.000  0.078  0.000  0.000  0.000  0.000  0.000  0.000  0.000  0.000  0.000  0.000  0.000  0.000  0.328
    2  0.000  0.250  0.000  0.078  0.000  0.000  0.000  0.000  0.000  0.000  0.000  0.000  0.000  0.000  0.000  0.000  0.328
    3  0.000  0.000  0.000  0.000  0.002  0.006  0.000  0.002  0.008  0.000  0.000  0.000  0.000  0.000  0.000  0.000  0.018
    4  0.000  0.000  0.000  0.000  0.015  0.025  0.000  0.008  0.046  0.000  0.000  0.000  0.000  0.000  0.000  0.000  0.093
tot    0.000  0.499  0.000  0.157  0.017  0.031  0.000  0.010  0.054  0.000  0.000  0.000  0.000  0.000  0.000  0.000  0.767
```

In LAK, on a 10×9×5 mesh, the highest filled level is at 2.0612 eV. The settings and the last cycles are below, and then, as a sample of VASP's projections, those of the highest filled band at the first k-point. The atoms are 2 O, 1 Na, 1 Tl, in that order.

```
ENCUT = 500
ISMEAR = 0
SIGMA = 0.03
METAGGA = LAK
LORBIT = 1
RWIGS = 0.85 1.45 1.45

       N       E                     dE             d eps       ncg     rms          rms(c)
DAV:   7     0.407281104524E+02    0.13054E-04   -0.73432E-06 10496   0.350E-02    0.210E-03
DAV:   8     0.407281105308E+02    0.78417E-07   -0.70401E-07  7480   0.163E-02
   1 F= 0.40728111E+02 E0= 0.40728111E+02  d E =-.681820E-37

band    17 # energy    1.95652940 # occ.  2.00000000
ion      s     py     pz     px    dxy    dyz    dz2    dxz  x2-y2  fy3x2   fxyz   fyz2    fz3   fxz2   fzx2    fx3    tot
    1  0.000  0.274  0.000  0.053  0.000  0.000  0.000  0.000  0.000  0.000  0.000  0.000  0.000  0.000  0.000  0.000  0.327
    2  0.000  0.274  0.000  0.053  0.000  0.000  0.000  0.000  0.000  0.000  0.000  0.000  0.000  0.000  0.000  0.000  0.327
    3  0.000  0.000  0.000  0.000  0.002  0.007  0.000  0.001  0.009  0.000  0.000  0.000  0.000  0.000  0.000  0.000  0.019
    4  0.000  0.000  0.000  0.000  0.010  0.026  0.000  0.005  0.049  0.000  0.000  0.000  0.000  0.000  0.000  0.000  0.090
tot    0.000  0.548  0.000  0.107  0.011  0.033  0.000  0.006  0.058  0.000  0.000  0.000  0.000  0.000  0.000  0.000  0.764
```

The filled states of r²SCAN, per eV and atom, summed from VASP's projections with a Gaussian of standard deviation 0.15 eV, and the two spectra in barns per eV and atom, are below. Rows with next to no filled states are left out.

| Binding energy (eV) | O s | O p | Na s | Na p | Na d | Na f | Tl s | Tl p | Tl d | Tl f | At 1.5 keV | At 6 keV |
| --- | --- | --- | --- | --- | --- | --- | --- | --- | --- | --- | --- | --- |
| -0.4 | 0.000 | 0.001 | 0.000 | 0.000 | 0.000 | 0.000 | 0.000 | 0.000 | 0.000 | 0.000 | 15.8 | 0.528 |
| -0.2 | 0.000 | 0.032 | 0.000 | 0.000 | 0.000 | 0.000 | 0.000 | 0.000 | 0.004 | 0.000 | 70.9 | 2.37 |
| 0.0 | 0.000 | 0.291 | 0.000 | 0.003 | 0.005 | 0.002 | 0.000 | 0.000 | 0.037 | 0.001 | 194 | 6.45 |
| 0.2 | 0.001 | 0.825 | 0.002 | 0.012 | 0.013 | 0.004 | 0.000 | 0.002 | 0.100 | 0.005 | 331 | 11 |
| 0.4 | 0.002 | 0.930 | 0.005 | 0.020 | 0.013 | 0.004 | 0.000 | 0.004 | 0.109 | 0.007 | 376 | 12.5 |
| 0.6 | 0.002 | 0.659 | 0.009 | 0.019 | 0.007 | 0.003 | 0.001 | 0.004 | 0.073 | 0.006 | 306 | 10.1 |
| 0.8 | 0.002 | 0.399 | 0.008 | 0.010 | 0.004 | 0.002 | 0.000 | 0.006 | 0.035 | 0.006 | 196 | 6.44 |
| 1.0 | 0.001 | 0.307 | 0.003 | 0.005 | 0.003 | 0.002 | 0.000 | 0.012 | 0.012 | 0.008 | 121 | 3.99 |
| 1.2 | 0.001 | 0.374 | 0.004 | 0.005 | 0.005 | 0.002 | 0.000 | 0.022 | 0.010 | 0.009 | 101 | 3.45 |
| 1.4 | 0.002 | 0.430 | 0.006 | 0.006 | 0.005 | 0.002 | 0.001 | 0.032 | 0.013 | 0.010 | 114 | 4.11 |
| 1.6 | 0.003 | 0.490 | 0.010 | 0.007 | 0.006 | 0.003 | 0.001 | 0.043 | 0.015 | 0.010 | 137 | 5.15 |
| 1.8 | 0.003 | 0.568 | 0.014 | 0.009 | 0.007 | 0.003 | 0.001 | 0.058 | 0.018 | 0.011 | 156 | 6.05 |
| 2.0 | 0.003 | 0.517 | 0.011 | 0.009 | 0.007 | 0.002 | 0.001 | 0.063 | 0.018 | 0.009 | 158 | 6.33 |
| 2.2 | 0.002 | 0.368 | 0.008 | 0.008 | 0.005 | 0.001 | 0.001 | 0.052 | 0.018 | 0.005 | 145 | 5.96 |
| 2.4 | 0.002 | 0.270 | 0.006 | 0.007 | 0.003 | 0.001 | 0.001 | 0.043 | 0.018 | 0.002 | 126 | 5.29 |
| 2.6 | 0.002 | 0.197 | 0.005 | 0.006 | 0.002 | 0.001 | 0.001 | 0.035 | 0.015 | 0.001 | 109 | 4.66 |
| 2.8 | 0.002 | 0.180 | 0.006 | 0.006 | 0.002 | 0.000 | 0.000 | 0.036 | 0.013 | 0.001 | 96.4 | 4.22 |
| 3.0 | 0.002 | 0.179 | 0.006 | 0.006 | 0.002 | 0.000 | 0.000 | 0.039 | 0.011 | 0.001 | 84.4 | 3.78 |
| 3.2 | 0.002 | 0.144 | 0.004 | 0.006 | 0.002 | 0.000 | 0.000 | 0.034 | 0.007 | 0.000 | 66.6 | 3.08 |
| 3.4 | 0.001 | 0.107 | 0.002 | 0.005 | 0.002 | 0.000 | 0.000 | 0.027 | 0.003 | 0.000 | 44.7 | 2.12 |
| 3.6 | 0.001 | 0.047 | 0.001 | 0.003 | 0.001 | 0.000 | 0.000 | 0.013 | 0.001 | 0.000 | 23.7 | 1.16 |
| 3.8 | 0.000 | 0.007 | 0.000 | 0.000 | 0.000 | 0.000 | 0.000 | 0.002 | 0.000 | 0.000 | 10.6 | 0.529 |
| 4.0 | 0.000 | 0.001 | 0.000 | 0.000 | 0.000 | 0.000 | 0.001 | 0.000 | 0.000 | 0.000 | 11.9 | 0.63 |
| 4.2 | 0.003 | 0.008 | 0.000 | 0.000 | 0.000 | 0.000 | 0.010 | 0.000 | 0.002 | 0.000 | 35.3 | 1.91 |
| 4.4 | 0.011 | 0.034 | 0.001 | 0.000 | 0.001 | 0.000 | 0.042 | 0.000 | 0.006 | 0.000 | 90.3 | 5.01 |
| 4.6 | 0.021 | 0.083 | 0.001 | 0.001 | 0.002 | 0.001 | 0.102 | 0.000 | 0.012 | 0.001 | 183 | 10.4 |
| 4.8 | 0.029 | 0.188 | 0.002 | 0.003 | 0.004 | 0.002 | 0.231 | 0.001 | 0.026 | 0.003 | 282 | 16.3 |
| 5.0 | 0.024 | 0.252 | 0.003 | 0.006 | 0.005 | 0.001 | 0.308 | 0.001 | 0.036 | 0.003 | 295 | 17.3 |
| 5.2 | 0.007 | 0.103 | 0.001 | 0.003 | 0.002 | 0.000 | 0.125 | 0.000 | 0.014 | 0.001 | 192 | 11.4 |
| 5.4 | 0.000 | 0.009 | 0.000 | 0.000 | 0.000 | 0.000 | 0.012 | 0.000 | 0.001 | 0.000 | 73.5 | 4.38 |
| 8.6 | 0.000 | 0.000 | 0.000 | 0.000 | 0.000 | 0.000 | 0.000 | 0.000 | 0.004 | 0.000 | 190 | 7.29 |
| 8.8 | 0.005 | 0.002 | 0.000 | 0.000 | 0.000 | 0.000 | 0.000 | 0.000 | 0.079 | 0.000 | 772 | 29.7 |
| 9.0 | 0.027 | 0.011 | 0.000 | 0.001 | 0.000 | 0.000 | 0.000 | 0.000 | 0.454 | 0.000 | 2080 | 80.2 |
| 9.2 | 0.044 | 0.023 | 0.000 | 0.001 | 0.001 | 0.000 | 0.001 | 0.001 | 1.151 | 0.000 | 4020 | 155 |
| 9.4 | 0.031 | 0.025 | 0.000 | 0.001 | 0.001 | 0.000 | 0.002 | 0.001 | 1.841 | 0.000 | 5980 | 231 |
| 9.6 | 0.014 | 0.029 | 0.001 | 0.001 | 0.001 | 0.000 | 0.003 | 0.002 | 2.254 | 0.000 | 7330 | 284 |
| 9.8 | 0.008 | 0.051 | 0.001 | 0.002 | 0.001 | 0.000 | 0.003 | 0.003 | 2.453 | 0.000 | 7560 | 293 |
| 10.0 | 0.007 | 0.048 | 0.002 | 0.002 | 0.001 | 0.000 | 0.004 | 0.003 | 2.143 | 0.000 | 6200 | 240 |
| 10.2 | 0.003 | 0.018 | 0.001 | 0.001 | 0.000 | 0.000 | 0.003 | 0.001 | 0.897 | 0.000 | 3640 | 141 |
| 10.4 | 0.000 | 0.002 | 0.000 | 0.000 | 0.000 | 0.000 | 0.001 | 0.000 | 0.115 | 0.000 | 1390 | 54 |
| 10.6 | 0.000 | 0.000 | 0.000 | 0.000 | 0.000 | 0.000 | 0.000 | 0.000 | 0.003 | 0.000 | 327 | 12.7 |
| 16.6 | 0.002 | 0.000 | 0.000 | 0.000 | 0.000 | 0.000 | 0.000 | 0.000 | 0.000 | 0.000 | 72.5 | 1.63 |
| 16.8 | 0.065 | 0.000 | 0.000 | 0.001 | 0.000 | 0.000 | 0.000 | 0.002 | 0.002 | 0.001 | 312 | 7.09 |
| 17.0 | 0.573 | 0.001 | 0.001 | 0.008 | 0.002 | 0.001 | 0.001 | 0.014 | 0.024 | 0.004 | 779 | 17.9 |
| 17.2 | 1.258 | 0.003 | 0.003 | 0.017 | 0.005 | 0.002 | 0.007 | 0.025 | 0.069 | 0.007 | 1150 | 26.8 |
| 17.4 | 0.920 | 0.003 | 0.002 | 0.012 | 0.004 | 0.001 | 0.016 | 0.014 | 0.057 | 0.003 | 1060 | 24.8 |
| 17.6 | 0.388 | 0.001 | 0.002 | 0.006 | 0.001 | 0.001 | 0.019 | 0.005 | 0.014 | 0.001 | 651 | 15.3 |
| 17.8 | 0.175 | 0.001 | 0.001 | 0.003 | 0.000 | 0.000 | 0.015 | 0.002 | 0.001 | 0.000 | 303 | 7.16 |
| 18.0 | 0.058 | 0.000 | 0.001 | 0.001 | 0.000 | 0.000 | 0.006 | 0.000 | 0.000 | 0.000 | 117 | 2.78 |
| 18.2 | 0.007 | 0.000 | 0.000 | 0.000 | 0.000 | 0.000 | 0.001 | 0.000 | 0.000 | 0.000 | 36 | 0.853 |
| 21.4 | 0.000 | 0.000 | 0.000 | 0.005 | 0.000 | 0.000 | 0.000 | 0.000 | 0.000 | 0.000 | 92.4 | 0.605 |
| 21.6 | 0.000 | 0.000 | 0.000 | 0.255 | 0.000 | 0.000 | 0.000 | 0.000 | 0.000 | 0.000 | 370 | 2.43 |
| 21.8 | 0.004 | 0.000 | 0.000 | 2.256 | 0.000 | 0.000 | 0.000 | 0.000 | 0.000 | 0.000 | 809 | 5.31 |
| 22.0 | 0.009 | 0.001 | 0.000 | 3.690 | 0.000 | 0.000 | 0.000 | 0.000 | 0.000 | 0.000 | 965 | 6.35 |
| 22.2 | 0.004 | 0.000 | 0.000 | 1.114 | 0.000 | 0.000 | 0.000 | 0.000 | 0.000 | 0.000 | 629 | 4.14 |
| 22.4 | 0.000 | 0.000 | 0.000 | 0.062 | 0.000 | 0.000 | 0.000 | 0.000 | 0.000 | 0.000 | 224 | 1.48 |
| 22.6 | 0.000 | 0.000 | 0.000 | 0.001 | 0.000 | 0.000 | 0.000 | 0.000 | 0.000 | 0.000 | 43.4 | 0.286 |

The peaks at 1.5 keV are below. A peak's place in LAK is the energy that has the same share of the electrons above it.

| Phase | Binding energy (eV) | In LAK (eV) | Height (b/eV per atom) | Made of |
| --- | --- | --- | --- | --- |
| NaTlO2 | 0.4 ± <0.1 | 0.4 | 376 | Tl d 81%, O p 17% |
| NaTlO2 | 1.9 ± <0.1 | 1.9 | 159 | Tl d 38%, Tl p 31%, O p 26% |
| NaTlO2 | 4.9 ± 0.1 | 4.8 | 305 | Tl s 58%, Tl d 28% |
| NaTlO2 | 9.7 ± 0.1 | 9.8 | 7620 | Tl d 100% |
| NaTlO2 | 17.3 ± 0.5 | 17.8 | 1170 | O s 83%, Tl d 14% |
| NaTlO2 | 22.0 ± 0.2 | 22.2 | 965 | Na p 99% |

### K2HgO2, a competing phase

In r²SCAN, on a 7×7×4 mesh, the highest filled level is at 2.3865 eV. The settings and the last cycles are below, and then, as a sample of VASP's projections, those of the highest filled band at the first k-point. The atoms are 2 O, 2 K, 1 Hg, in that order.

```
ENCUT = 500
ISMEAR = 0
SIGMA = 0.03
METAGGA = R2SCAN
LORBIT = 1
RWIGS = 0.85 1.45 1.32

       N       E                     dE             d eps       ncg     rms          rms(c)
DAV:   7    -0.842470880820E+02   -0.72218E-06   -0.72028E-05  6104   0.838E-02    0.846E-03
DAV:   8    -0.842470882184E+02   -0.13643E-06   -0.27672E-06  3368   0.245E-02
   1 F= -.84247088E+02 E0= -.84247088E+02  d E =-.457612E-22

band    25 # energy    2.38649306 # occ.  2.00000000
ion      s     py     pz     px    dxy    dyz    dz2    dxz  x2-y2  fy3x2   fxyz   fyz2    fz3   fxz2   fzx2    fx3    tot
    1  0.000  0.156  0.000  0.156  0.000  0.000  0.000  0.000  0.000  0.000  0.000  0.000  0.000  0.000  0.000  0.000  0.311
    2  0.000  0.156  0.000  0.156  0.000  0.000  0.000  0.000  0.000  0.000  0.000  0.000  0.000  0.000  0.000  0.000  0.311
    3  0.000  0.005  0.000  0.005  0.000  0.000  0.000  0.000  0.000  0.001  0.000  0.000  0.000  0.000  0.000  0.001  0.011
    4  0.000  0.005  0.000  0.005  0.000  0.000  0.000  0.000  0.000  0.001  0.000  0.000  0.000  0.000  0.000  0.001  0.011
    5  0.000  0.000  0.000  0.000  0.000  0.040  0.000  0.040  0.000  0.000  0.000  0.000  0.000  0.000  0.000  0.000  0.080
tot    0.000  0.320  0.000  0.320  0.000  0.040  0.000  0.040  0.000  0.002  0.000  0.000  0.000  0.000  0.000  0.002  0.725
```

In LAK, on a 7×7×4 mesh, the highest filled level is at 2.4678 eV. The settings and the last cycles are below, and then, as a sample of VASP's projections, those of the highest filled band at the first k-point. The atoms are 2 O, 2 K, 1 Hg, in that order.

```
ENCUT = 500
ISMEAR = 0
SIGMA = 0.03
METAGGA = LAK
LORBIT = 1
RWIGS = 0.85 1.45 1.32

       N       E                     dE             d eps       ncg     rms          rms(c)
DAV:   6     0.421494355672E+02    0.14241E-04   -0.49877E-04  5944   0.228E-01    0.708E-02
DAV:   7     0.421494336084E+02   -0.19588E-05   -0.37171E-05  5512   0.658E-02
   1 F= 0.42149434E+02 E0= 0.42149434E+02  d E =-.390000E-23

band    25 # energy    2.46780800 # occ.  2.00000000
ion      s     py     pz     px    dxy    dyz    dz2    dxz  x2-y2  fy3x2   fxyz   fyz2    fz3   fxz2   fzx2    fx3    tot
    1  0.000  0.156  0.000  0.156  0.000  0.000  0.000  0.000  0.000  0.000  0.000  0.000  0.000  0.000  0.000  0.000  0.311
    2  0.000  0.156  0.000  0.156  0.000  0.000  0.000  0.000  0.000  0.000  0.000  0.000  0.000  0.000  0.000  0.000  0.311
    3  0.000  0.005  0.000  0.005  0.000  0.000  0.000  0.000  0.000  0.001  0.000  0.000  0.000  0.000  0.000  0.001  0.011
    4  0.000  0.005  0.000  0.005  0.000  0.000  0.000  0.000  0.000  0.001  0.000  0.000  0.000  0.000  0.000  0.001  0.011
    5  0.000  0.000  0.000  0.000  0.000  0.039  0.000  0.039  0.000  0.000  0.000  0.000  0.000  0.000  0.000  0.000  0.078
tot    0.000  0.320  0.000  0.320  0.000  0.039  0.000  0.039  0.000  0.002  0.000  0.000  0.000  0.000  0.000  0.002  0.722
```

The filled states of r²SCAN, per eV and atom, summed from VASP's projections with a Gaussian of standard deviation 0.15 eV, and the two spectra in barns per eV and atom, are below. Rows with next to no filled states are left out.

| Binding energy (eV) | O s | O p | O d | K s | K p | K d | Hg s | Hg p | Hg d | Hg f | At 1.5 keV | At 6 keV |
| --- | --- | --- | --- | --- | --- | --- | --- | --- | --- | --- | --- | --- |
| -0.4 | 0.000 | 0.001 | 0.000 | 0.000 | 0.000 | 0.000 | 0.000 | 0.000 | 0.000 | 0.000 | 18.7 | 0.598 |
| -0.2 | 0.000 | 0.042 | 0.000 | 0.000 | 0.001 | 0.000 | 0.000 | 0.000 | 0.006 | 0.000 | 80.5 | 2.57 |
| 0.0 | 0.000 | 0.320 | 0.000 | 0.000 | 0.008 | 0.005 | 0.000 | 0.000 | 0.046 | 0.000 | 208 | 6.69 |
| 0.2 | 0.000 | 0.761 | 0.000 | 0.002 | 0.020 | 0.015 | 0.000 | 0.000 | 0.116 | 0.000 | 335 | 10.8 |
| 0.4 | 0.000 | 0.690 | 0.000 | 0.006 | 0.015 | 0.017 | 0.000 | 0.000 | 0.113 | 0.000 | 351 | 11.4 |
| 0.6 | 0.000 | 0.388 | 0.000 | 0.007 | 0.006 | 0.010 | 0.000 | 0.001 | 0.067 | 0.000 | 256 | 8.34 |
| 0.8 | 0.000 | 0.248 | 0.000 | 0.003 | 0.005 | 0.005 | 0.000 | 0.004 | 0.020 | 0.002 | 150 | 4.72 |
| 1.0 | 0.000 | 0.488 | 0.000 | 0.001 | 0.012 | 0.011 | 0.001 | 0.013 | 0.003 | 0.005 | 101 | 2.92 |
| 1.2 | 0.000 | 0.608 | 0.000 | 0.002 | 0.017 | 0.014 | 0.003 | 0.019 | 0.003 | 0.007 | 96.3 | 2.79 |
| 1.4 | 0.000 | 0.472 | 0.000 | 0.005 | 0.016 | 0.010 | 0.005 | 0.020 | 0.005 | 0.005 | 102 | 3.31 |
| 1.6 | 0.001 | 0.397 | 0.000 | 0.006 | 0.012 | 0.008 | 0.003 | 0.026 | 0.003 | 0.005 | 115 | 4.32 |
| 1.8 | 0.004 | 0.611 | 0.000 | 0.008 | 0.013 | 0.010 | 0.002 | 0.064 | 0.002 | 0.010 | 130 | 5.36 |
| 2.0 | 0.004 | 0.564 | 0.000 | 0.008 | 0.011 | 0.009 | 0.001 | 0.064 | 0.002 | 0.010 | 113 | 4.85 |
| 2.2 | 0.001 | 0.121 | 0.000 | 0.002 | 0.002 | 0.002 | 0.001 | 0.014 | 0.000 | 0.002 | 67.7 | 3.01 |
| 2.4 | 0.000 | 0.010 | 0.000 | 0.000 | 0.000 | 0.000 | 0.007 | 0.001 | 0.003 | 0.000 | 43.7 | 2.16 |
| 2.6 | 0.001 | 0.017 | 0.000 | 0.000 | 0.000 | 0.000 | 0.026 | 0.000 | 0.010 | 0.000 | 54.9 | 2.94 |
| 2.8 | 0.001 | 0.020 | 0.000 | 0.000 | 0.001 | 0.000 | 0.031 | 0.000 | 0.011 | 0.000 | 81.8 | 4.45 |
| 3.0 | 0.002 | 0.035 | 0.000 | 0.000 | 0.001 | 0.001 | 0.055 | 0.001 | 0.018 | 0.000 | 117 | 6.41 |
| 3.2 | 0.003 | 0.044 | 0.000 | 0.000 | 0.001 | 0.001 | 0.073 | 0.001 | 0.023 | 0.000 | 153 | 8.45 |
| 3.4 | 0.005 | 0.060 | 0.000 | 0.001 | 0.002 | 0.002 | 0.102 | 0.001 | 0.030 | 0.000 | 170 | 9.5 |
| 3.6 | 0.004 | 0.046 | 0.000 | 0.000 | 0.002 | 0.001 | 0.079 | 0.001 | 0.020 | 0.000 | 156 | 8.89 |
| 3.8 | 0.005 | 0.043 | 0.000 | 0.001 | 0.003 | 0.001 | 0.075 | 0.001 | 0.014 | 0.000 | 129 | 7.5 |
| 4.0 | 0.005 | 0.036 | 0.000 | 0.000 | 0.003 | 0.001 | 0.063 | 0.001 | 0.009 | 0.000 | 101 | 6.02 |
| 4.2 | 0.004 | 0.029 | 0.000 | 0.000 | 0.003 | 0.001 | 0.050 | 0.000 | 0.005 | 0.000 | 71.8 | 4.37 |
| 4.4 | 0.002 | 0.015 | 0.000 | 0.000 | 0.001 | 0.001 | 0.027 | 0.000 | 0.002 | 0.000 | 41.9 | 2.59 |
| 4.6 | 0.000 | 0.003 | 0.000 | 0.000 | 0.000 | 0.000 | 0.006 | 0.000 | 0.000 | 0.000 | 17.7 | 1.1 |
| 4.8 | 0.000 | 0.000 | 0.000 | 0.000 | 0.000 | 0.000 | 0.000 | 0.000 | 0.000 | 0.000 | 4.91 | 0.308 |
| 5.6 | 0.000 | 0.000 | 0.000 | 0.000 | 0.000 | 0.000 | 0.000 | 0.000 | 0.003 | 0.000 | 189 | 7.11 |
| 5.8 | 0.000 | 0.000 | 0.000 | 0.000 | 0.000 | 0.000 | 0.000 | 0.000 | 0.072 | 0.000 | 834 | 31.4 |
| 6.0 | 0.000 | 0.001 | 0.000 | 0.000 | 0.000 | 0.000 | 0.001 | 0.000 | 0.557 | 0.000 | 2330 | 87.7 |
| 6.2 | 0.002 | 0.010 | 0.000 | 0.000 | 0.002 | 0.000 | 0.002 | 0.000 | 1.549 | 0.000 | 4340 | 164 |
| 6.4 | 0.004 | 0.057 | 0.002 | 0.001 | 0.007 | 0.001 | 0.001 | 0.000 | 2.088 | 0.000 | 5810 | 218 |
| 6.6 | 0.027 | 0.165 | 0.005 | 0.001 | 0.016 | 0.003 | 0.000 | 0.000 | 2.281 | 0.000 | 5730 | 215 |
| 6.8 | 0.046 | 0.173 | 0.004 | 0.002 | 0.014 | 0.002 | 0.000 | 0.000 | 1.314 | 0.000 | 4000 | 150 |
| 7.0 | 0.016 | 0.052 | 0.001 | 0.001 | 0.004 | 0.001 | 0.000 | 0.000 | 0.292 | 0.000 | 1850 | 69.1 |
| 7.2 | 0.001 | 0.004 | 0.000 | 0.000 | 0.000 | 0.000 | 0.000 | 0.000 | 0.020 | 0.000 | 539 | 20.1 |
| 11.6 | 0.000 | 0.000 | 0.000 | 0.000 | 0.004 | 0.000 | 0.000 | 0.000 | 0.000 | 0.000 | 140 | 1.66 |
| 11.8 | 0.001 | 0.000 | 0.000 | 0.000 | 0.189 | 0.000 | 0.000 | 0.000 | 0.000 | 0.000 | 600 | 7.12 |
| 12.0 | 0.009 | 0.002 | 0.000 | 0.000 | 1.704 | 0.000 | 0.000 | 0.000 | 0.002 | 0.000 | 1500 | 17.9 |
| 12.2 | 0.022 | 0.007 | 0.000 | 0.000 | 3.733 | 0.000 | 0.000 | 0.001 | 0.005 | 0.000 | 2290 | 27.4 |
| 12.4 | 0.024 | 0.011 | 0.000 | 0.000 | 3.255 | 0.000 | 0.001 | 0.001 | 0.007 | 0.000 | 2250 | 27 |
| 12.6 | 0.012 | 0.008 | 0.000 | 0.000 | 1.707 | 0.000 | 0.001 | 0.001 | 0.004 | 0.000 | 1480 | 17.8 |
| 12.8 | 0.002 | 0.002 | 0.000 | 0.000 | 0.381 | 0.000 | 0.000 | 0.000 | 0.001 | 0.000 | 650 | 7.84 |
| 13.0 | 0.000 | 0.000 | 0.000 | 0.000 | 0.023 | 0.000 | 0.000 | 0.000 | 0.000 | 0.000 | 184 | 2.22 |
| 16.4 | 0.005 | 0.000 | 0.000 | 0.000 | 0.000 | 0.000 | 0.000 | 0.000 | 0.000 | 0.000 | 87.3 | 1.85 |
| 16.6 | 0.134 | 0.001 | 0.000 | 0.000 | 0.003 | 0.000 | 0.000 | 0.004 | 0.000 | 0.001 | 281 | 5.94 |
| 16.8 | 0.637 | 0.003 | 0.000 | 0.001 | 0.017 | 0.001 | 0.000 | 0.020 | 0.000 | 0.006 | 504 | 10.7 |
| 17.0 | 0.561 | 0.002 | 0.000 | 0.001 | 0.017 | 0.001 | 0.000 | 0.018 | 0.000 | 0.005 | 562 | 12.2 |
| 17.2 | 0.206 | 0.002 | 0.000 | 0.000 | 0.005 | 0.000 | 0.004 | 0.003 | 0.010 | 0.001 | 557 | 12.8 |
| 17.4 | 0.592 | 0.007 | 0.000 | 0.001 | 0.012 | 0.001 | 0.021 | 0.000 | 0.052 | 0.000 | 627 | 15.1 |
| 17.6 | 0.534 | 0.006 | 0.000 | 0.001 | 0.012 | 0.001 | 0.019 | 0.000 | 0.047 | 0.000 | 550 | 13.4 |
| 17.8 | 0.086 | 0.001 | 0.000 | 0.000 | 0.002 | 0.000 | 0.003 | 0.000 | 0.008 | 0.000 | 284 | 6.92 |
| 18.0 | 0.002 | 0.000 | 0.000 | 0.000 | 0.000 | 0.000 | 0.000 | 0.000 | 0.000 | 0.000 | 80.8 | 1.97 |
| 29.0 | 0.000 | 0.000 | 0.000 | 0.002 | 0.000 | 0.000 | 0.000 | 0.000 | 0.000 | 0.000 | 213 | 8.47 |
| 29.2 | 0.000 | 0.000 | 0.000 | 0.129 | 0.000 | 0.000 | 0.000 | 0.000 | 0.000 | 0.000 | 855 | 34 |
| 29.4 | 0.000 | 0.000 | 0.000 | 1.174 | 0.000 | 0.000 | 0.000 | 0.000 | 0.000 | 0.000 | 1860 | 74.1 |
| 29.6 | 0.000 | 0.000 | 0.000 | 1.893 | 0.000 | 0.000 | 0.000 | 0.000 | 0.000 | 0.000 | 2210 | 87.8 |
| 29.8 | 0.000 | 0.000 | 0.000 | 0.549 | 0.000 | 0.000 | 0.000 | 0.000 | 0.000 | 0.000 | 1420 | 56.6 |
| 30.0 | 0.000 | 0.000 | 0.000 | 0.029 | 0.000 | 0.000 | 0.000 | 0.000 | 0.000 | 0.000 | 500 | 19.9 |

The peaks at 1.5 keV are below. A peak's place in LAK is the energy that has the same share of the electrons above it.

| Phase | Binding energy (eV) | In LAK (eV) | Height (b/eV per atom) | Made of |
| --- | --- | --- | --- | --- |
| K2HgO2 | 0.3 ± <0.1 | 0.3 | 360 | Hg d 82%, O p 14% |
| K2HgO2 | 3.4 ± <0.1 | 3.4 | 170 | Hg s 49%, Hg d 44% |
| K2HgO2 | 6.5 ± <0.1 | 6.5 | 6000 | Hg d 99% |
| K2HgO2 | 12.3 ± 0.2 | 12.5 | 2390 | K p 98% |
| K2HgO2 | 17.4 ± 0.4 | 17.8 | 627 | O s 79%, Hg d 17% |
| K2HgO2 | 29.6 ± 0.5 | 30.1 | 2210 | K s 100% |

### Ag5Hg3, a competing phase

In r²SCAN, on a 9×7×7 mesh, the Fermi level is at 7.5035 eV. The settings and the last cycles are below, and then, as a sample of VASP's projections, those of the highest filled band at the first k-point. The atoms are 5 Ag, 3 Hg, in that order.

```
ENCUT = 500
ISMEAR = 0
SIGMA = 0.1
METAGGA = R2SCAN
LORBIT = 1
RWIGS = 1.45 1.32

       N       E                     dE             d eps       ncg     rms          rms(c)
DAV:   6    -0.243754891080E+03   -0.99267E-05   -0.97604E-05 15688   0.741E-02    0.404E-02
DAV:   7    -0.243754897711E+03   -0.66319E-05   -0.91654E-06  8576   0.341E-02
   1 F= -.24375490E+03 E0= -.24374890E+03  d E =-.119922E-01

band    77 # energy    6.00106306 # occ.  2.00000000
ion      s     py     pz     px    dxy    dyz    dz2    dxz  x2-y2  fy3x2   fxyz   fyz2    fz3   fxz2   fzx2    fx3    tot
    1  0.000  0.000  0.000  0.000  0.170  0.000  0.000  0.000  0.000  0.000  0.000  0.000  0.000  0.000  0.000  0.000  0.170
    2  0.099  0.000  0.000  0.000  0.001  0.000  0.076  0.000  0.000  0.000  0.000  0.000  0.000  0.000  0.000  0.000  0.176
    3  0.099  0.000  0.000  0.000  0.001  0.000  0.076  0.000  0.000  0.000  0.000  0.000  0.000  0.000  0.000  0.000  0.176
    4  0.000  0.033  0.000  0.000  0.000  0.000  0.000  0.000  0.000  0.000  0.000  0.000  0.000  0.000  0.000  0.000  0.034
    5  0.000  0.033  0.000  0.000  0.000  0.000  0.000  0.000  0.000  0.000  0.000  0.000  0.000  0.000  0.000  0.000  0.034
    6  0.000  0.000  0.000  0.000  0.055  0.000  0.000  0.000  0.000  0.000  0.000  0.000  0.000  0.000  0.000  0.000  0.055
    7  0.000  0.000  0.000  0.027  0.000  0.000  0.000  0.000  0.000  0.000  0.000  0.000  0.000  0.000  0.000  0.000  0.027
    8  0.000  0.000  0.000  0.027  0.000  0.000  0.000  0.000  0.000  0.000  0.000  0.000  0.000  0.000  0.000  0.000  0.027
tot    0.198  0.067  0.000  0.054  0.229  0.000  0.152  0.000  0.000  0.000  0.000  0.000  0.000  0.000  0.000  0.000  0.701
```

In LAK, on a 9×7×7 mesh, the Fermi level is at 8.0401 eV. The settings and the last cycles are below, and then, as a sample of VASP's projections, those of the highest filled band at the first k-point. The atoms are 5 Ag, 3 Hg, in that order.

```
ENCUT = 500
ISMEAR = 0
SIGMA = 0.1
METAGGA = LAK
LORBIT = 1
RWIGS = 1.45 1.32

       N       E                     dE             d eps       ncg     rms          rms(c)
DAV:   7     0.322568837887E+03    0.24960E-04   -0.56296E-05 14880   0.932E-02    0.157E-02
DAV:   8     0.322568843081E+03    0.51938E-05   -0.24529E-05 10619   0.383E-02
   1 F= 0.32256884E+03 E0= 0.32257438E+03  d E =-.110658E-01

band    77 # energy    6.50356861 # occ.  2.00000000
ion      s     py     pz     px    dxy    dyz    dz2    dxz  x2-y2  fy3x2   fxyz   fyz2    fz3   fxz2   fzx2    fx3    tot
    1  0.000  0.000  0.000  0.000  0.146  0.000  0.000  0.000  0.000  0.000  0.000  0.000  0.000  0.000  0.000  0.000  0.146
    2  0.104  0.000  0.000  0.000  0.001  0.000  0.068  0.000  0.000  0.000  0.000  0.000  0.000  0.000  0.000  0.000  0.172
    3  0.104  0.000  0.000  0.000  0.001  0.000  0.068  0.000  0.000  0.000  0.000  0.000  0.000  0.000  0.000  0.000  0.172
    4  0.000  0.035  0.000  0.000  0.000  0.000  0.000  0.000  0.000  0.000  0.000  0.000  0.000  0.000  0.000  0.000  0.036
    5  0.000  0.035  0.000  0.000  0.000  0.000  0.000  0.000  0.000  0.000  0.000  0.000  0.000  0.000  0.000  0.000  0.036
    6  0.000  0.000  0.000  0.000  0.053  0.000  0.000  0.000  0.000  0.000  0.000  0.000  0.000  0.000  0.000  0.000  0.053
    7 -0.000  0.000  0.000  0.029  0.000  0.000  0.000  0.000  0.000  0.000  0.000  0.000  0.000  0.000  0.000  0.000  0.030
    8  0.000  0.000  0.000  0.029  0.000  0.000  0.000  0.000  0.000  0.000  0.000  0.000  0.000  0.000  0.000  0.000  0.030
tot    0.207  0.071  0.000  0.059  0.201  0.000  0.135  0.000  0.000  0.000  0.000  0.000  0.000  0.000  0.000  0.000  0.673
```

The filled states of r²SCAN, per eV and atom, summed from VASP's projections with a Gaussian of standard deviation 0.15 eV, and the two spectra in barns per eV and atom, are below. Rows with next to no filled states are left out.

| Binding energy (eV) | Ag s | Ag p | Ag d | Hg s | Hg p | Hg d | At 1.5 keV | At 6 keV |
| --- | --- | --- | --- | --- | --- | --- | --- | --- |
| -0.4 | 0.000 | 0.000 | 0.000 | 0.000 | 0.000 | 0.000 | 16.7 | 0.618 |
| -0.2 | 0.004 | 0.004 | 0.006 | 0.003 | 0.003 | 0.001 | 56.5 | 2.07 |
| 0.0 | 0.017 | 0.018 | 0.026 | 0.011 | 0.012 | 0.006 | 121 | 4.43 |
| 0.2 | 0.025 | 0.030 | 0.040 | 0.015 | 0.019 | 0.010 | 184 | 6.69 |
| 0.4 | 0.028 | 0.037 | 0.048 | 0.017 | 0.024 | 0.011 | 227 | 8.16 |
| 0.6 | 0.035 | 0.039 | 0.058 | 0.018 | 0.027 | 0.012 | 241 | 8.54 |
| 0.8 | 0.031 | 0.030 | 0.049 | 0.013 | 0.020 | 0.010 | 227 | 7.87 |
| 1.0 | 0.025 | 0.026 | 0.043 | 0.012 | 0.015 | 0.009 | 212 | 7.2 |
| 1.2 | 0.024 | 0.027 | 0.049 | 0.014 | 0.017 | 0.009 | 224 | 7.41 |
| 1.4 | 0.030 | 0.031 | 0.065 | 0.018 | 0.020 | 0.011 | 250 | 8.12 |
| 1.6 | 0.032 | 0.029 | 0.070 | 0.022 | 0.018 | 0.013 | 258 | 8.32 |
| 1.8 | 0.024 | 0.023 | 0.057 | 0.022 | 0.012 | 0.012 | 244 | 7.78 |
| 2.0 | 0.021 | 0.020 | 0.052 | 0.019 | 0.010 | 0.011 | 233 | 7.32 |
| 2.2 | 0.023 | 0.022 | 0.066 | 0.022 | 0.010 | 0.013 | 239 | 7.31 |
| 2.4 | 0.021 | 0.020 | 0.062 | 0.021 | 0.009 | 0.013 | 251 | 7.42 |
| 2.6 | 0.023 | 0.019 | 0.070 | 0.018 | 0.009 | 0.013 | 277 | 7.76 |
| 2.8 | 0.025 | 0.019 | 0.099 | 0.022 | 0.009 | 0.016 | 324 | 8.45 |
| 3.0 | 0.021 | 0.018 | 0.118 | 0.025 | 0.008 | 0.017 | 383 | 9.11 |
| 3.2 | 0.018 | 0.016 | 0.147 | 0.023 | 0.007 | 0.016 | 491 | 10.1 |
| 3.4 | 0.016 | 0.013 | 0.201 | 0.019 | 0.006 | 0.014 | 811 | 13.4 |
| 3.6 | 0.014 | 0.011 | 0.516 | 0.014 | 0.004 | 0.017 | 1580 | 22.8 |
| 3.8 | 0.017 | 0.014 | 1.191 | 0.014 | 0.005 | 0.038 | 2880 | 39.6 |
| 4.0 | 0.016 | 0.014 | 1.899 | 0.011 | 0.005 | 0.082 | 4490 | 61.4 |
| 4.2 | 0.018 | 0.015 | 2.809 | 0.007 | 0.007 | 0.156 | 5860 | 80.5 |
| 4.4 | 0.020 | 0.018 | 2.975 | 0.006 | 0.010 | 0.159 | 6300 | 86.9 |
| 4.6 | 0.018 | 0.022 | 2.436 | 0.006 | 0.014 | 0.124 | 5910 | 82.1 |
| 4.8 | 0.020 | 0.027 | 2.183 | 0.006 | 0.018 | 0.124 | 5430 | 76.5 |
| 5.0 | 0.024 | 0.029 | 2.121 | 0.006 | 0.022 | 0.129 | 5290 | 75.8 |
| 5.2 | 0.029 | 0.030 | 2.315 | 0.006 | 0.024 | 0.152 | 5360 | 77.5 |
| 5.4 | 0.032 | 0.025 | 2.292 | 0.008 | 0.022 | 0.150 | 5180 | 75.7 |
| 5.6 | 0.037 | 0.020 | 1.950 | 0.011 | 0.018 | 0.135 | 4530 | 67.6 |
| 5.8 | 0.042 | 0.016 | 1.440 | 0.016 | 0.013 | 0.120 | 3550 | 55.7 |
| 6.0 | 0.043 | 0.016 | 0.877 | 0.033 | 0.011 | 0.119 | 2500 | 43.4 |
| 6.2 | 0.038 | 0.016 | 0.480 | 0.046 | 0.011 | 0.111 | 1630 | 32.8 |
| 6.4 | 0.024 | 0.011 | 0.214 | 0.040 | 0.008 | 0.099 | 1030 | 24.9 |
| 6.6 | 0.017 | 0.009 | 0.106 | 0.034 | 0.005 | 0.096 | 729 | 21.3 |
| 6.8 | 0.014 | 0.009 | 0.065 | 0.033 | 0.004 | 0.108 | 751 | 25.4 |
| 7.0 | 0.016 | 0.012 | 0.071 | 0.048 | 0.004 | 0.226 | 1160 | 41.6 |
| 7.2 | 0.015 | 0.013 | 0.082 | 0.055 | 0.004 | 0.450 | 2100 | 76.7 |
| 7.4 | 0.014 | 0.015 | 0.087 | 0.043 | 0.003 | 0.940 | 3740 | 137 |
| 7.6 | 0.019 | 0.022 | 0.152 | 0.042 | 0.004 | 1.905 | 5740 | 210 |
| 7.8 | 0.028 | 0.028 | 0.205 | 0.045 | 0.005 | 2.310 | 7170 | 262 |
| 8.0 | 0.046 | 0.029 | 0.222 | 0.039 | 0.007 | 2.419 | 7540 | 276 |
| 8.2 | 0.063 | 0.026 | 0.196 | 0.032 | 0.006 | 2.147 | 6950 | 254 |
| 8.4 | 0.053 | 0.019 | 0.142 | 0.031 | 0.004 | 1.684 | 5830 | 214 |
| 8.6 | 0.043 | 0.015 | 0.116 | 0.057 | 0.003 | 1.471 | 4450 | 164 |
| 8.8 | 0.030 | 0.009 | 0.061 | 0.061 | 0.002 | 0.784 | 2760 | 103 |
| 9.0 | 0.019 | 0.004 | 0.015 | 0.038 | 0.001 | 0.162 | 1230 | 46.7 |
| 9.2 | 0.014 | 0.001 | 0.003 | 0.022 | 0.000 | 0.018 | 376 | 14.9 |
| 9.4 | 0.008 | 0.000 | 0.001 | 0.012 | 0.000 | 0.004 | 88.9 | 3.93 |
| 9.6 | 0.003 | 0.000 | 0.000 | 0.004 | 0.000 | 0.001 | 21.1 | 1.08 |

The peaks at 1.5 keV are below. A peak's place in LAK is the energy that has the same share of the electrons above it.

| Phase | Binding energy (eV) | In LAK (eV) | Height (b/eV per atom) | Made of |
| --- | --- | --- | --- | --- |
| Ag5Hg3 | 4.4 ± 0.3 | 4.7 | 6300 | Ag d 92% |
| Ag5Hg3 | 8.0 ± 0.3 | 8.3 | 7540 | Hg d 93% |

### KTlO, a competing phase

In r²SCAN, on a 8×5×5 mesh, the highest filled level is at 2.5266 eV. The settings and the last cycles are below, and then, as a sample of VASP's projections, those of the highest filled band at the first k-point. The atoms are 2 O, 2 K, 2 Tl, in that order.

```
ENCUT = 500
ISMEAR = 0
SIGMA = 0.03
METAGGA = R2SCAN
LORBIT = 1
RWIGS = 0.85 1.45 1.45

       N       E                     dE             d eps       ncg     rms          rms(c)
DAV:   7    -0.141762687757E+03   -0.11124E-04   -0.13042E-04 10612   0.992E-02    0.137E-02
DAV:   8    -0.141762691866E+03   -0.41095E-05   -0.12079E-05  5407   0.410E-02
   1 F= -.14176269E+03 E0= -.14176269E+03  d E =-.557957E-48

band    30 # energy    2.30936692 # occ.  2.00000000
ion      s     py     pz     px    dxy    dyz    dz2    dxz  x2-y2  fy3x2   fxyz   fyz2    fz3   fxz2   fzx2    fx3    tot
    1  0.001  0.000  0.043  0.178  0.000  0.000  0.000  0.000  0.000  0.000  0.000  0.000  0.000  0.000  0.000  0.000  0.222
    2  0.001  0.000  0.043  0.178  0.000  0.000  0.000  0.000  0.000  0.000  0.000  0.000  0.000  0.000  0.000  0.000  0.222
    3  0.005  0.000  0.000  0.000  0.000  0.000  0.000  0.000  0.000  0.000  0.000  0.000  0.001  0.000  0.000  0.000  0.007
    4  0.005  0.000  0.000  0.000  0.000  0.000  0.000  0.000  0.000  0.000  0.000  0.000  0.001  0.000  0.000  0.000  0.007
    5  0.061  0.000  0.008  0.020  0.000  0.000  0.003  0.001  0.001  0.000  0.000  0.000  0.002  0.000  0.000  0.002  0.097
    6  0.061  0.000  0.008  0.020  0.000  0.000  0.003  0.001  0.001  0.000  0.000  0.000  0.002  0.000  0.000  0.002  0.097
tot    0.133  0.000  0.103  0.396  0.000  0.000  0.007  0.002  0.002  0.000  0.000  0.000  0.006  0.000  0.000  0.004  0.653
```

In LAK, on a 8×5×5 mesh, the highest filled level is at 2.7831 eV. The settings and the last cycles are below, and then, as a sample of VASP's projections, those of the highest filled band at the first k-point. The atoms are 2 O, 2 K, 2 Tl, in that order.

```
ENCUT = 500
ISMEAR = 0
SIGMA = 0.03
METAGGA = LAK
LORBIT = 1
RWIGS = 0.85 1.45 1.45

       N       E                     dE             d eps       ncg     rms          rms(c)
DAV:   6     0.949374799303E+02   -0.27320E-04   -0.20666E-04 12068   0.133E-01    0.238E-02
DAV:   7     0.949374756399E+02   -0.42904E-05   -0.47310E-05  7890   0.924E-02
   1 F= 0.94937476E+02 E0= 0.94937476E+02  d E =-.565574E-24

band    30 # energy    2.55638536 # occ.  2.00000000
ion      s     py     pz     px    dxy    dyz    dz2    dxz  x2-y2  fy3x2   fxyz   fyz2    fz3   fxz2   fzx2    fx3    tot
    1  0.001  0.000  0.044  0.176  0.000  0.000  0.000  0.000  0.000  0.000  0.000  0.000  0.000  0.000  0.000  0.000  0.221
    2  0.001  0.000  0.044  0.176  0.000  0.000  0.000  0.000  0.000  0.000  0.000  0.000  0.000  0.000  0.000  0.000  0.221
    3  0.005  0.000  0.000  0.000  0.000  0.000  0.000  0.000  0.000  0.000  0.000  0.000  0.001  0.000  0.000  0.000  0.007
    4  0.005  0.000  0.000  0.000  0.000  0.000  0.000  0.000  0.000  0.000  0.000  0.000  0.001  0.000  0.000  0.000  0.007
    5  0.062  0.000  0.008  0.019  0.000  0.000  0.003  0.001  0.001  0.000  0.000  0.000  0.002  0.000  0.000  0.002  0.097
    6  0.062  0.000  0.008  0.019  0.000  0.000  0.003  0.001  0.001  0.000  0.000  0.000  0.002  0.000  0.000  0.002  0.097
tot    0.135  0.000  0.105  0.390  0.000  0.000  0.007  0.002  0.002  0.000  0.000  0.000  0.006  0.000  0.000  0.004  0.652
```

The filled states of r²SCAN, per eV and atom, summed from VASP's projections with a Gaussian of standard deviation 0.15 eV, and the two spectra in barns per eV and atom, are below. Rows with next to no filled states are left out.

| Binding energy (eV) | O s | O p | K s | K p | K d | Tl s | Tl p | Tl d | Tl f | At 1.5 keV | At 6 keV |
| --- | --- | --- | --- | --- | --- | --- | --- | --- | --- | --- | --- |
| -0.2 | 0.000 | 0.007 | 0.000 | 0.000 | 0.000 | 0.003 | 0.001 | 0.000 | 0.000 | 17.2 | 1.06 |
| 0.0 | 0.000 | 0.054 | 0.000 | 0.001 | 0.001 | 0.024 | 0.009 | 0.001 | 0.001 | 47.3 | 2.88 |
| 0.2 | 0.000 | 0.154 | 0.001 | 0.002 | 0.004 | 0.060 | 0.026 | 0.003 | 0.002 | 85.4 | 5.11 |
| 0.4 | 0.001 | 0.226 | 0.001 | 0.004 | 0.006 | 0.070 | 0.037 | 0.005 | 0.003 | 107 | 6.3 |
| 0.6 | 0.000 | 0.193 | 0.001 | 0.004 | 0.005 | 0.051 | 0.032 | 0.005 | 0.003 | 104 | 5.98 |
| 0.8 | 0.000 | 0.123 | 0.001 | 0.003 | 0.004 | 0.037 | 0.025 | 0.003 | 0.001 | 98.4 | 5.44 |
| 1.0 | 0.000 | 0.174 | 0.001 | 0.004 | 0.006 | 0.040 | 0.029 | 0.005 | 0.002 | 120 | 5.91 |
| 1.2 | 0.001 | 0.483 | 0.002 | 0.009 | 0.012 | 0.038 | 0.039 | 0.018 | 0.006 | 166 | 7.11 |
| 1.4 | 0.001 | 0.736 | 0.004 | 0.012 | 0.016 | 0.023 | 0.044 | 0.029 | 0.009 | 200 | 7.81 |
| 1.6 | 0.000 | 0.644 | 0.006 | 0.011 | 0.013 | 0.011 | 0.045 | 0.027 | 0.007 | 197 | 7.44 |
| 1.8 | 0.000 | 0.495 | 0.005 | 0.009 | 0.009 | 0.005 | 0.041 | 0.023 | 0.004 | 169 | 6.4 |
| 2.0 | 0.000 | 0.297 | 0.003 | 0.006 | 0.005 | 0.002 | 0.032 | 0.016 | 0.002 | 144 | 5.67 |
| 2.2 | 0.000 | 0.310 | 0.002 | 0.007 | 0.006 | 0.003 | 0.045 | 0.018 | 0.001 | 145 | 6.03 |
| 2.4 | 0.000 | 0.364 | 0.004 | 0.010 | 0.007 | 0.006 | 0.064 | 0.020 | 0.001 | 157 | 6.82 |
| 2.6 | 0.000 | 0.360 | 0.006 | 0.010 | 0.006 | 0.008 | 0.072 | 0.019 | 0.001 | 145 | 6.46 |
| 2.8 | 0.000 | 0.190 | 0.004 | 0.005 | 0.003 | 0.004 | 0.041 | 0.010 | 0.000 | 97.9 | 4.41 |
| 3.0 | 0.000 | 0.044 | 0.001 | 0.001 | 0.001 | 0.001 | 0.010 | 0.002 | 0.000 | 44.4 | 2.02 |
| 3.2 | 0.000 | 0.004 | 0.000 | 0.000 | 0.000 | 0.000 | 0.001 | 0.000 | 0.000 | 13 | 0.595 |
| 4.6 | 0.000 | 0.001 | 0.000 | 0.000 | 0.000 | 0.001 | 0.000 | 0.000 | 0.000 | 22.2 | 1.48 |
| 4.8 | 0.001 | 0.014 | 0.000 | 0.001 | 0.000 | 0.028 | 0.000 | 0.001 | 0.000 | 90.4 | 6.02 |
| 5.0 | 0.007 | 0.087 | 0.001 | 0.004 | 0.002 | 0.192 | 0.003 | 0.008 | 0.001 | 223 | 14.8 |
| 5.2 | 0.022 | 0.172 | 0.001 | 0.008 | 0.005 | 0.428 | 0.004 | 0.016 | 0.001 | 344 | 22.9 |
| 5.4 | 0.024 | 0.137 | 0.001 | 0.008 | 0.004 | 0.399 | 0.003 | 0.014 | 0.001 | 347 | 23.2 |
| 5.6 | 0.010 | 0.067 | 0.001 | 0.006 | 0.002 | 0.221 | 0.001 | 0.007 | 0.001 | 244 | 16.4 |
| 5.8 | 0.002 | 0.027 | 0.001 | 0.003 | 0.001 | 0.097 | 0.001 | 0.003 | 0.000 | 129 | 8.73 |
| 6.0 | 0.000 | 0.009 | 0.001 | 0.001 | 0.000 | 0.031 | 0.000 | 0.001 | 0.000 | 53.4 | 3.64 |
| 6.2 | 0.000 | 0.001 | 0.000 | 0.000 | 0.000 | 0.004 | 0.000 | 0.000 | 0.000 | 16.7 | 1.15 |
| 9.8 | 0.000 | 0.000 | 0.000 | 0.000 | 0.000 | 0.000 | 0.000 | 0.013 | 0.000 | 774 | 29.9 |
| 10.0 | 0.008 | 0.002 | 0.000 | 0.001 | 0.000 | 0.000 | 0.000 | 0.324 | 0.000 | 3070 | 119 |
| 10.2 | 0.032 | 0.008 | 0.000 | 0.005 | 0.000 | 0.000 | 0.001 | 1.935 | 0.000 | 7710 | 298 |
| 10.4 | 0.027 | 0.017 | 0.000 | 0.011 | 0.000 | 0.002 | 0.001 | 4.328 | 0.000 | 12800 | 496 |
| 10.6 | 0.009 | 0.031 | 0.000 | 0.017 | 0.000 | 0.003 | 0.001 | 5.629 | 0.000 | 14100 | 547 |
| 10.8 | 0.002 | 0.018 | 0.000 | 0.010 | 0.000 | 0.002 | 0.001 | 2.945 | 0.000 | 9930 | 385 |
| 11.0 | 0.000 | 0.003 | 0.000 | 0.001 | 0.000 | 0.000 | 0.000 | 0.414 | 0.000 | 4260 | 165 |
| 11.2 | 0.000 | 0.000 | 0.000 | 0.000 | 0.000 | 0.000 | 0.000 | 0.013 | 0.000 | 1080 | 41.6 |
| 13.0 | 0.000 | 0.000 | 0.000 | 0.001 | 0.000 | 0.000 | 0.000 | 0.000 | 0.000 | 91.3 | 1.11 |
| 13.2 | 0.001 | 0.000 | 0.000 | 0.085 | 0.000 | 0.000 | 0.000 | 0.000 | 0.000 | 452 | 5.52 |
| 13.4 | 0.009 | 0.001 | 0.000 | 1.142 | 0.000 | 0.000 | 0.000 | 0.004 | 0.000 | 1280 | 15.7 |
| 13.6 | 0.027 | 0.006 | 0.000 | 3.591 | 0.000 | 0.001 | 0.001 | 0.014 | 0.000 | 2110 | 25.8 |
| 13.8 | 0.025 | 0.006 | 0.000 | 3.210 | 0.000 | 0.002 | 0.001 | 0.013 | 0.000 | 2040 | 25.1 |
| 14.0 | 0.009 | 0.002 | 0.000 | 0.999 | 0.000 | 0.001 | 0.000 | 0.004 | 0.000 | 1180 | 14.5 |
| 14.2 | 0.001 | 0.000 | 0.000 | 0.097 | 0.000 | 0.000 | 0.000 | 0.000 | 0.000 | 412 | 5.07 |
| 14.4 | 0.000 | 0.000 | 0.000 | 0.002 | 0.000 | 0.000 | 0.000 | 0.000 | 0.000 | 85.8 | 1.06 |
| 17.0 | 0.001 | 0.000 | 0.000 | 0.000 | 0.000 | 0.000 | 0.000 | 0.000 | 0.000 | 56.2 | 1.26 |
| 17.2 | 0.043 | 0.000 | 0.000 | 0.001 | 0.000 | 0.000 | 0.000 | 0.002 | 0.000 | 246 | 5.49 |
| 17.4 | 0.456 | 0.000 | 0.001 | 0.015 | 0.001 | 0.002 | 0.005 | 0.021 | 0.001 | 605 | 13.5 |
| 17.6 | 1.015 | 0.001 | 0.001 | 0.034 | 0.002 | 0.011 | 0.012 | 0.039 | 0.003 | 846 | 18.8 |
| 17.8 | 0.623 | 0.001 | 0.001 | 0.021 | 0.001 | 0.014 | 0.008 | 0.015 | 0.002 | 685 | 15.2 |
| 18.0 | 0.118 | 0.000 | 0.000 | 0.004 | 0.000 | 0.004 | 0.001 | 0.002 | 0.000 | 324 | 7.15 |
| 18.2 | 0.005 | 0.000 | 0.000 | 0.000 | 0.000 | 0.000 | 0.000 | 0.000 | 0.000 | 90.1 | 1.98 |
| 30.4 | 0.000 | 0.000 | 0.003 | 0.000 | 0.000 | 0.000 | 0.000 | 0.000 | 0.000 | 193 | 7.67 |
| 30.6 | 0.000 | 0.000 | 0.123 | 0.000 | 0.000 | 0.000 | 0.000 | 0.000 | 0.000 | 753 | 30 |
| 30.8 | 0.000 | 0.000 | 1.050 | 0.000 | 0.000 | 0.000 | 0.000 | 0.000 | 0.000 | 1600 | 63.4 |
| 31.0 | 0.000 | 0.000 | 1.553 | 0.000 | 0.000 | 0.000 | 0.000 | 0.000 | 0.000 | 1830 | 72.8 |
| 31.2 | 0.000 | 0.000 | 0.401 | 0.000 | 0.000 | 0.000 | 0.000 | 0.000 | 0.000 | 1140 | 45.3 |
| 31.4 | 0.000 | 0.000 | 0.018 | 0.000 | 0.000 | 0.000 | 0.000 | 0.000 | 0.000 | 384 | 15.3 |

The peaks at 1.5 keV are below. A peak's place in LAK is the energy that has the same share of the electrons above it.

| Phase | Binding energy (eV) | In LAK (eV) | Height (b/eV per atom) | Made of |
| --- | --- | --- | --- | --- |
| KTlO | 1.5 ± <0.1 | 1.5 | 203 | Tl d 43%, O p 25%, Tl p 18% |
| KTlO | 5.3 ± <0.1 | 5.3 | 363 | Tl s 77%, Tl d 12% |
| KTlO | 10.5 ± 0.2 | 10.7 | 14200 | Tl d 100% |
| KTlO | 13.7 ± 0.3 | 14.0 | 2220 | K p 97% |
| KTlO | 17.6 ± 0.5 | 18.1 | 846 | O s 86% |
| KTlO | 30.9 ± 0.6 | 31.5 | 1840 | K s 100% |

### Na5TlO4, a competing phase

In r²SCAN, on a 3×3×3 mesh, the highest filled level is at 0.2420 eV. The settings and the last cycles are below, and then, as a sample of VASP's projections, those of the highest filled band at the first k-point. The atoms are 32 O, 40 Na, 8 Tl, in that order.

```
ENCUT = 500
ISMEAR = 0
SIGMA = 0.03
METAGGA = R2SCAN
LORBIT = 1
RWIGS = 0.85 1.45 1.45

       N       E                     dE             d eps       ncg     rms          rms(c)
DAV:   7    -0.868017015303E+03    0.36089E-03   -0.13116E-04  3840   0.458E-02    0.754E-03
DAV:   8    -0.868016935853E+03    0.79449E-04   -0.58681E-05  3560   0.446E-02
   1 F= -.86801694E+03 E0= -.86801694E+03  d E =-.381612E-21

band   296 # energy    0.24198130 # occ.  2.00000000
ion      s     py     pz     px    dxy    dyz    dz2    dxz  x2-y2  fy3x2   fxyz   fyz2    fz3   fxz2   fzx2    fx3    tot
    1  0.000  0.000  0.013  0.000  0.000  0.000  0.000  0.000  0.000  0.000  0.000  0.000  0.000  0.000  0.000  0.000  0.013
    2  0.000  0.000  0.013  0.000  0.000  0.000  0.000  0.000  0.000  0.000  0.000  0.000  0.000  0.000  0.000  0.000  0.013
    3  0.000  0.000  0.013  0.000  0.000  0.000  0.000  0.000  0.000  0.000  0.000  0.000  0.000  0.000  0.000  0.000  0.013
    4  0.000  0.000  0.013  0.000  0.000  0.000  0.000  0.000  0.000  0.000  0.000  0.000  0.000  0.000  0.000  0.000  0.013
    5  0.000  0.000  0.013  0.000  0.000  0.000  0.000  0.000  0.000  0.000  0.000  0.000  0.000  0.000  0.000  0.000  0.013
    6  0.000  0.000  0.013  0.000  0.000  0.000  0.000  0.000  0.000  0.000  0.000  0.000  0.000  0.000  0.000  0.000  0.013
    7  0.000  0.000  0.013  0.000  0.000  0.000  0.000  0.000  0.000  0.000  0.000  0.000  0.000  0.000  0.000  0.000  0.013
    8  0.000  0.000  0.013  0.000  0.000  0.000  0.000  0.000  0.000  0.000  0.000  0.000  0.000  0.000  0.000  0.000  0.013
    9  0.000  0.001  0.023  0.001  0.000  0.000  0.000  0.000  0.000  0.000  0.000  0.000  0.000  0.000  0.000  0.000  0.024
   10  0.000  0.001  0.023  0.001  0.000  0.000  0.000  0.000  0.000  0.000  0.000  0.000  0.000  0.000  0.000  0.000  0.024
   11  0.000  0.001  0.023  0.001  0.000  0.000  0.000  0.000  0.000  0.000  0.000  0.000  0.000  0.000  0.000  0.000  0.024
   12  0.000  0.001  0.023  0.001  0.000  0.000  0.000  0.000  0.000  0.000  0.000  0.000  0.000  0.000  0.000  0.000  0.024
   13  0.000  0.001  0.023  0.001  0.000  0.000  0.000  0.000  0.000  0.000  0.000  0.000  0.000  0.000  0.000  0.000  0.024
   14  0.000  0.001  0.023  0.001  0.000  0.000  0.000  0.000  0.000  0.000  0.000  0.000  0.000  0.000  0.000  0.000  0.024
   15  0.000  0.001  0.023  0.001  0.000  0.000  0.000  0.000  0.000  0.000  0.000  0.000  0.000  0.000  0.000  0.000  0.024
   16  0.000  0.001  0.023  0.001  0.000  0.000  0.000  0.000  0.000  0.000  0.000  0.000  0.000  0.000  0.000  0.000  0.024
   17  0.000  0.000  0.028  0.000  0.000  0.000  0.000  0.000  0.000  0.000  0.000  0.000  0.000  0.000  0.000  0.000  0.028
   18  0.000  0.000  0.028  0.000  0.000  0.000  0.000  0.000  0.000  0.000  0.000  0.000  0.000  0.000  0.000  0.000  0.028
   19  0.000  0.000  0.028  0.000  0.000  0.000  0.000  0.000  0.000  0.000  0.000  0.000  0.000  0.000  0.000  0.000  0.028
   20  0.000  0.000  0.028  0.000  0.000  0.000  0.000  0.000  0.000  0.000  0.000  0.000  0.000  0.000  0.000  0.000  0.028
   21  0.000  0.000  0.028  0.000  0.000  0.000  0.000  0.000  0.000  0.000  0.000  0.000  0.000  0.000  0.000  0.000  0.028
   22  0.000  0.000  0.028  0.000  0.000  0.000  0.000  0.000  0.000  0.000  0.000  0.000  0.000  0.000  0.000  0.000  0.028
   23  0.000  0.000  0.028  0.000  0.000  0.000  0.000  0.000  0.000  0.000  0.000  0.000  0.000  0.000  0.000  0.000  0.028
   24  0.000  0.000  0.028  0.000  0.000  0.000  0.000  0.000  0.000  0.000  0.000  0.000  0.000  0.000  0.000  0.000  0.028
   25  0.000  0.000  0.015  0.000  0.000  0.000  0.000  0.000  0.000  0.000  0.000  0.000  0.000  0.000  0.000  0.000  0.015
   26  0.000  0.000  0.015  0.000  0.000  0.000  0.000  0.000  0.000  0.000  0.000  0.000  0.000  0.000  0.000  0.000  0.015
   27  0.000  0.000  0.015  0.000  0.000  0.000  0.000  0.000  0.000  0.000  0.000  0.000  0.000  0.000  0.000  0.000  0.015
   28  0.000  0.000  0.015  0.000  0.000  0.000  0.000  0.000  0.000  0.000  0.000  0.000  0.000  0.000  0.000  0.000  0.015
   29  0.000  0.000  0.015  0.000  0.000  0.000  0.000  0.000  0.000  0.000  0.000  0.000  0.000  0.000  0.000  0.000  0.015
   30  0.000  0.000  0.015  0.000  0.000  0.000  0.000  0.000  0.000  0.000  0.000  0.000  0.000  0.000  0.000  0.000  0.015
   31  0.000  0.000  0.015  0.000  0.000  0.000  0.000  0.000  0.000  0.000  0.000  0.000  0.000  0.000  0.000  0.000  0.015
   32  0.000  0.000  0.015  0.000  0.000  0.000  0.000  0.000  0.000  0.000  0.000  0.000  0.000  0.000  0.000  0.000  0.015
   33  0.000  0.000  0.001  0.000  0.001  0.000  0.000  0.000  0.000  0.000  0.000  0.000  0.000  0.000  0.000  0.000  0.002
   34  0.000  0.000  0.001  0.000  0.001  0.000  0.000  0.000  0.000  0.000  0.000  0.000  0.000  0.000  0.000  0.000  0.002
   35  0.000  0.000  0.001  0.000  0.001  0.000  0.000  0.000  0.000  0.000  0.000  0.000  0.000  0.000  0.000  0.000  0.002
   36  0.000  0.000  0.001  0.000  0.001  0.000  0.000  0.000  0.000  0.000  0.000  0.000  0.000  0.000  0.000  0.000  0.002
   37  0.000  0.000  0.001  0.000  0.001  0.000  0.000  0.000  0.000  0.000  0.000  0.000  0.000  0.000  0.000  0.000  0.002
   38  0.000  0.000  0.001  0.000  0.001  0.000  0.000  0.000  0.000  0.000  0.000  0.000  0.000  0.000  0.000  0.000  0.002
   39  0.000  0.000  0.001  0.000  0.001  0.000  0.000  0.000  0.000  0.000  0.000  0.000  0.000  0.000  0.000  0.000  0.002
   40  0.000  0.000  0.001  0.000  0.001  0.000  0.000  0.000  0.000  0.000  0.000  0.000  0.000  0.000  0.000  0.000  0.002
   41  0.000  0.000  0.000  0.000  0.001  0.000  0.000  0.000  0.000  0.000  0.000  0.000  0.000  0.000  0.000  0.000  0.002
   42  0.000  0.000  0.000  0.000  0.001  0.000  0.000  0.000  0.000  0.000  0.000  0.000  0.000  0.000  0.000  0.000  0.002
   43  0.000  0.000  0.000  0.000  0.001  0.000  0.000  0.000  0.000  0.000  0.000  0.000  0.000  0.000  0.000  0.000  0.002
   44  0.000  0.000  0.000  0.000  0.001  0.000  0.000  0.000  0.000  0.000  0.000  0.000  0.000  0.000  0.000  0.000  0.002
   45  0.000  0.000  0.000  0.000  0.001  0.000  0.000  0.000  0.000  0.000  0.000  0.000  0.000  0.000  0.000  0.000  0.002
   46  0.000  0.000  0.000  0.000  0.001  0.000  0.000  0.000  0.000  0.000  0.000  0.000  0.000  0.000  0.000  0.000  0.002
   47  0.000  0.000  0.000  0.000  0.001  0.000  0.000  0.000  0.000  0.000  0.000  0.000  0.000  0.000  0.000  0.000  0.002
   48  0.000  0.000  0.000  0.000  0.001  0.000  0.000  0.000  0.000  0.000  0.000  0.000  0.000  0.000  0.000  0.000  0.002
   49  0.000  0.000  0.000  0.000  0.001  0.000  0.000  0.000  0.000  0.000  0.000  0.000  0.000  0.000  0.000  0.000  0.001
   50  0.000  0.000  0.000  0.000  0.001  0.000  0.000  0.000  0.000  0.000  0.000  0.000  0.000  0.000  0.000  0.000  0.001
   51  0.000  0.000  0.000  0.000  0.001  0.000  0.000  0.000  0.000  0.000  0.000  0.000  0.000  0.000  0.000  0.000  0.001
   52  0.000  0.000  0.000  0.000  0.001  0.000  0.000  0.000  0.000  0.000  0.000  0.000  0.000  0.000  0.000  0.000  0.001
   53  0.000  0.000  0.000  0.000  0.001  0.000  0.000  0.000  0.000  0.000  0.000  0.000  0.000  0.000  0.000  0.000  0.001
   54  0.000  0.000  0.000  0.000  0.001  0.000  0.000  0.000  0.000  0.000  0.000  0.000  0.000  0.000  0.000  0.000  0.001
   55  0.000  0.000  0.000  0.000  0.001  0.000  0.000  0.000  0.000  0.000  0.000  0.000  0.000  0.000  0.000  0.000  0.001
   56  0.000  0.000  0.000  0.000  0.001  0.000  0.000  0.000  0.000  0.000  0.000  0.000  0.000  0.000  0.000  0.000  0.001
   57  0.000  0.000  0.001  0.000  0.001  0.000  0.000  0.000  0.000  0.000  0.000  0.000  0.000  0.000  0.000  0.000  0.002
   58  0.000  0.000  0.001  0.000  0.001  0.000  0.000  0.000  0.000  0.000  0.000  0.000  0.000  0.000  0.000  0.000  0.002
   59  0.000  0.000  0.001  0.000  0.001  0.000  0.000  0.000  0.000  0.000  0.000  0.000  0.000  0.000  0.000  0.000  0.002
   60  0.000  0.000  0.001  0.000  0.001  0.000  0.000  0.000  0.000  0.000  0.000  0.000  0.000  0.000  0.000  0.000  0.002
   61  0.000  0.000  0.001  0.000  0.001  0.000  0.000  0.000  0.000  0.000  0.000  0.000  0.000  0.000  0.000  0.000  0.002
   62  0.000  0.000  0.001  0.000  0.001  0.000  0.000  0.000  0.000  0.000  0.000  0.000  0.000  0.000  0.000  0.000  0.002
   63  0.000  0.000  0.001  0.000  0.001  0.000  0.000  0.000  0.000  0.000  0.000  0.000  0.000  0.000  0.000  0.000  0.002
   64  0.000  0.000  0.001  0.000  0.001  0.000  0.000  0.000  0.000  0.000  0.000  0.000  0.000  0.000  0.000  0.000  0.002
   65  0.000  0.000  0.000  0.000  0.001  0.000  0.000  0.000  0.000  0.000  0.000  0.000  0.000  0.000  0.000  0.000  0.001
   66  0.000  0.000  0.000  0.000  0.001  0.000  0.000  0.000  0.000  0.000  0.000  0.000  0.000  0.000  0.000  0.000  0.001
   67  0.000  0.000  0.000  0.000  0.001  0.000  0.000  0.000  0.000  0.000  0.000  0.000  0.000  0.000  0.000  0.000  0.001
   68  0.000  0.000  0.000  0.000  0.001  0.000  0.000  0.000  0.000  0.000  0.000  0.000  0.000  0.000  0.000  0.000  0.001
   69  0.000  0.000  0.000  0.000  0.001  0.000  0.000  0.000  0.000  0.000  0.000  0.000  0.000  0.000  0.000  0.000  0.001
   70  0.000  0.000  0.000  0.000  0.001  0.000  0.000  0.000  0.000  0.000  0.000  0.000  0.000  0.000  0.000  0.000  0.001
   71  0.000  0.000  0.000  0.000  0.001  0.000  0.000  0.000  0.000  0.000  0.000  0.000  0.000  0.000  0.000  0.000  0.001
   72  0.000  0.000  0.000  0.000  0.001  0.000  0.000  0.000  0.000  0.000  0.000  0.000  0.000  0.000  0.000  0.000  0.001
   73  0.000  0.000  0.001  0.000  0.004  0.000  0.000  0.000  0.000  0.000  0.000  0.000  0.000  0.000  0.000  0.000  0.006
   74  0.000  0.000  0.001  0.000  0.004  0.000  0.000  0.000  0.000  0.000  0.000  0.000  0.000  0.000  0.000  0.000  0.006
   75  0.000  0.000  0.001  0.000  0.004  0.000  0.000  0.000  0.000  0.000  0.000  0.000  0.000  0.000  0.000  0.000  0.006
   76  0.000  0.000  0.001  0.000  0.004  0.000  0.000  0.000  0.000  0.000  0.000  0.000  0.000  0.000  0.000  0.000  0.006
   77  0.000  0.000  0.001  0.000  0.004  0.000  0.000  0.000  0.000  0.000  0.000  0.000  0.000  0.000  0.000  0.000  0.006
   78  0.000  0.000  0.001  0.000  0.004  0.000  0.000  0.000  0.000  0.000  0.000  0.000  0.000  0.000  0.000  0.000  0.006
   79  0.000  0.000  0.001  0.000  0.004  0.000  0.000  0.000  0.000  0.000  0.000  0.000  0.000  0.000  0.000  0.000  0.006
   80  0.000  0.000  0.001  0.000  0.004  0.000  0.000  0.000  0.000  0.000  0.000  0.000  0.000  0.000  0.000  0.000  0.006
tot    0.002  0.010  0.645  0.011  0.067  0.001  0.001  0.002  0.000  0.001  0.001  0.001  0.008  0.001  0.000  0.001  0.752
```

In LAK, on a 3×3×3 mesh, the highest filled level is at 0.3254 eV. The settings and the last cycles are below, and then, as a sample of VASP's projections, those of the highest filled band at the first k-point. The atoms are 32 O, 40 Na, 8 Tl, in that order.

```
ENCUT = 500
ISMEAR = 0
SIGMA = 0.03
METAGGA = LAK
LORBIT = 1
RWIGS = 0.85 1.45 1.45

       N       E                     dE             d eps       ncg     rms          rms(c)
DAV:   7     0.152527198772E+03    0.22197E-03   -0.21431E-04  4432   0.621E-02    0.153E-02
DAV:   8     0.152527259891E+03    0.61119E-04   -0.48261E-05  3600   0.356E-02
   1 F= 0.15252726E+03 E0= 0.15252726E+03  d E =-.197004-127

band   296 # energy    0.32535274 # occ.  2.00000000
ion      s     py     pz     px    dxy    dyz    dz2    dxz  x2-y2  fy3x2   fxyz   fyz2    fz3   fxz2   fzx2    fx3    tot
    1  0.000  0.000  0.013  0.000  0.000  0.000  0.000  0.000  0.000  0.000  0.000  0.000  0.000  0.000  0.000  0.000  0.013
    2  0.000  0.000  0.013  0.000  0.000  0.000  0.000  0.000  0.000  0.000  0.000  0.000  0.000  0.000  0.000  0.000  0.013
    3  0.000  0.000  0.013  0.000  0.000  0.000  0.000  0.000  0.000  0.000  0.000  0.000  0.000  0.000  0.000  0.000  0.013
    4  0.000  0.000  0.013  0.000  0.000  0.000  0.000  0.000  0.000  0.000  0.000  0.000  0.000  0.000  0.000  0.000  0.013
    5  0.000  0.000  0.013  0.000  0.000  0.000  0.000  0.000  0.000  0.000  0.000  0.000  0.000  0.000  0.000  0.000  0.013
    6  0.000  0.000  0.013  0.000  0.000  0.000  0.000  0.000  0.000  0.000  0.000  0.000  0.000  0.000  0.000  0.000  0.013
    7  0.000  0.000  0.013  0.000  0.000  0.000  0.000  0.000  0.000  0.000  0.000  0.000  0.000  0.000  0.000  0.000  0.013
    8  0.000  0.000  0.013  0.000  0.000  0.000  0.000  0.000  0.000  0.000  0.000  0.000  0.000  0.000  0.000  0.000  0.013
    9  0.000  0.001  0.023  0.001  0.000  0.000  0.000  0.000  0.000  0.000  0.000  0.000  0.000  0.000  0.000  0.000  0.024
   10  0.000  0.001  0.023  0.001  0.000  0.000  0.000  0.000  0.000  0.000  0.000  0.000  0.000  0.000  0.000  0.000  0.024
   11  0.000  0.001  0.023  0.001  0.000  0.000  0.000  0.000  0.000  0.000  0.000  0.000  0.000  0.000  0.000  0.000  0.024
   12  0.000  0.001  0.023  0.001  0.000  0.000  0.000  0.000  0.000  0.000  0.000  0.000  0.000  0.000  0.000  0.000  0.024
   13  0.000  0.001  0.023  0.001  0.000  0.000  0.000  0.000  0.000  0.000  0.000  0.000  0.000  0.000  0.000  0.000  0.024
   14  0.000  0.001  0.023  0.001  0.000  0.000  0.000  0.000  0.000  0.000  0.000  0.000  0.000  0.000  0.000  0.000  0.024
   15  0.000  0.001  0.023  0.001  0.000  0.000  0.000  0.000  0.000  0.000  0.000  0.000  0.000  0.000  0.000  0.000  0.024
   16  0.000  0.001  0.023  0.001  0.000  0.000  0.000  0.000  0.000  0.000  0.000  0.000  0.000  0.000  0.000  0.000  0.024
   17  0.000  0.000  0.028  0.000  0.000  0.000  0.000  0.000  0.000  0.000  0.000  0.000  0.000  0.000  0.000  0.000  0.028
   18  0.000  0.000  0.028  0.000  0.000  0.000  0.000  0.000  0.000  0.000  0.000  0.000  0.000  0.000  0.000  0.000  0.028
   19  0.000  0.000  0.028  0.000  0.000  0.000  0.000  0.000  0.000  0.000  0.000  0.000  0.000  0.000  0.000  0.000  0.028
   20  0.000  0.000  0.028  0.000  0.000  0.000  0.000  0.000  0.000  0.000  0.000  0.000  0.000  0.000  0.000  0.000  0.028
   21  0.000  0.000  0.028  0.000  0.000  0.000  0.000  0.000  0.000  0.000  0.000  0.000  0.000  0.000  0.000  0.000  0.028
   22  0.000  0.000  0.028  0.000  0.000  0.000  0.000  0.000  0.000  0.000  0.000  0.000  0.000  0.000  0.000  0.000  0.028
   23  0.000  0.000  0.028  0.000  0.000  0.000  0.000  0.000  0.000  0.000  0.000  0.000  0.000  0.000  0.000  0.000  0.028
   24  0.000  0.000  0.028  0.000  0.000  0.000  0.000  0.000  0.000  0.000  0.000  0.000  0.000  0.000  0.000  0.000  0.028
   25  0.000  0.000  0.014  0.000  0.000  0.000  0.000  0.000  0.000  0.000  0.000  0.000  0.000  0.000  0.000  0.000  0.014
   26  0.000  0.000  0.014  0.000  0.000  0.000  0.000  0.000  0.000  0.000  0.000  0.000  0.000  0.000  0.000  0.000  0.014
   27  0.000  0.000  0.014  0.000  0.000  0.000  0.000  0.000  0.000  0.000  0.000  0.000  0.000  0.000  0.000  0.000  0.014
   28  0.000  0.000  0.014  0.000  0.000  0.000  0.000  0.000  0.000  0.000  0.000  0.000  0.000  0.000  0.000  0.000  0.014
   29  0.000  0.000  0.014  0.000  0.000  0.000  0.000  0.000  0.000  0.000  0.000  0.000  0.000  0.000  0.000  0.000  0.014
   30  0.000  0.000  0.014  0.000  0.000  0.000  0.000  0.000  0.000  0.000  0.000  0.000  0.000  0.000  0.000  0.000  0.014
   31  0.000  0.000  0.014  0.000  0.000  0.000  0.000  0.000  0.000  0.000  0.000  0.000  0.000  0.000  0.000  0.000  0.014
   32  0.000  0.000  0.014  0.000  0.000  0.000  0.000  0.000  0.000  0.000  0.000  0.000  0.000  0.000  0.000  0.000  0.014
   33  0.000  0.000  0.001  0.000  0.001  0.000  0.000  0.000  0.000  0.000  0.000  0.000  0.000  0.000  0.000  0.000  0.002
   34  0.000  0.000  0.001  0.000  0.001  0.000  0.000  0.000  0.000  0.000  0.000  0.000  0.000  0.000  0.000  0.000  0.002
   35  0.000  0.000  0.001  0.000  0.001  0.000  0.000  0.000  0.000  0.000  0.000  0.000  0.000  0.000  0.000  0.000  0.002
   36  0.000  0.000  0.001  0.000  0.001  0.000  0.000  0.000  0.000  0.000  0.000  0.000  0.000  0.000  0.000  0.000  0.002
   37  0.000  0.000  0.001  0.000  0.001  0.000  0.000  0.000  0.000  0.000  0.000  0.000  0.000  0.000  0.000  0.000  0.002
   38  0.000  0.000  0.001  0.000  0.001  0.000  0.000  0.000  0.000  0.000  0.000  0.000  0.000  0.000  0.000  0.000  0.002
   39  0.000  0.000  0.001  0.000  0.001  0.000  0.000  0.000  0.000  0.000  0.000  0.000  0.000  0.000  0.000  0.000  0.002
   40  0.000  0.000  0.001  0.000  0.001  0.000  0.000  0.000  0.000  0.000  0.000  0.000  0.000  0.000  0.000  0.000  0.002
   41  0.000  0.000  0.000  0.000  0.001  0.000  0.000  0.000  0.000  0.000  0.000  0.000  0.000  0.000  0.000  0.000  0.002
   42  0.000  0.000  0.000  0.000  0.001  0.000  0.000  0.000  0.000  0.000  0.000  0.000  0.000  0.000  0.000  0.000  0.002
   43  0.000  0.000  0.000  0.000  0.001  0.000  0.000  0.000  0.000  0.000  0.000  0.000  0.000  0.000  0.000  0.000  0.002
   44  0.000  0.000  0.000  0.000  0.001  0.000  0.000  0.000  0.000  0.000  0.000  0.000  0.000  0.000  0.000  0.000  0.002
   45  0.000  0.000  0.000  0.000  0.001  0.000  0.000  0.000  0.000  0.000  0.000  0.000  0.000  0.000  0.000  0.000  0.002
   46  0.000  0.000  0.000  0.000  0.001  0.000  0.000  0.000  0.000  0.000  0.000  0.000  0.000  0.000  0.000  0.000  0.002
   47  0.000  0.000  0.000  0.000  0.001  0.000  0.000  0.000  0.000  0.000  0.000  0.000  0.000  0.000  0.000  0.000  0.002
   48  0.000  0.000  0.000  0.000  0.001  0.000  0.000  0.000  0.000  0.000  0.000  0.000  0.000  0.000  0.000  0.000  0.002
   49  0.000  0.000  0.000  0.000  0.001  0.000  0.000  0.000  0.000  0.000  0.000  0.000  0.000  0.000  0.000  0.000  0.001
   50  0.000  0.000  0.000  0.000  0.001  0.000  0.000  0.000  0.000  0.000  0.000  0.000  0.000  0.000  0.000  0.000  0.001
   51  0.000  0.000  0.000  0.000  0.001  0.000  0.000  0.000  0.000  0.000  0.000  0.000  0.000  0.000  0.000  0.000  0.001
   52  0.000  0.000  0.000  0.000  0.001  0.000  0.000  0.000  0.000  0.000  0.000  0.000  0.000  0.000  0.000  0.000  0.001
   53  0.000  0.000  0.000  0.000  0.001  0.000  0.000  0.000  0.000  0.000  0.000  0.000  0.000  0.000  0.000  0.000  0.001
   54  0.000  0.000  0.000  0.000  0.001  0.000  0.000  0.000  0.000  0.000  0.000  0.000  0.000  0.000  0.000  0.000  0.001
   55  0.000  0.000  0.000  0.000  0.001  0.000  0.000  0.000  0.000  0.000  0.000  0.000  0.000  0.000  0.000  0.000  0.001
   56  0.000  0.000  0.000  0.000  0.001  0.000  0.000  0.000  0.000  0.000  0.000  0.000  0.000  0.000  0.000  0.000  0.001
   57  0.000  0.000  0.001  0.000  0.001  0.000  0.000  0.000  0.000  0.000  0.000  0.000  0.000  0.000  0.000  0.000  0.002
   58  0.000  0.000  0.001  0.000  0.001  0.000  0.000  0.000  0.000  0.000  0.000  0.000  0.000  0.000  0.000  0.000  0.002
   59  0.000  0.000  0.001  0.000  0.001  0.000  0.000  0.000  0.000  0.000  0.000  0.000  0.000  0.000  0.000  0.000  0.002
   60  0.000  0.000  0.001  0.000  0.001  0.000  0.000  0.000  0.000  0.000  0.000  0.000  0.000  0.000  0.000  0.000  0.002
   61  0.000  0.000  0.001  0.000  0.001  0.000  0.000  0.000  0.000  0.000  0.000  0.000  0.000  0.000  0.000  0.000  0.002
   62  0.000  0.000  0.001  0.000  0.001  0.000  0.000  0.000  0.000  0.000  0.000  0.000  0.000  0.000  0.000  0.000  0.002
   63  0.000  0.000  0.001  0.000  0.001  0.000  0.000  0.000  0.000  0.000  0.000  0.000  0.000  0.000  0.000  0.000  0.002
   64  0.000  0.000  0.001  0.000  0.001  0.000  0.000  0.000  0.000  0.000  0.000  0.000  0.000  0.000  0.000  0.000  0.002
   65  0.000  0.000  0.000  0.000  0.001  0.000  0.000  0.000  0.000  0.000  0.000  0.000  0.000  0.000  0.000  0.000  0.001
   66  0.000  0.000  0.000  0.000  0.001  0.000  0.000  0.000  0.000  0.000  0.000  0.000  0.000  0.000  0.000  0.000  0.001
   67  0.000  0.000  0.000  0.000  0.001  0.000  0.000  0.000  0.000  0.000  0.000  0.000  0.000  0.000  0.000  0.000  0.001
   68  0.000  0.000  0.000  0.000  0.001  0.000  0.000  0.000  0.000  0.000  0.000  0.000  0.000  0.000  0.000  0.000  0.001
   69  0.000  0.000  0.000  0.000  0.001  0.000  0.000  0.000  0.000  0.000  0.000  0.000  0.000  0.000  0.000  0.000  0.001
   70  0.000  0.000  0.000  0.000  0.001  0.000  0.000  0.000  0.000  0.000  0.000  0.000  0.000  0.000  0.000  0.000  0.001
   71  0.000  0.000  0.000  0.000  0.001  0.000  0.000  0.000  0.000  0.000  0.000  0.000  0.000  0.000  0.000  0.000  0.001
   72  0.000  0.000  0.000  0.000  0.001  0.000  0.000  0.000  0.000  0.000  0.000  0.000  0.000  0.000  0.000  0.000  0.001
   73  0.000  0.000  0.001  0.000  0.004  0.000  0.000  0.000  0.000  0.000  0.000  0.000  0.000  0.000  0.000  0.000  0.006
   74  0.000  0.000  0.001  0.000  0.004  0.000  0.000  0.000  0.000  0.000  0.000  0.000  0.000  0.000  0.000  0.000  0.006
   75  0.000  0.000  0.001  0.000  0.004  0.000  0.000  0.000  0.000  0.000  0.000  0.000  0.000  0.000  0.000  0.000  0.006
   76  0.000  0.000  0.001  0.000  0.004  0.000  0.000  0.000  0.000  0.000  0.000  0.000  0.000  0.000  0.000  0.000  0.006
   77  0.000  0.000  0.001  0.000  0.004  0.000  0.000  0.000  0.000  0.000  0.000  0.000  0.000  0.000  0.000  0.000  0.006
   78  0.000  0.000  0.001  0.000  0.004  0.000  0.000  0.000  0.000  0.000  0.000  0.000  0.000  0.000  0.000  0.000  0.006
   79  0.000  0.000  0.001  0.000  0.004  0.000  0.000  0.000  0.000  0.000  0.000  0.000  0.000  0.000  0.000  0.000  0.006
   80  0.000  0.000  0.001  0.000  0.004  0.000  0.000  0.000  0.000  0.000  0.000  0.000  0.000  0.000  0.000  0.000  0.006
tot    0.002  0.010  0.644  0.011  0.067  0.001  0.001  0.002  0.000  0.001  0.001  0.001  0.008  0.001  0.000  0.001  0.750
```

The filled states of r²SCAN, per eV and atom, summed from VASP's projections with a Gaussian of standard deviation 0.15 eV, and the two spectra in barns per eV and atom, are below. Rows with next to no filled states are left out.

| Binding energy (eV) | O s | O p | Na s | Na p | Na d | Na f | Tl s | Tl p | Tl d | Tl f | At 1.5 keV | At 6 keV |
| --- | --- | --- | --- | --- | --- | --- | --- | --- | --- | --- | --- | --- |
| -0.4 | 0.000 | 0.004 | 0.000 | 0.000 | 0.000 | 0.000 | 0.000 | 0.000 | 0.000 | 0.000 | 17.4 | 0.496 |
| -0.2 | 0.000 | 0.108 | 0.001 | 0.005 | 0.005 | 0.001 | 0.000 | 0.001 | 0.005 | 0.001 | 62 | 1.75 |
| 0.0 | 0.000 | 0.591 | 0.004 | 0.028 | 0.026 | 0.005 | 0.000 | 0.007 | 0.027 | 0.004 | 134 | 3.7 |
| 0.2 | 0.000 | 1.005 | 0.013 | 0.055 | 0.042 | 0.008 | 0.000 | 0.010 | 0.037 | 0.007 | 194 | 5.16 |
| 0.4 | 0.000 | 1.113 | 0.026 | 0.069 | 0.043 | 0.008 | 0.000 | 0.010 | 0.031 | 0.007 | 211 | 5.5 |
| 0.6 | 0.001 | 0.925 | 0.039 | 0.058 | 0.031 | 0.006 | 0.000 | 0.012 | 0.029 | 0.006 | 193 | 5.11 |
| 0.8 | 0.001 | 0.594 | 0.043 | 0.035 | 0.017 | 0.004 | 0.000 | 0.010 | 0.024 | 0.003 | 154 | 4.26 |
| 1.0 | 0.001 | 0.340 | 0.035 | 0.019 | 0.009 | 0.002 | 0.000 | 0.006 | 0.015 | 0.001 | 110 | 3.23 |
| 1.2 | 0.001 | 0.210 | 0.018 | 0.012 | 0.007 | 0.001 | 0.000 | 0.014 | 0.006 | 0.000 | 81.4 | 2.69 |
| 1.4 | 0.002 | 0.281 | 0.017 | 0.018 | 0.009 | 0.001 | 0.000 | 0.033 | 0.003 | 0.000 | 79.6 | 3 |
| 1.6 | 0.002 | 0.356 | 0.026 | 0.024 | 0.010 | 0.001 | 0.000 | 0.047 | 0.004 | 0.000 | 90.8 | 3.63 |
| 1.8 | 0.002 | 0.396 | 0.035 | 0.027 | 0.010 | 0.001 | 0.000 | 0.057 | 0.003 | 0.000 | 91.8 | 3.75 |
| 2.0 | 0.002 | 0.284 | 0.028 | 0.020 | 0.006 | 0.001 | 0.000 | 0.042 | 0.002 | 0.000 | 69.1 | 2.84 |
| 2.2 | 0.000 | 0.067 | 0.007 | 0.005 | 0.001 | 0.000 | 0.000 | 0.010 | 0.000 | 0.000 | 34.3 | 1.42 |
| 2.4 | 0.000 | 0.004 | 0.000 | 0.000 | 0.000 | 0.000 | 0.000 | 0.001 | 0.000 | 0.000 | 10.4 | 0.43 |
| 4.2 | 0.001 | 0.006 | 0.000 | 0.000 | 0.000 | 0.000 | 0.009 | 0.000 | 0.000 | 0.000 | 37.3 | 2.47 |
| 4.4 | 0.010 | 0.064 | 0.002 | 0.003 | 0.003 | 0.001 | 0.092 | 0.000 | 0.000 | 0.000 | 88.3 | 5.84 |
| 4.6 | 0.020 | 0.131 | 0.004 | 0.008 | 0.006 | 0.001 | 0.188 | 0.000 | 0.000 | 0.000 | 115 | 7.59 |
| 4.8 | 0.008 | 0.052 | 0.001 | 0.003 | 0.002 | 0.000 | 0.075 | 0.000 | 0.000 | 0.000 | 82.1 | 5.43 |
| 5.0 | 0.001 | 0.004 | 0.000 | 0.000 | 0.000 | 0.000 | 0.006 | 0.000 | 0.000 | 0.000 | 32.3 | 2.13 |
| 9.0 | 0.000 | 0.000 | 0.000 | 0.000 | 0.000 | 0.000 | 0.000 | 0.000 | 0.004 | 0.000 | 440 | 17 |
| 9.2 | 0.005 | 0.004 | 0.000 | 0.000 | 0.000 | 0.000 | 0.000 | 0.000 | 0.167 | 0.000 | 1710 | 66.1 |
| 9.4 | 0.033 | 0.026 | 0.001 | 0.001 | 0.000 | 0.000 | 0.000 | 0.000 | 1.227 | 0.000 | 3770 | 145 |
| 9.6 | 0.036 | 0.033 | 0.002 | 0.002 | 0.000 | 0.000 | 0.000 | 0.000 | 2.108 | 0.000 | 4720 | 182 |
| 9.8 | 0.007 | 0.010 | 0.001 | 0.001 | 0.000 | 0.000 | 0.000 | 0.000 | 0.945 | 0.000 | 3380 | 131 |
| 10.0 | 0.000 | 0.001 | 0.000 | 0.000 | 0.000 | 0.000 | 0.000 | 0.000 | 0.098 | 0.000 | 1380 | 53.4 |
| 10.2 | 0.000 | 0.000 | 0.000 | 0.000 | 0.000 | 0.000 | 0.000 | 0.000 | 0.002 | 0.000 | 319 | 12.3 |
| 15.6 | 0.018 | 0.000 | 0.000 | 0.001 | 0.000 | 0.000 | 0.000 | 0.000 | 0.001 | 0.000 | 119 | 2.66 |
| 15.8 | 0.206 | 0.001 | 0.002 | 0.008 | 0.002 | 0.000 | 0.001 | 0.002 | 0.009 | 0.000 | 341 | 7.62 |
| 16.0 | 0.555 | 0.002 | 0.004 | 0.021 | 0.006 | 0.000 | 0.004 | 0.006 | 0.023 | 0.001 | 630 | 14.1 |
| 16.2 | 0.800 | 0.002 | 0.007 | 0.028 | 0.009 | 0.001 | 0.007 | 0.010 | 0.032 | 0.002 | 800 | 17.8 |
| 16.4 | 0.617 | 0.001 | 0.006 | 0.020 | 0.006 | 0.001 | 0.008 | 0.007 | 0.022 | 0.002 | 734 | 16.4 |
| 16.6 | 0.424 | 0.001 | 0.005 | 0.012 | 0.003 | 0.001 | 0.011 | 0.004 | 0.016 | 0.002 | 511 | 11.5 |
| 16.8 | 0.160 | 0.001 | 0.002 | 0.004 | 0.001 | 0.000 | 0.005 | 0.001 | 0.006 | 0.001 | 265 | 5.98 |
| 17.0 | 0.013 | 0.000 | 0.000 | 0.000 | 0.000 | 0.000 | 0.000 | 0.000 | 0.000 | 0.000 | 91.8 | 2.08 |
| 21.4 | 0.000 | 0.000 | 0.000 | 0.001 | 0.000 | 0.000 | 0.000 | 0.000 | 0.000 | 0.000 | 65.6 | 0.426 |
| 21.6 | 0.000 | 0.000 | 0.000 | 0.099 | 0.000 | 0.000 | 0.000 | 0.000 | 0.000 | 0.000 | 347 | 2.25 |
| 21.8 | 0.001 | 0.000 | 0.000 | 1.628 | 0.000 | 0.000 | 0.000 | 0.000 | 0.000 | 0.000 | 1040 | 6.76 |
| 22.0 | 0.007 | 0.000 | 0.000 | 6.000 | 0.000 | 0.000 | 0.000 | 0.000 | 0.000 | 0.000 | 1770 | 11.5 |
| 22.2 | 0.013 | 0.000 | 0.000 | 5.603 | 0.000 | 0.000 | 0.000 | 0.000 | 0.000 | 0.000 | 1730 | 11.3 |
| 22.4 | 0.005 | 0.000 | 0.000 | 1.366 | 0.000 | 0.000 | 0.000 | 0.000 | 0.000 | 0.000 | 966 | 6.33 |
| 22.6 | 0.000 | 0.000 | 0.000 | 0.078 | 0.000 | 0.000 | 0.000 | 0.000 | 0.000 | 0.000 | 309 | 2.03 |
| 22.8 | 0.000 | 0.000 | 0.000 | 0.001 | 0.000 | 0.000 | 0.000 | 0.000 | 0.000 | 0.000 | 56.3 | 0.371 |

The peaks at 1.5 keV are below. A peak's place in LAK is the energy that has the same share of the electrons above it.

| Phase | Binding energy (eV) | In LAK (eV) | Height (b/eV per atom) | Made of |
| --- | --- | --- | --- | --- |
| Na5TlO4 | 0.4 ± <0.1 | 0.4 | 211 | Tl d 51%, O p 38% |
| Na5TlO4 | 1.7 ± <0.1 | 1.7 | 93.9 | Tl p 43%, O p 30%, Tl d 12%, Na s 11% |
| Na5TlO4 | 4.6 ± 0.1 | 4.5 | 115 | Tl s 81%, O s 12% |
| Na5TlO4 | 9.6 ± 0.1 | 9.7 | 4720 | Tl d 99% |
| Na5TlO4 | 16.2 ± 0.5 | 16.7 | 800 | O s 87%, Tl d 11% |
| Na5TlO4 | 22.1 ± 0.2 | 22.3 | 1870 | Na p 100% |

### Ag5Hg8, a competing phase

In r²SCAN, on a 5×5×5 mesh, the Fermi level is at 7.1727 eV. The settings and the last cycles are below, and then, as a sample of VASP's projections, those of the highest filled band at the first k-point. The atoms are 10 Ag, 16 Hg, in that order.

```
ENCUT = 500
ISMEAR = 0
SIGMA = 0.1
METAGGA = R2SCAN
LORBIT = 1
RWIGS = 1.45 1.32

       N       E                     dE             d eps       ncg     rms          rms(c)
DAV:   7    -0.979530990242E+03   -0.50073E-04   -0.73460E-05  4224   0.321E-02    0.182E-02
DAV:   8    -0.979530991579E+03   -0.13376E-05   -0.21550E-05  3536   0.344E-02
   1 F= -.97953099E+03 E0= -.97951610E+03  d E =-.297905E-01

band   253 # energy    6.91597533 # occ.  1.99971714
ion      s     py     pz     px    dxy    dyz    dz2    dxz  x2-y2  fy3x2   fxyz   fyz2    fz3   fxz2   fzx2    fx3    tot
    1  0.005  0.003  0.003  0.003  0.000  0.000  0.000  0.000  0.000  0.000  0.000  0.000  0.000  0.000  0.000  0.000  0.014
    2  0.011  0.004  0.000  0.000  0.000  0.000  0.000  0.000  0.008  0.000  0.000  0.000  0.000  0.000  0.000  0.000  0.025
    3  0.011  0.000  0.000  0.004  0.000  0.000  0.005  0.000  0.004  0.000  0.000  0.000  0.000  0.000  0.000  0.000  0.025
    4  0.005  0.003  0.003  0.003  0.000  0.000  0.000  0.000  0.000  0.000  0.000  0.000  0.000  0.000  0.000  0.000  0.014
    5  0.005  0.003  0.003  0.003  0.000  0.000  0.000  0.000  0.000  0.000  0.000  0.000  0.000  0.000  0.000  0.000  0.014
    6  0.011  0.000  0.004  0.000  0.000  0.000  0.008  0.000  0.001  0.000  0.000  0.000  0.000  0.000  0.000  0.000  0.025
    7  0.011  0.000  0.000  0.004  0.000  0.000  0.005  0.000  0.004  0.000  0.000  0.000  0.000  0.000  0.000  0.000  0.025
    8  0.011  0.004  0.000  0.000  0.000  0.000  0.000  0.000  0.008  0.000  0.000  0.000  0.000  0.000  0.000  0.000  0.025
    9  0.005  0.003  0.003  0.003  0.000  0.000  0.000  0.000  0.000  0.000  0.000  0.000  0.000  0.000  0.000  0.000  0.014
   10  0.011  0.000  0.004  0.000  0.000  0.000  0.008  0.000  0.001  0.000  0.000  0.000  0.000  0.000  0.000  0.000  0.025
   11  0.000  0.004  0.001  0.001  0.000  0.000  0.005  0.000  0.001  0.000  0.000  0.000  0.000  0.000  0.000  0.000  0.013
   12  0.000  0.001  0.001  0.004  0.000  0.000  0.003  0.000  0.002  0.000  0.000  0.000  0.000  0.000  0.000  0.000  0.013
   13  0.000  0.001  0.001  0.004  0.000  0.000  0.003  0.000  0.002  0.000  0.000  0.000  0.000  0.000  0.000  0.000  0.013
   14  0.000  0.001  0.004  0.001  0.000  0.000  0.000  0.000  0.005  0.000  0.000  0.000  0.000  0.000  0.000  0.000  0.013
   15  0.000  0.007  0.007  0.007  0.000  0.000  0.000  0.000  0.000  0.000  0.000  0.000  0.000  0.000  0.000  0.000  0.022
   16  0.000  0.007  0.007  0.007  0.000  0.000  0.000  0.000  0.000  0.000  0.000  0.000  0.000  0.000  0.000  0.000  0.022
   17  0.000  0.004  0.001  0.001  0.000  0.000  0.005  0.000  0.001  0.000  0.000  0.000  0.000  0.000  0.000  0.000  0.013
   18  0.000  0.001  0.004  0.001  0.000  0.000  0.000  0.000  0.005  0.000  0.000  0.000  0.000  0.000  0.000  0.000  0.013
   19  0.000  0.004  0.001  0.001  0.000  0.000  0.005  0.000  0.001  0.000  0.000  0.000  0.000  0.000  0.000  0.000  0.013
   20  0.000  0.001  0.004  0.001  0.000  0.000  0.000  0.000  0.005  0.000  0.000  0.000  0.000  0.000  0.000  0.000  0.013
   21  0.000  0.001  0.001  0.004  0.000  0.000  0.003  0.000  0.002  0.000  0.000  0.000  0.000  0.000  0.000  0.000  0.013
   22  0.000  0.001  0.004  0.001  0.000  0.000  0.000  0.000  0.005  0.000  0.000  0.000  0.000  0.000  0.000  0.000  0.013
   23  0.000  0.001  0.001  0.004  0.000  0.000  0.003  0.000  0.002  0.000  0.000  0.000  0.000  0.000  0.000  0.000  0.013
   24  0.000  0.007  0.007  0.007  0.000  0.000  0.000  0.000  0.000  0.000  0.000  0.000  0.000  0.000  0.000  0.000  0.022
   25  0.000  0.007  0.007  0.007  0.000  0.000  0.000  0.000  0.000  0.000  0.000  0.000  0.000  0.000  0.000  0.000  0.022
   26  0.000  0.004  0.001  0.001  0.000  0.000  0.005  0.000  0.001  0.000  0.000  0.000  0.000  0.000  0.000  0.000  0.013
tot    0.093  0.072  0.072  0.072  0.004  0.004  0.059  0.004  0.059  0.001  0.000  0.001  0.002  0.000  0.000  0.001  0.445
```

In LAK, on a 5×5×5 mesh, the Fermi level is at 7.7019 eV. The settings and the last cycles are below, and then, as a sample of VASP's projections, those of the highest filled band at the first k-point. The atoms are 10 Ag, 16 Hg, in that order.

```
ENCUT = 500
ISMEAR = 0
SIGMA = 0.1
METAGGA = LAK
LORBIT = 1
RWIGS = 1.45 1.32

       N       E                     dE             d eps       ncg     rms          rms(c)
DAV:   7     0.123031181277E+04   -0.74785E-04   -0.55091E-04  6544   0.741E-02    0.359E-02
DAV:   8     0.123031179679E+04   -0.15975E-04   -0.50466E-05  4232   0.475E-02
   1 F= 0.12303118E+04 E0= 0.12303292E+04  d E =-.347488E-01

band   253 # energy    7.51522258 # occ.  1.99171514
ion      s     py     pz     px    dxy    dyz    dz2    dxz  x2-y2  fy3x2   fxyz   fyz2    fz3   fxz2   fzx2    fx3    tot
    1  0.005  0.003  0.003  0.003  0.000  0.000  0.000  0.000  0.000  0.000  0.000  0.000  0.000  0.000  0.000  0.000  0.014
    2  0.011  0.004  0.000  0.000  0.000  0.000  0.000  0.000  0.007  0.000  0.000  0.000  0.000  0.000  0.000  0.000  0.024
    3  0.011  0.000  0.000  0.004  0.000  0.000  0.004  0.000  0.003  0.000  0.000  0.000  0.000  0.000  0.000  0.000  0.024
    4  0.005  0.003  0.003  0.003  0.000  0.000  0.000  0.000  0.000  0.000  0.000  0.000  0.000  0.000  0.000  0.000  0.014
    5  0.005  0.003  0.003  0.003  0.000  0.000  0.000  0.000  0.000  0.000  0.000  0.000  0.000  0.000  0.000  0.000  0.014
    6  0.011  0.000  0.004  0.000  0.000  0.000  0.007  0.000  0.001  0.000  0.000  0.000  0.000  0.000  0.000  0.000  0.024
    7  0.011  0.000  0.000  0.004  0.000  0.000  0.004  0.000  0.003  0.000  0.000  0.000  0.000  0.000  0.000  0.000  0.024
    8  0.011  0.004  0.000  0.000  0.000  0.000  0.000  0.000  0.007  0.000  0.000  0.000  0.000  0.000  0.000  0.000  0.024
    9  0.005  0.003  0.003  0.003  0.000  0.000  0.000  0.000  0.000  0.000  0.000  0.000  0.000  0.000  0.000  0.000  0.014
   10  0.011  0.000  0.004  0.000  0.000  0.000  0.007  0.000  0.001  0.000  0.000  0.000  0.000  0.000  0.000  0.000  0.024
   11  0.000  0.004  0.001  0.001  0.000  0.000  0.005  0.000  0.001  0.000  0.000  0.000  0.000  0.000  0.000  0.000  0.012
   12  0.000  0.001  0.001  0.004  0.000  0.000  0.003  0.000  0.002  0.000  0.000  0.000  0.000  0.000  0.000  0.000  0.012
   13  0.000  0.001  0.001  0.004  0.000  0.000  0.003  0.000  0.002  0.000  0.000  0.000  0.000  0.000  0.000  0.000  0.012
   14  0.000  0.001  0.004  0.001  0.000  0.000  0.000  0.000  0.005  0.000  0.000  0.000  0.000  0.000  0.000  0.000  0.012
   15  0.000  0.007  0.007  0.007  0.000  0.000  0.000  0.000  0.000  0.000  0.000  0.000  0.000  0.000  0.000  0.000  0.022
   16  0.000  0.007  0.007  0.007  0.000  0.000  0.000  0.000  0.000  0.000  0.000  0.000  0.000  0.000  0.000  0.000  0.022
   17  0.000  0.004  0.001  0.001  0.000  0.000  0.005  0.000  0.001  0.000  0.000  0.000  0.000  0.000  0.000  0.000  0.012
   18  0.000  0.001  0.004  0.001  0.000  0.000  0.000  0.000  0.005  0.000  0.000  0.000  0.000  0.000  0.000  0.000  0.012
   19  0.000  0.004  0.001  0.001  0.000  0.000  0.005  0.000  0.001  0.000  0.000  0.000  0.000  0.000  0.000  0.000  0.012
   20  0.000  0.001  0.004  0.001  0.000  0.000  0.000  0.000  0.005  0.000  0.000  0.000  0.000  0.000  0.000  0.000  0.012
   21  0.000  0.001  0.001  0.004  0.000  0.000  0.003  0.000  0.002  0.000  0.000  0.000  0.000  0.000  0.000  0.000  0.012
   22  0.000  0.001  0.004  0.001  0.000  0.000  0.000  0.000  0.005  0.000  0.000  0.000  0.000  0.000  0.000  0.000  0.012
   23  0.000  0.001  0.001  0.004  0.000  0.000  0.003  0.000  0.002  0.000  0.000  0.000  0.000  0.000  0.000  0.000  0.012
   24  0.000  0.007  0.007  0.007  0.000  0.000  0.000  0.000  0.000  0.000  0.000  0.000  0.000  0.000  0.000  0.000  0.022
   25  0.000  0.007  0.007  0.007  0.000  0.000  0.000  0.000  0.000  0.000  0.000  0.000  0.000  0.000  0.000  0.000  0.022
   26  0.000  0.004  0.001  0.001  0.000  0.000  0.005  0.000  0.001  0.000  0.000  0.000  0.000  0.000  0.000  0.000  0.012
tot    0.093  0.073  0.073  0.073  0.003  0.003  0.054  0.003  0.054  0.001  0.000  0.001  0.001  0.000  0.000  0.001  0.436
```

The filled states of r²SCAN, per eV and atom, summed from VASP's projections with a Gaussian of standard deviation 0.15 eV, and the two spectra in barns per eV and atom, are below. Rows with next to no filled states are left out.

| Binding energy (eV) | Ag s | Ag p | Ag d | Hg s | Hg p | Hg d | At 1.5 keV | At 6 keV |
| --- | --- | --- | --- | --- | --- | --- | --- | --- |
| -0.4 | 0.000 | 0.000 | 0.000 | 0.000 | 0.000 | 0.000 | 12 | 0.535 |
| -0.2 | 0.002 | 0.002 | 0.003 | 0.003 | 0.003 | 0.002 | 43.4 | 1.93 |
| 0.0 | 0.008 | 0.008 | 0.012 | 0.013 | 0.015 | 0.008 | 102 | 4.55 |
| 0.2 | 0.015 | 0.018 | 0.025 | 0.031 | 0.028 | 0.016 | 165 | 7.38 |
| 0.4 | 0.017 | 0.022 | 0.028 | 0.035 | 0.033 | 0.018 | 199 | 8.91 |
| 0.6 | 0.015 | 0.021 | 0.025 | 0.027 | 0.032 | 0.017 | 204 | 9.05 |
| 0.8 | 0.013 | 0.018 | 0.025 | 0.029 | 0.028 | 0.015 | 206 | 9.04 |
| 1.0 | 0.016 | 0.018 | 0.031 | 0.035 | 0.029 | 0.017 | 225 | 9.63 |
| 1.2 | 0.021 | 0.020 | 0.041 | 0.042 | 0.031 | 0.021 | 246 | 10.3 |
| 1.4 | 0.021 | 0.019 | 0.043 | 0.044 | 0.028 | 0.021 | 248 | 10.3 |
| 1.6 | 0.015 | 0.015 | 0.035 | 0.038 | 0.020 | 0.018 | 237 | 9.65 |
| 1.8 | 0.011 | 0.013 | 0.038 | 0.045 | 0.015 | 0.018 | 242 | 9.62 |
| 2.0 | 0.012 | 0.015 | 0.053 | 0.055 | 0.017 | 0.023 | 264 | 10.2 |
| 2.2 | 0.014 | 0.015 | 0.053 | 0.051 | 0.017 | 0.023 | 275 | 10.4 |
| 2.4 | 0.014 | 0.014 | 0.051 | 0.046 | 0.016 | 0.023 | 278 | 10.3 |
| 2.6 | 0.015 | 0.013 | 0.058 | 0.043 | 0.016 | 0.024 | 288 | 10.2 |
| 2.8 | 0.016 | 0.012 | 0.067 | 0.040 | 0.014 | 0.023 | 312 | 10.4 |
| 3.0 | 0.016 | 0.012 | 0.088 | 0.045 | 0.015 | 0.027 | 346 | 10.8 |
| 3.2 | 0.013 | 0.011 | 0.098 | 0.043 | 0.013 | 0.027 | 375 | 11 |
| 3.4 | 0.012 | 0.010 | 0.114 | 0.040 | 0.012 | 0.027 | 409 | 11 |
| 3.6 | 0.013 | 0.008 | 0.123 | 0.031 | 0.010 | 0.023 | 519 | 11.9 |
| 3.8 | 0.014 | 0.008 | 0.211 | 0.029 | 0.010 | 0.027 | 907 | 16.8 |
| 4.0 | 0.014 | 0.007 | 0.528 | 0.028 | 0.010 | 0.045 | 1840 | 29.3 |
| 4.2 | 0.011 | 0.006 | 1.393 | 0.020 | 0.008 | 0.096 | 3270 | 49 |
| 4.4 | 0.013 | 0.006 | 2.150 | 0.017 | 0.011 | 0.163 | 4560 | 67.6 |
| 4.6 | 0.013 | 0.008 | 2.208 | 0.015 | 0.014 | 0.195 | 5140 | 77.2 |
| 4.8 | 0.009 | 0.012 | 2.037 | 0.017 | 0.017 | 0.196 | 5210 | 80.3 |
| 5.0 | 0.011 | 0.015 | 2.060 | 0.028 | 0.021 | 0.224 | 5130 | 81.6 |
| 5.2 | 0.017 | 0.014 | 2.045 | 0.038 | 0.024 | 0.254 | 4720 | 77.7 |
| 5.4 | 0.020 | 0.009 | 1.450 | 0.038 | 0.023 | 0.203 | 3700 | 64.2 |
| 5.6 | 0.014 | 0.006 | 0.691 | 0.045 | 0.017 | 0.153 | 2430 | 46.8 |
| 5.8 | 0.010 | 0.006 | 0.332 | 0.056 | 0.014 | 0.143 | 1480 | 33.8 |
| 6.0 | 0.009 | 0.006 | 0.166 | 0.052 | 0.011 | 0.122 | 975 | 27.2 |
| 6.2 | 0.009 | 0.005 | 0.080 | 0.045 | 0.009 | 0.120 | 882 | 29.4 |
| 6.4 | 0.008 | 0.005 | 0.050 | 0.041 | 0.007 | 0.232 | 1300 | 47.5 |
| 6.6 | 0.008 | 0.006 | 0.051 | 0.040 | 0.008 | 0.619 | 2310 | 85.9 |
| 6.8 | 0.008 | 0.006 | 0.057 | 0.035 | 0.008 | 1.080 | 3810 | 142 |
| 7.0 | 0.009 | 0.006 | 0.072 | 0.030 | 0.009 | 1.747 | 5560 | 207 |
| 7.2 | 0.008 | 0.008 | 0.097 | 0.027 | 0.009 | 2.352 | 7080 | 263 |
| 7.4 | 0.009 | 0.010 | 0.116 | 0.026 | 0.010 | 2.573 | 7860 | 292 |
| 7.6 | 0.011 | 0.012 | 0.119 | 0.028 | 0.011 | 2.436 | 8030 | 298 |
| 7.8 | 0.013 | 0.015 | 0.116 | 0.038 | 0.012 | 2.428 | 8120 | 302 |
| 8.0 | 0.018 | 0.019 | 0.121 | 0.061 | 0.013 | 2.579 | 8360 | 311 |
| 8.2 | 0.026 | 0.021 | 0.126 | 0.080 | 0.013 | 2.650 | 8490 | 317 |
| 8.4 | 0.037 | 0.019 | 0.129 | 0.096 | 0.009 | 2.660 | 8040 | 301 |
| 8.6 | 0.043 | 0.014 | 0.107 | 0.101 | 0.006 | 2.244 | 6480 | 244 |
| 8.8 | 0.028 | 0.007 | 0.048 | 0.082 | 0.003 | 1.098 | 4010 | 152 |
| 9.0 | 0.014 | 0.003 | 0.010 | 0.057 | 0.001 | 0.281 | 1790 | 68.9 |
| 9.2 | 0.011 | 0.001 | 0.001 | 0.035 | 0.001 | 0.039 | 570 | 23 |
| 9.4 | 0.008 | 0.001 | 0.000 | 0.023 | 0.000 | 0.005 | 143 | 6.47 |
| 9.6 | 0.005 | 0.000 | 0.000 | 0.013 | 0.000 | 0.001 | 36.4 | 2.03 |
| 9.8 | 0.002 | 0.000 | 0.000 | 0.004 | 0.000 | 0.000 | 11.2 | 0.724 |

The peaks at 1.5 keV are below. A peak's place in LAK is the energy that has the same share of the electrons above it.

| Phase | Binding energy (eV) | In LAK (eV) | Height (b/eV per atom) | Made of |
| --- | --- | --- | --- | --- |
| Ag5Hg8 | 4.8 ± 0.3 | 5.1 | 5210 | Ag d 87%, Hg d 12% |
| Ag5Hg8 | 8.2 ± 0.2 | 8.4 | 8490 | Hg d 95% |

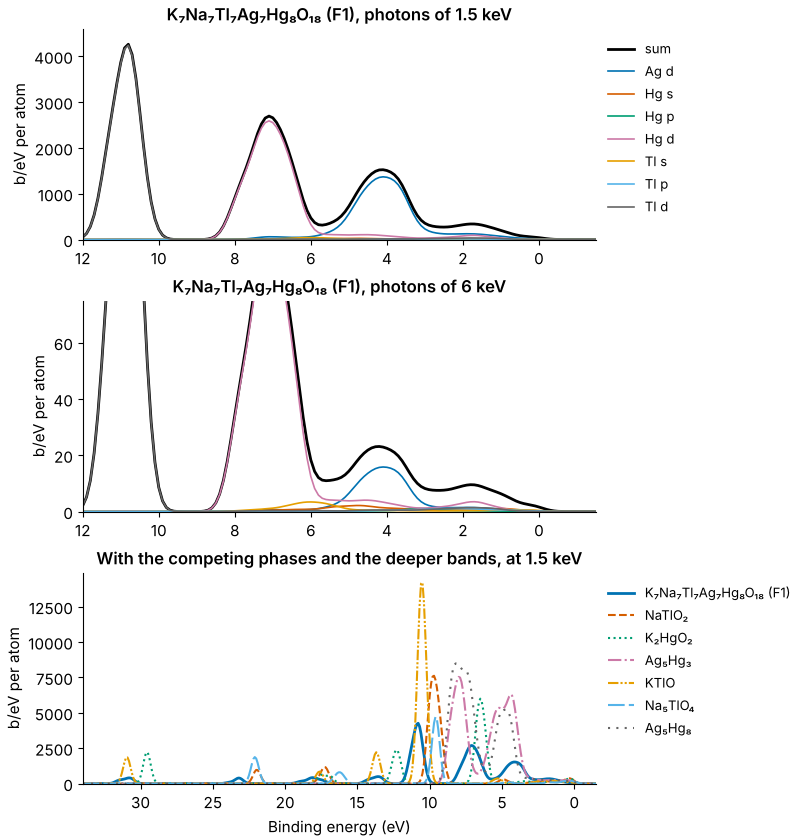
The valence photoemission of K7Na7Tl7Ag7Hg8O18 (F1) in r²SCAN without spin–orbit coupling, by orbital at two photon energies, and beside its competing phases. Each crystal's energies are counted from its own valence top, or Fermi level if it has no gap, and lines are drawn 0.6 eV wide. The first two panels are scaled to the upper band, so a deeper peak may run off them.

### Wall times

Each is the whole time from the start to the converged result. Like runs can differ several times over from one machine to another.

```
VASP, r²SCAN, valence states, K7Na7Tl7Ag7Hg8O18 (F1-1), 54 atoms, 500 eV, 3×3×3 k-points: 31.8 min on 16 virtual CPU cores (AMD EPYC)
VASP, LAK, valence states, K7Na7Tl7Ag7Hg8O18 (F1-1), 54 atoms, 500 eV, 3×3×3 k-points: 37.8 min on 16 virtual CPU cores (AMD EPYC)
VASP, r²SCAN, valence states, NaTlO2, 4 atoms, 500 eV, 10×9×5 k-points: 0.97 min on 16 virtual CPU cores (AMD EPYC)
VASP, LAK, valence states, NaTlO2, 4 atoms, 500 eV, 10×9×5 k-points: 2.0 min on 16 virtual CPU cores (AMD EPYC)
VASP, r²SCAN, valence states, K2HgO2, 5 atoms, 500 eV, 7×7×4 k-points: 0.55 min on 16 virtual CPU cores (AMD EPYC)
VASP, LAK, valence states, K2HgO2, 5 atoms, 500 eV, 7×7×4 k-points: 0.60 min on 16 virtual CPU cores (AMD EPYC)
VASP, r²SCAN, valence states, Ag5Hg3, 8 atoms, 500 eV, 9×7×7 k-points: 1.8 min on 16 virtual CPU cores (AMD EPYC)
VASP, LAK, valence states, Ag5Hg3, 8 atoms, 500 eV, 9×7×7 k-points: 2.5 min on 16 virtual CPU cores (AMD EPYC)
VASP, r²SCAN, valence states, KTlO, 6 atoms, 500 eV, 8×5×5 k-points: 1.1 min on 16 virtual CPU cores (AMD EPYC)
VASP, LAK, valence states, KTlO, 6 atoms, 500 eV, 8×5×5 k-points: 1.2 min on 16 virtual CPU cores (AMD EPYC)
VASP, r²SCAN, valence states, Na5TlO4, 80 atoms, 500 eV, 3×3×3 k-points: 18.3 min on 16 virtual CPU cores (AMD EPYC)
VASP, LAK, valence states, Na5TlO4, 80 atoms, 500 eV, 3×3×3 k-points: 25.1 min on 16 virtual CPU cores (AMD EPYC)
VASP, r²SCAN, valence states, Ag5Hg8, 26 atoms, 500 eV, 5×5×5 k-points: 8.0 min on 16 virtual CPU cores (AMD EPYC)
VASP, LAK, valence states, Ag5Hg8, 26 atoms, 500 eV, 5×5×5 k-points: 7.7 min on 16 virtual CPU cores (AMD EPYC)
```

## X-ray absorption at the K edges of K7Na7Tl7Ag7Hg8O18, polymorph F1

At a K edge an X-ray lifts a 1s electron into the empty states that have p character at the same atom. The edge's place follows the atom's charge, and its shape the neighbours' arrangement, so it is a fingerprint of the site that needs no long-range order. An electron-loss spectrum at small angles has the same shape.

The hole pulls those states down, so it is put in. For each absorbing site a supercell is converged in r²SCAN at a cutoff of 450 eV, with the atoms held and one electron taken from that atom's 1s shell. With that density held, many more bands are found on a mesh at least as fine, and VASP sums the dipole transitions into the imaginary permittivity ε₂. It prints that multiplied by the factor CH_AMPLIFICATION, and the cross-section is σ = ωε₂V/c, with V the supercell's volume.

A transition's energy is the cost of making the hole, plus the empty level's own energy, which in a metal is counted from the Fermi level. That holds a constant of the absorber's PAW file, so only differences between crystals have meaning. The absorbing atom can have a fuller PAW file than the others, with its hole or without, so one supercell's energy and count of electrons can differ from one absorbing element to the next. The holes are made on sites that are picked to differ in the ground state's core levels and in neighbours, and each stands for the sites that are most like it in both. Quadrupole transitions, spin–orbit coupling, vibrations, multiplets and the hole's lifetime are left out.

Ordering of polymorph F1: F1-1, P1, 54 atoms, standing for orderings with 100% of the polymorph's weight at 300 K. Taken as metals: Ag5Hg3, Ag5Hg8.

For reference, NaTlO2, K2HgO2, Ag5Hg3, KTlO, Na5TlO4 and Ag5Hg8 are relaxed in the same way and put through the same calculation. They made up the lowest mixture of competing phases at 0 K in the learned potential of the structure search. DFT may favour another mixture, so a sample that split could hold other phases, with other spectra.

### K7Na7Tl7Ag7Hg8O18, polymorph F1, ordering F1-1

Within 0.02 Å its space group is P1, and its cell of 54 atoms has these vectors in Å, which fix x, y and z: a₁ = (8.8544, -0.0182, -0.0240); a₂ = (1.3921, 10.7634, -0.0161); a₃ = (1.5641, 3.5768, 10.7408). Each atom's number in VASP's tables for this cell (a supercell has its own), its site and its fractional coordinates are:

(This output is printed above, under “Field gradients at the nuclei of K7Na7Tl7Ag7Hg8O18, polymorph F1”.)

(This table is printed above, under “Field gradients at the nuclei of K7Na7Tl7Ag7Hg8O18, polymorph F1”.)

Its holes are made in a supercell of 54 atoms, in which a hole's images lie at least 8.9 Å away. The electron leaves the cell, whose charge a uniform background cancels.

With this electronic permittivity, from r²SCAN for independent particles, the images' energy is 0.244 eV.

```
  frequency dependent      REAL DIELECTRIC FUNCTION (independent particle, no local field effects) density-density
     E(ev)        X           Y           Z
  ------------------------------------------------
    0.000000    8.037287    8.640035    8.100414
```

Only the diagonal is shown and used.

A hole in O1's 1s shell, on a 3×2×2 mesh. The settings with the hole are below, and then the last cycles without it and with it.

(This output is printed above, under “Core-level photoemission of K7Na7Tl7Ag7Hg8O18, polymorph F1”.)

The transitions use 768 bands on a 3×3×3 mesh, and are amplified 10000 times. These are VASP's rows round the strongest, with the energy in eV on its own scale and ε₂ along xx, yy and zz, cut of the off-diagonal columns, which aren't used:

```
    517.257733672750      0.894381638049      0.132067283350      0.023177936954
    517.278104776802      2.171900131682      0.317385728723      0.054634487276
    517.298475880853      4.091599443425      0.590228628639      0.099238316616
    517.318846984905      6.197015947759      0.880851411138      0.143389190550
    517.339218088956      7.953752294152      1.115241868077      0.173460379793
    517.359589193007      9.081819617719      1.263409195620      0.186010832755
    517.379960297059      9.294458991955      1.292319676759      0.181112800214
    517.400331401110      8.246790669882      1.150513775683      0.156299000911
    517.420702505162      6.158163142752      0.861551765793      0.115860961131
    517.441073609213      3.879460801834      0.542679420469      0.073621433967
    517.461444713265      2.104236760382      0.293462870317      0.040685796120
    517.481815817316      0.981563467999      0.136349837325      0.019365895787
    517.502186921367      0.378607309434      0.052434170418      0.007584542504
```

In the strongest row the mean of xx, yy and zz is 3.59, so before any further broadening σ = 517.4 eV × (3.59/10000) × 1025 Å³/(ħc = 1973.3 eV Å) = 9.64 Mb, as 1 Å² is 100 Mb. The table's scale differs from the bands' by a constant, and on theirs that row is at 2.68 eV.

With the PAW file's arbitrary constant, the hole changes the energy by (-1263.602) − (-1134.122) = -129.480 eV, and the lowest empty level is at 2.598 eV. So on the scale with that constant, which isn't the photon's energy, the transitions begin at -126.882 eV. This site stands for O1.

A hole in O2's 1s shell, on a 3×2×2 mesh. The settings with the hole are below, and then the last cycles without it and with it.

(This output is printed above, under “Core-level photoemission of K7Na7Tl7Ag7Hg8O18, polymorph F1”.)

The transitions use 768 bands on a 3×3×3 mesh, and are amplified 10000 times. These are VASP's rows round the strongest, with the energy in eV on its own scale and ε₂ along xx, yy and zz, cut of the off-diagonal columns, which aren't used:

```
    517.379152137083      0.099134547534      1.379677153656      0.115376538836
    517.399385913768      0.124684941652      1.756283652365      0.151666765068
    517.419619690452      0.145125122650      2.018075777812      0.180051063618
    517.439853467137      0.155177608075      2.200020663649      0.202767319590
    517.460087243822      0.153729933728      2.352868958025      0.222692847425
    517.480321020507      0.145234846906      2.450417964113      0.236981380428
    517.500554797192      0.138293312049      2.457083588142      0.245268713042
    517.520788573877      0.137667630559      2.394649919641      0.254260878146
    517.541022350562      0.136047648612      2.265131819351      0.265561653382
    517.561256127247      0.120257751123      2.002487760711      0.267121591524
    517.581489903931      0.087652274333      1.575534214952      0.244169932547
    517.601723680616      0.050499228836      1.082498156274      0.197679838368
    517.621957457301      0.022912487707      0.687618285159      0.148806892250
```

In the strongest row the mean of xx, yy and zz is 0.947, so before any further broadening σ = 517.5 eV × (0.947/10000) × 1025 Å³/(ħc = 1973.3 eV Å) = 2.54 Mb, as 1 Å² is 100 Mb. The table's scale differs from the bands' by a constant, and on theirs that row is at 2.80 eV.

With the PAW file's arbitrary constant, the hole changes the energy by (-1263.905) − (-1134.121) = -129.784 eV, and the lowest empty level is at 2.643 eV. So on the scale with that constant, which isn't the photon's energy, the transitions begin at -127.141 eV. This site stands for O2, O3, O7, O8, O11.

A hole in O6's 1s shell, on a 3×2×2 mesh. The settings with the hole are below, and then the last cycles without it and with it.

(This output is printed above, under “Core-level photoemission of K7Na7Tl7Ag7Hg8O18, polymorph F1”.)

The transitions use 768 bands on a 3×3×3 mesh, and are amplified 10000 times. These are VASP's rows round the strongest, with the energy in eV on its own scale and ε₂ along xx, yy and zz, cut of the off-diagonal columns, which aren't used:

```
    521.359308320538      0.172607015392      0.427451882616      0.303942973992
    521.379317182016      0.207352305812      0.391517933683      0.267714161862
    521.399326043493      0.263994714622      0.391150164830      0.216016405729
    521.419334904971      0.322487734007      0.462430867191      0.180362208722
    521.439343766448      0.354156111984      0.582026587251      0.166962120420
    521.459352627926      0.349626811155      0.690736665328      0.163105680859
    521.479361489403      0.321525893673      0.734636035179      0.158557186677
    521.499370350881      0.287489606728      0.705513309885      0.156414089934
    521.519379212358      0.257363705269      0.640883340049      0.167321838929
    521.539388073836      0.230929804299      0.573255981736      0.194242034934
    521.559396935313      0.205412214663      0.500063085129      0.226227503960
    521.579405796791      0.187192416784      0.418113710504      0.251262241577
    521.599414658268      0.193835364338      0.357933872002      0.269191815238
```

In the strongest row the mean of xx, yy and zz is 0.405, so before any further broadening σ = 521.5 eV × (0.405/10000) × 1025 Å³/(ħc = 1973.3 eV Å) = 1.1 Mb, as 1 Å² is 100 Mb. The table's scale differs from the bands' by a constant, and on theirs that row is at 6.78 eV.

With the PAW file's arbitrary constant, the hole changes the energy by (-1265.103) − (-1134.115) = -130.988 eV, and the lowest empty level is at 2.852 eV. So on the scale with that constant, which isn't the photon's energy, the transitions begin at -128.137 eV. This site stands for O4, O6, O13, O15.

A hole in O10's 1s shell, on a 3×2×2 mesh. The settings with the hole are below, and then the last cycles without it and with it.

(This output is printed above, under “Core-level photoemission of K7Na7Tl7Ag7Hg8O18, polymorph F1”.)

The transitions use 768 bands on a 3×3×3 mesh, and are amplified 10000 times. These are VASP's rows round the strongest, with the energy in eV on its own scale and ε₂ along xx, yy and zz, cut of the off-diagonal columns, which aren't used:

```
    517.174751794559      0.046306046956      0.161275791278      0.094325686659
    517.195030435937      0.122030003950      0.428082321947      0.251632079458
    517.215309077316      0.246883148712      0.869568010518      0.520050804677
    517.235587718694      0.396809406296      1.401002749706      0.866531946278
    517.255866360072      0.528880260002      1.881226224780      1.218666558279
    517.276145001450      0.607757138596      2.208752125492      1.496218297153
    517.296423642828      0.619762528395      2.335023925202      1.631306870660
    517.316702284207      0.580589872263      2.268073186130      1.616879034419
    517.336980925585      0.520685495043      2.073917590641      1.508839608272
    517.357259566963      0.445824002940      1.785692590020      1.327957841265
    517.377538208342      0.341941591066      1.384916072605      1.047805961479
    517.397816849720      0.220837602484      0.916824057980      0.701072170113
    517.418095491098      0.121257422260      0.502589918759      0.389010080381
```

In the strongest row the mean of xx, yy and zz is 1.53, so before any further broadening σ = 517.3 eV × (1.53/10000) × 1025 Å³/(ħc = 1973.3 eV Å) = 4.11 Mb, as 1 Å² is 100 Mb. The table's scale differs from the bands' by a constant, and on theirs that row is at 2.59 eV.

With the PAW file's arbitrary constant, the hole changes the energy by (-1263.417) − (-1134.120) = -129.297 eV, and the lowest empty level is at 2.530 eV. So on the scale with that constant, which isn't the photon's energy, the transitions begin at -126.767 eV. This site stands for O10.

A hole in O14's 1s shell, on a 3×2×2 mesh. The settings with the hole are below, and then the last cycles without it and with it.

(This output is printed above, under “Core-level photoemission of K7Na7Tl7Ag7Hg8O18, polymorph F1”.)

The transitions use 768 bands on a 3×3×3 mesh, and are amplified 10000 times. These are VASP's rows round the strongest, with the energy in eV on its own scale and ε₂ along xx, yy and zz, cut of the off-diagonal columns, which aren't used:

```
    517.761939559280      0.460987320714      0.101350693387      0.249003389991
    517.782045891814      0.484847140084      0.094215569402      0.280124689248
    517.802152224347      0.507240612566      0.088414721614      0.318911468095
    517.822258556881      0.559722179973      0.097115252723      0.371152003547
    517.842364889414      0.657115371659      0.124883211363      0.434385913084
    517.862471221948      0.770184964326      0.159158612848      0.495473136202
    517.882577554481      0.819258277893      0.175135411148      0.516134259304
    517.902683887015      0.729121250946      0.155893772524      0.452902725416
    517.922790219548      0.515048089760      0.108969279270      0.314587095260
    517.942896552082      0.280267159033      0.058953928405      0.166807842028
    517.963002884615      0.116425734061      0.025467924783      0.066779330656
    517.983109217149      0.040811537623      0.013596604772      0.022622801506
    518.003215549683      0.025520617022      0.022443341205      0.014812758988
```

In the strongest row the mean of xx, yy and zz is 0.504, so before any further broadening σ = 517.9 eV × (0.504/10000) × 1025 Å³/(ħc = 1973.3 eV Å) = 1.35 Mb, as 1 Å² is 100 Mb. The table's scale differs from the bands' by a constant, and on theirs that row is at 3.18 eV.

With the PAW file's arbitrary constant, the hole changes the energy by (-1264.410) − (-1134.118) = -130.292 eV, and the lowest empty level is at 2.612 eV. So on the scale with that constant, which isn't the photon's energy, the transitions begin at -127.679 eV. This site stands for O14.

A hole in O16's 1s shell, on a 3×2×2 mesh. The settings with the hole are below, and then the last cycles without it and with it.

(This output is printed above, under “Core-level photoemission of K7Na7Tl7Ag7Hg8O18, polymorph F1”.)

The transitions use 768 bands on a 3×3×3 mesh, and are amplified 10000 times. These are VASP's rows round the strongest, with the energy in eV on its own scale and ε₂ along xx, yy and zz, cut of the off-diagonal columns, which aren't used:

```
    522.527728383025      0.502162777515      0.191266864737      0.420676353830
    522.547855390036      0.492210145829      0.208120323470      0.448249954061
    522.567982397047      0.467416219952      0.218348271173      0.467973442764
    522.588109404058      0.447076821538      0.220588674602      0.501296033710
    522.608236411069      0.443329767174      0.221288735861      0.567103721176
    522.628363418080      0.439861917372      0.224949450940      0.642191627703
    522.648490425091      0.406359761306      0.229378413179      0.673311018347
    522.668617432102      0.344431194502      0.234172202203      0.641395215874
    522.688744439113      0.293046782062      0.240124800708      0.578482260471
    522.708871446124      0.282664146010      0.242607016001      0.516544227025
    522.728998453135      0.303279958674      0.239722641922      0.457766669436
    522.749125460146      0.317124249078      0.237172068090      0.397097346120
    522.769252467157      0.294665201712      0.234764234543      0.342084741634
```

In the strongest row the mean of xx, yy and zz is 0.436, so before any further broadening σ = 522.6 eV × (0.436/10000) × 1025 Å³/(ħc = 1973.3 eV Å) = 1.18 Mb, as 1 Å² is 100 Mb. The table's scale differs from the bands' by a constant, and on theirs that row is at 7.94 eV.

With the PAW file's arbitrary constant, the hole changes the energy by (-1264.728) − (-1134.114) = -130.614 eV, and the lowest empty level is at 2.767 eV. So on the scale with that constant, which isn't the photon's energy, the transitions begin at -127.846 eV. This site stands for O5, O16.

A hole in O17's 1s shell, on a 3×2×2 mesh. The settings with the hole are below, and then the last cycles without it and with it.

(This output is printed above, under “Core-level photoemission of K7Na7Tl7Ag7Hg8O18, polymorph F1”.)

The transitions use 768 bands on a 3×3×3 mesh, and are amplified 10000 times. These are VASP's rows round the strongest, with the energy in eV on its own scale and ε₂ along xx, yy and zz, cut of the off-diagonal columns, which aren't used:

```
    517.204853301371      0.314933876183      0.008475030515      0.010457978840
    517.225250613379      1.029819343294      0.027435632813      0.033881350097
    517.245647925387      2.516134037111      0.065750078026      0.081857839269
    517.266045237395      4.711662756038      0.118915436280      0.151270761407
    517.286442549403      7.036765516606      0.167776505134      0.222576429143
    517.306839861410      8.825199655971      0.194499949841      0.274618788209
    517.327237173418      9.733558023236      0.197563699495      0.296903797937
    517.347634485426      9.632009901206      0.184806667923      0.285201199362
    517.368031797434      8.505678870004      0.160535763059      0.240755387596
    517.388429109442      6.589049374225      0.125642392463      0.176193208760
    517.408826421450      4.362606474508      0.084446404323      0.110408873381
    517.429223733458      2.381456712432      0.046419714827      0.057917581021
    517.449621045466      1.031477147287      0.020049541215      0.024570678258
```

In the strongest row the mean of xx, yy and zz is 3.41, so before any further broadening σ = 517.3 eV × (3.41/10000) × 1025 Å³/(ħc = 1973.3 eV Å) = 9.16 Mb, as 1 Å² is 100 Mb. The table's scale differs from the bands' by a constant, and on theirs that row is at 2.62 eV.

With the PAW file's arbitrary constant, the hole changes the energy by (-1263.649) − (-1134.122) = -129.527 eV, and the lowest empty level is at 2.577 eV. So on the scale with that constant, which isn't the photon's energy, the transitions begin at -126.950 eV. This site stands for O12, O17.

A hole in O18's 1s shell, on a 3×2×2 mesh. The settings with the hole are below, and then the last cycles without it and with it.

(This output is printed above, under “Core-level photoemission of K7Na7Tl7Ag7Hg8O18, polymorph F1”.)

The transitions use 768 bands on a 3×3×3 mesh, and are amplified 10000 times. These are VASP's rows round the strongest, with the energy in eV on its own scale and ε₂ along xx, yy and zz, cut of the off-diagonal columns, which aren't used:

```
    521.986572040411      0.359512065463      0.207545451332      0.153185781015
    522.006713626394      0.379435995264      0.252843667843      0.144366579637
    522.026855212377      0.397368661126      0.285001693661      0.131182336650
    522.046996798360      0.421979658821      0.307280095592      0.116038669186
    522.067138384342      0.494496569606      0.328733154695      0.110422190425
    522.087279970325      0.621160486334      0.345631020409      0.117893509634
    522.107421556308      0.727926117323      0.350730793747      0.127325525133
    522.127563142291      0.728765254604      0.345697355349      0.125550132353
    522.147704728274      0.635283980721      0.334007427674      0.112074362113
    522.167846314257      0.557160956231      0.315957870210      0.097736283831
    522.187987900240      0.569307632222      0.288347091118      0.089754107542
    522.208129486223      0.615186136332      0.245329619853      0.084561429626
    522.228271072205      0.590530616318      0.193637086525      0.077820499876
```

In the strongest row the mean of xx, yy and zz is 0.402, so before any further broadening σ = 522.1 eV × (0.402/10000) × 1025 Å³/(ħc = 1973.3 eV Å) = 1.09 Mb, as 1 Å² is 100 Mb. The table's scale differs from the bands' by a constant, and on theirs that row is at 7.40 eV.

With the PAW file's arbitrary constant, the hole changes the energy by (-1264.582) − (-1134.118) = -130.464 eV, and the lowest empty level is at 2.665 eV. So on the scale with that constant, which isn't the photon's energy, the transitions begin at -127.799 eV. This site stands for O9, O18.

A hole in Na1's 1s shell, on a 3×2×2 mesh. The settings with the hole are below, and then the last cycles without it and with it.

(This output is printed above, under “Core-level photoemission of K7Na7Tl7Ag7Hg8O18, polymorph F1”.)

The transitions use 768 bands on a 3×3×3 mesh, and are amplified 40000 times. These are VASP's rows round the strongest, with the energy in eV on its own scale and ε₂ along xx, yy and zz, cut of the off-diagonal columns, which aren't used:

```
   1049.992518349535      0.205540507931      0.146782162126      0.201855278102
   1050.017511996626      0.238745904979      0.136856302708      0.205617118569
   1050.042505643716      0.262440333072      0.144994619230      0.214897787800
   1050.067499290806      0.251699588385      0.170783364983      0.216279037151
   1050.092492937897      0.230650446814      0.207048746621      0.215703143267
   1050.117486584987      0.224398766842      0.234625095888      0.231178942919
   1050.142480232077      0.225082840413      0.237285430668      0.253727329601
   1050.167473879167      0.225657013261      0.215810181186      0.251681130574
   1050.192467526258      0.231459934701      0.186164534974      0.218758634546
   1050.217461173348      0.247250183763      0.169051975691      0.183046312438
   1050.242454820438      0.274294250408      0.171237598973      0.164738928960
   1050.267448467528      0.302404150614      0.180198809940      0.158483086871
   1050.292442114619      0.319359153751      0.181255919227      0.157183816452
```

In the strongest row the mean of xx, yy and zz is 0.239, so before any further broadening σ = 1050.1 eV × (0.239/40000) × 1025 Å³/(ħc = 1973.3 eV Å) = 0.325 Mb, as 1 Å² is 100 Mb. The table's scale differs from the bands' by a constant, and on theirs that row is at 16.39 eV.

With the PAW file's arbitrary constant, the hole changes the energy by (-1318.979) − (-1134.041) = -184.938 eV, and the lowest empty level is at 2.902 eV. So on the scale with that constant, which isn't the photon's energy, the transitions begin at -182.036 eV. This site stands for Na1.

A hole in Na2's 1s shell, on a 3×2×2 mesh. The settings with the hole are below, and then the last cycles without it and with it.

(This output is printed above, under “Core-level photoemission of K7Na7Tl7Ag7Hg8O18, polymorph F1”.)

The transitions use 768 bands on a 3×3×3 mesh, and are amplified 40000 times. These are VASP's rows round the strongest, with the energy in eV on its own scale and ε₂ along xx, yy and zz, cut of the off-diagonal columns, which aren't used:

```
   1046.690262942087      0.194609616553      0.141474648047      0.165812785051
   1046.715298960074      0.175723275971      0.133442895362      0.129685443639
   1046.740334978061      0.163645703194      0.137485704621      0.108125882658
   1046.765370996047      0.165674745162      0.153217909941      0.114503426966
   1046.790407014034      0.191899743086      0.192203121571      0.141986455032
   1046.815443032021      0.226831079491      0.245846844858      0.178721448951
   1046.840479050008      0.231513589307      0.275967516991      0.210673796494
   1046.865515067994      0.205572492640      0.265453690422      0.229247342093
   1046.890551085981      0.184940247724      0.233559072800      0.228202373689
   1046.915587103968      0.178966137068      0.198669637018      0.206525380775
   1046.940623121955      0.173614029083      0.164941686362      0.179334623714
   1046.965659139941      0.166985870111      0.138529287405      0.161872792065
   1046.990695157928      0.166641906836      0.127963694849      0.152397283870
```

In the strongest row the mean of xx, yy and zz is 0.239, so before any further broadening σ = 1046.8 eV × (0.239/40000) × 1025 Å³/(ħc = 1973.3 eV Å) = 0.325 Mb, as 1 Å² is 100 Mb. The table's scale differs from the bands' by a constant, and on theirs that row is at 13.09 eV.

With the PAW file's arbitrary constant, the hole changes the energy by (-1318.697) − (-1134.045) = -184.652 eV, and the lowest empty level is at 2.842 eV. So on the scale with that constant, which isn't the photon's energy, the transitions begin at -181.810 eV. This site stands for Na2.

A hole in Na3's 1s shell, on a 3×2×2 mesh. The settings with the hole are below, and then the last cycles without it and with it.

(This output is printed above, under “Core-level photoemission of K7Na7Tl7Ag7Hg8O18, polymorph F1”.)

The transitions use 768 bands on a 3×3×3 mesh, and are amplified 40000 times. These are VASP's rows round the strongest, with the energy in eV on its own scale and ε₂ along xx, yy and zz, cut of the off-diagonal columns, which aren't used:

```
   1051.337010254632      0.230060546178      0.143140131178      0.331749976576
   1051.362007999389      0.214488322458      0.150672163655      0.315957198494
   1051.387005744146      0.205854255147      0.150269572556      0.310067646531
   1051.412003488903      0.214807880170      0.138732241386      0.327175143319
   1051.437001233660      0.258770307120      0.141667400449      0.347640822823
   1051.461998978417      0.311952810811      0.165006692139      0.344720120637
   1051.486996723174      0.333149251883      0.180452999030      0.318050511054
   1051.511994467931      0.330983788356      0.175199728917      0.295746756322
   1051.536992212688      0.324581786996      0.162089705325      0.276140750753
   1051.561989957445      0.304373874007      0.150526422087      0.231438006796
   1051.586987702202      0.284918839171      0.146482551629      0.176253030155
   1051.611985446959      0.304859013379      0.159069226024      0.157199570610
   1051.636983191716      0.345164821430      0.184692804224      0.187122124573
```

In the strongest row the mean of xx, yy and zz is 0.277, so before any further broadening σ = 1051.5 eV × (0.277/40000) × 1025 Å³/(ħc = 1973.3 eV Å) = 0.378 Mb, as 1 Å² is 100 Mb. The table's scale differs from the bands' by a constant, and on theirs that row is at 17.74 eV.

With the PAW file's arbitrary constant, the hole changes the energy by (-1318.929) − (-1134.043) = -184.886 eV, and the lowest empty level is at 2.729 eV. So on the scale with that constant, which isn't the photon's energy, the transitions begin at -182.157 eV. This site stands for Na3.

A hole in Na4's 1s shell, on a 3×2×2 mesh. The settings with the hole are below, and then the last cycles without it and with it.

(This output is printed above, under “Core-level photoemission of K7Na7Tl7Ag7Hg8O18, polymorph F1”.)

The transitions use 768 bands on a 3×3×3 mesh, and are amplified 40000 times. These are VASP's rows round the strongest, with the energy in eV on its own scale and ε₂ along xx, yy and zz, cut of the off-diagonal columns, which aren't used:

```
   1045.529919346093      0.232628141020      0.260466073357      0.126293094732
   1045.554915438120      0.193258210247      0.242422960707      0.129537937836
   1045.579911530148      0.171604374371      0.266366882754      0.136711923887
   1045.604907622175      0.176548603420      0.317033675452      0.148878094635
   1045.629903714203      0.195353365841      0.341015580709      0.158456613508
   1045.654899806230      0.223793053925      0.331048257069      0.160959370002
   1045.679895898257      0.260633525360      0.326411387542      0.156414672790
   1045.704891990285      0.274368475583      0.318246350498      0.144204330392
   1045.729888082312      0.242582214078      0.268306361821      0.123383596709
   1045.754884174340      0.191001496440      0.198652903531      0.102031957356
   1045.779880266367      0.150340962314      0.157111760772      0.092948391961
   1045.804876358395      0.138316057378      0.150936159299      0.097854744368
   1045.829872450422      0.168688194761      0.162980303265      0.110090401835
```

In the strongest row the mean of xx, yy and zz is 0.248, so before any further broadening σ = 1045.7 eV × (0.248/40000) × 1025 Å³/(ħc = 1973.3 eV Å) = 0.336 Mb, as 1 Å² is 100 Mb. The table's scale differs from the bands' by a constant, and on theirs that row is at 11.93 eV.

With the PAW file's arbitrary constant, the hole changes the energy by (-1318.943) − (-1134.045) = -184.898 eV, and the lowest empty level is at 2.797 eV. So on the scale with that constant, which isn't the photon's energy, the transitions begin at -182.101 eV. This site stands for Na4.

A hole in Na5's 1s shell, on a 3×2×2 mesh. The settings with the hole are below, and then the last cycles without it and with it.

(This output is printed above, under “Core-level photoemission of K7Na7Tl7Ag7Hg8O18, polymorph F1”.)

The transitions use 768 bands on a 3×3×3 mesh, and are amplified 40000 times. These are VASP's rows round the strongest, with the energy in eV on its own scale and ε₂ along xx, yy and zz, cut of the off-diagonal columns, which aren't used:

```
   1044.640388830602      0.104322312657      0.180049291731      0.330116666491
   1044.665474992063      0.113244496821      0.160263874185      0.366232766832
   1044.690561153524      0.118940165741      0.149616597227      0.371028014232
   1044.715647314986      0.116109852495      0.149728708031      0.347785472659
   1044.740733476446      0.111950387682      0.172221834114      0.339100540735
   1044.765819637907      0.117973378729      0.216683343569      0.374903001196
   1044.790905799369      0.129188044659      0.241954368290      0.432390751672
   1044.815991960830      0.127624639275      0.214873185752      0.445316304679
   1044.841078122291      0.111915554536      0.166921510023      0.404549853368
   1044.866164283752      0.098875797296      0.143811741698      0.372848735066
   1044.891250445213      0.092560883269      0.147014152971      0.363552140489
   1044.916336606674      0.085334104459      0.158978760954      0.338853705136
   1044.941422768135      0.076920258245      0.166241335755      0.289028943585
```

In the strongest row the mean of xx, yy and zz is 0.268, so before any further broadening σ = 1044.8 eV × (0.268/40000) × 1025 Å³/(ħc = 1973.3 eV Å) = 0.363 Mb, as 1 Å² is 100 Mb. The table's scale differs from the bands' by a constant, and on theirs that row is at 11.04 eV.

With the PAW file's arbitrary constant, the hole changes the energy by (-1318.099) − (-1134.061) = -184.038 eV, and the lowest empty level is at 2.694 eV. So on the scale with that constant, which isn't the photon's energy, the transitions begin at -181.344 eV. This site stands for Na5.

A hole in Na6's 1s shell, on a 3×2×2 mesh. The settings with the hole are below, and then the last cycles without it and with it.

(This output is printed above, under “Core-level photoemission of K7Na7Tl7Ag7Hg8O18, polymorph F1”.)

The transitions use 768 bands on a 3×3×3 mesh, and are amplified 40000 times. These are VASP's rows round the strongest, with the energy in eV on its own scale and ε₂ along xx, yy and zz, cut of the off-diagonal columns, which aren't used:

```
   1050.630902126749      0.164697413949      0.173642480973      0.166269113474
   1050.655908984464      0.183943133216      0.175548939047      0.178884748585
   1050.680915842179      0.197770305459      0.166804248473      0.204403005358
   1050.705922699894      0.200765915404      0.155582337838      0.232443444658
   1050.730929557609      0.202528619734      0.161856426237      0.253752901699
   1050.755936415324      0.213773395414      0.183029128547      0.263865079973
   1050.780943273038      0.232549013313      0.200264153605      0.257365459960
   1050.805950130753      0.242266335840      0.207749339961      0.228635148144
   1050.830956988468      0.231526874421      0.214735626160      0.189823123394
   1050.855963846183      0.205476257044      0.226370768749      0.166795078005
   1050.880970703898      0.171988768613      0.241595307941      0.167625793279
   1050.905977561613      0.140725095538      0.252860999366      0.181006627547
   1050.930984419328      0.125518859366      0.247553470653      0.196550464045
```

In the strongest row the mean of xx, yy and zz is 0.23, so before any further broadening σ = 1050.8 eV × (0.23/40000) × 1025 Å³/(ħc = 1973.3 eV Å) = 0.314 Mb, as 1 Å² is 100 Mb. The table's scale differs from the bands' by a constant, and on theirs that row is at 17.03 eV.

With the PAW file's arbitrary constant, the hole changes the energy by (-1318.786) − (-1134.049) = -184.737 eV, and the lowest empty level is at 2.718 eV. So on the scale with that constant, which isn't the photon's energy, the transitions begin at -182.019 eV. This site stands for Na6.

A hole in Na7's 1s shell, on a 3×2×2 mesh. The settings with the hole are below, and then the last cycles without it and with it.

(This output is printed above, under “Core-level photoemission of K7Na7Tl7Ag7Hg8O18, polymorph F1”.)

The transitions use 768 bands on a 3×3×3 mesh, and are amplified 40000 times. These are VASP's rows round the strongest, with the energy in eV on its own scale and ε₂ along xx, yy and zz, cut of the off-diagonal columns, which aren't used:

```
   1051.232802534435      0.182396707713      0.166695649396      0.121846537412
   1051.257825283743      0.171676291913      0.158662961937      0.111651183255
   1051.282848033051      0.198405630435      0.161024597572      0.117930065593
   1051.307870782359      0.246186834903      0.170265261492      0.142260012728
   1051.332893531668      0.286726204735      0.186534711868      0.172027298465
   1051.357916280976      0.310732348782      0.216657080530      0.196097633733
   1051.382939030284      0.313790762345      0.248210996498      0.201376181103
   1051.407961779593      0.288648321475      0.254644778169      0.179448884938
   1051.432984528901      0.248119552582      0.234793786019      0.144611805001
   1051.458007278209      0.215952967570      0.206789959647      0.120179027411
   1051.483030027517      0.199902420916      0.181941283626      0.117513313686
   1051.508052776825      0.192680319775      0.161548065080      0.130977699065
   1051.533075526134      0.183531991184      0.147252240617      0.146426512290
```

In the strongest row the mean of xx, yy and zz is 0.254, so before any further broadening σ = 1051.4 eV × (0.254/40000) × 1025 Å³/(ħc = 1973.3 eV Å) = 0.347 Mb, as 1 Å² is 100 Mb. The table's scale differs from the bands' by a constant, and on theirs that row is at 17.64 eV.

With the PAW file's arbitrary constant, the hole changes the energy by (-1318.744) − (-1134.062) = -184.683 eV, and the lowest empty level is at 2.788 eV. So on the scale with that constant, which isn't the photon's energy, the transitions begin at -181.895 eV. This site stands for Na7.

A hole in K1's 1s shell, on a 3×2×2 mesh. The settings with the hole are below, and then the last cycles without it and with it.

```
ENCUT = 450
LREAL = Auto
NBANDS = 189
ISMEAR = 0
SIGMA = 0.03
NELECT = 360.0
METAGGA = R2SCAN
ICORELEVEL = 2
CLNT = 3
CLN = 1
CLL = 0
CLZ = 1

       N       E                     dE             d eps       ncg     rms          rms(c)
DAV:   9    -0.113669752887E+04    0.23962E-04   -0.55548E-04  2728   0.678E-02    0.371E-02
DAV:  10    -0.113669753581E+04   -0.69378E-05   -0.92808E-05  1800   0.370E-02
   1 F= -.11366975E+04 E0= -.11366975E+04  d E =-.447485E-19
the core state eigenenergies are
  26-  1s  -3553.2995  2s   -357.8139  2p   -284.7666

       N       E                     dE             d eps       ncg     rms          rms(c)
DAV:  16    -0.115451473290E+04    0.10329E-03   -0.13766E-03  3772   0.122E-01    0.209E-01
DAV:  17    -0.115451474446E+04   -0.11561E-04   -0.42872E-04  3208   0.624E-02
   1 F= -.11545147E+04 E0= -.11545147E+04  d E =-.180240E-36
```

The transitions use 768 bands on a 3×3×3 mesh, and are amplified 500000 times. These are VASP's rows round the strongest, with the energy in eV on its own scale and ε₂ along xx, yy and zz, cut of the off-diagonal columns, which aren't used:

```
   3544.168997092844      0.165674189733      0.277850633360      0.206606024116
   3544.193540923377      0.173664693672      0.260933818480      0.195507679295
   3544.218084753911      0.201990621499      0.260796591413      0.222276816428
   3544.242628584445      0.232372530616      0.268158692261      0.278896266374
   3544.267172414979      0.257873188258      0.267416620123      0.330767461550
   3544.291716245513      0.279072802577      0.265397221510      0.345629524422
   3544.316260076047      0.281315326836      0.278680539910      0.330198598148
   3544.340803906580      0.256739113225      0.297321336571      0.319469762345
   3544.365347737114      0.222034045137      0.293094390531      0.323696433978
   3544.389891567648      0.196526566829      0.265904631395      0.328381761837
   3544.414435398182      0.182088431671      0.242694930418      0.329824984191
   3544.438979228716      0.173200513079      0.242373317334      0.336795328597
   3544.463523059249      0.166094430488      0.263321806499      0.354826614247
```

In the strongest row the mean of xx, yy and zz is 0.297, so before any further broadening σ = 3544.3 eV × (0.297/500000) × 1025 Å³/(ħc = 1973.3 eV Å) = 0.109 Mb, as 1 Å² is 100 Mb. The table's scale differs from the bands' by a constant, and on theirs that row is at 20.11 eV.

With the PAW file's arbitrary constant, the hole changes the energy by (-1154.515) − (-1136.698) = -17.817 eV, and the lowest empty level is at 2.785 eV. So on the scale with that constant, which isn't the photon's energy, the transitions begin at -15.032 eV. This site stands for K1.

A hole in K2's 1s shell, on a 3×2×2 mesh. The settings with the hole are below, and then the last cycles without it and with it.

```
ENCUT = 450
LREAL = Auto
NBANDS = 189
ISMEAR = 0
SIGMA = 0.03
NELECT = 360.0
METAGGA = R2SCAN
ICORELEVEL = 2
CLNT = 3
CLN = 1
CLL = 0
CLZ = 1

       N       E                     dE             d eps       ncg     rms          rms(c)
DAV:   8    -0.113666755806E+04   -0.16008E-04   -0.68467E-04  3856   0.933E-02    0.742E-02
DAV:   9    -0.113666752893E+04    0.29128E-04   -0.51248E-04  2710   0.653E-02
   1 F= -.11366675E+04 E0= -.11366675E+04  d E =-.508596E-27
the core state eigenenergies are
  26-  1s  -3553.0026  2s   -357.5173  2p   -284.4701

       N       E                     dE             d eps       ncg     rms          rms(c)
DAV:  15    -0.115468338918E+04    0.16095E-04   -0.11454E-03  3568   0.897E-02    0.119E-01
DAV:  16    -0.115468336663E+04    0.22546E-04   -0.15628E-04  2264   0.458E-02
   1 F= -.11546834E+04 E0= -.11546834E+04  d E =-.402425E-35
```

The transitions use 768 bands on a 3×3×3 mesh, and are amplified 500000 times. These are VASP's rows round the strongest, with the energy in eV on its own scale and ε₂ along xx, yy and zz, cut of the off-diagonal columns, which aren't used:

```
   3533.746983582148      0.200590854791      0.200743450037      0.317534418454
   3533.771523038646      0.186577608900      0.237643844663      0.255024452799
   3533.796062495144      0.163898180922      0.271914649534      0.215064128464
   3533.820601951642      0.151094061248      0.292558330442      0.236842505144
   3533.845141408141      0.161928095577      0.317868347178      0.307883833887
   3533.869680864639      0.188585399535      0.345199762599      0.372989008482
   3533.894220321137      0.201251848234      0.350759318697      0.378267103532
   3533.918759777635      0.181790360909      0.325975486054      0.325468646453
   3533.943299234134      0.148563440191      0.275824700527      0.260250698987
   3533.967838690632      0.140835185849      0.220781942315      0.215118120453
   3533.992378147130      0.177852482155      0.203578905666      0.208014776156
   3534.016917603628      0.228614421114      0.240256026157      0.251992134146
   3534.041457060127      0.240574783596      0.288130875479      0.316738914989
```

In the strongest row the mean of xx, yy and zz is 0.31, so before any further broadening σ = 3533.9 eV × (0.31/500000) × 1025 Å³/(ħc = 1973.3 eV Å) = 0.114 Mb, as 1 Å² is 100 Mb. The table's scale differs from the bands' by a constant, and on theirs that row is at 9.68 eV.

With the PAW file's arbitrary constant, the hole changes the energy by (-1154.683) − (-1136.668) = -18.016 eV, and the lowest empty level is at 3.039 eV. So on the scale with that constant, which isn't the photon's energy, the transitions begin at -14.976 eV. This site stands for K2.

A hole in K3's 1s shell, on a 3×2×2 mesh. The settings with the hole are below, and then the last cycles without it and with it.

```
ENCUT = 450
LREAL = Auto
NBANDS = 189
ISMEAR = 0
SIGMA = 0.03
NELECT = 360.0
METAGGA = R2SCAN
ICORELEVEL = 2
CLNT = 3
CLN = 1
CLL = 0
CLZ = 1

       N       E                     dE             d eps       ncg     rms          rms(c)
DAV:   9    -0.113667686697E+04    0.64367E-04   -0.67101E-04  2912   0.741E-02    0.446E-02
DAV:  10    -0.113667687110E+04   -0.41280E-05   -0.13485E-04  1984   0.407E-02
   1 F= -.11366769E+04 E0= -.11366769E+04  d E =-.115878E-16
the core state eigenenergies are
  26-  1s  -3552.5027  2s   -357.0153  2p   -283.9683

       N       E                     dE             d eps       ncg     rms          rms(c)
DAV:  15    -0.115510076312E+04    0.96834E-04   -0.29248E-03  4112   0.169E-01    0.197E-01
DAV:  16    -0.115510080596E+04   -0.42840E-04   -0.51299E-04  3376   0.854E-02
   1 F= -.11551008E+04 E0= -.11551008E+04  d E =-.905219E-24
```

The transitions use 768 bands on a 3×3×3 mesh, and are amplified 500000 times. These are VASP's rows round the strongest, with the energy in eV on its own scale and ε₂ along xx, yy and zz, cut of the off-diagonal columns, which aren't used:

```
   3538.382342136363      0.361917573348      0.145230932316      0.171703973739
   3538.406863363246      0.347303687949      0.128919566506      0.163013845476
   3538.431384590129      0.331122742828      0.130104605647      0.170398773375
   3538.455905817012      0.356485305329      0.144823613864      0.197480991155
   3538.480427043895      0.444499102350      0.158928353134      0.231302485410
   3538.504948270779      0.563215124738      0.169760691503      0.251067943482
   3538.529469497661      0.628724615930      0.185583559543      0.240261639075
   3538.553990724545      0.582070880134      0.198238633151      0.203369324232
   3538.578511951428      0.462317116818      0.195619527114      0.165000354782
   3538.603033178311      0.353214897539      0.189144383819      0.150197765617
   3538.627554405194      0.290846968037      0.191694241496      0.165940080339
   3538.652075632077      0.261726597499      0.197336271048      0.198295940658
   3538.676596858960      0.246511100811      0.197232319555      0.221094909546
```

In the strongest row the mean of xx, yy and zz is 0.352, so before any further broadening σ = 3538.5 eV × (0.352/500000) × 1025 Å³/(ħc = 1973.3 eV Å) = 0.129 Mb, as 1 Å² is 100 Mb. The table's scale differs from the bands' by a constant, and on theirs that row is at 14.32 eV.

With the PAW file's arbitrary constant, the hole changes the energy by (-1155.101) − (-1136.677) = -18.424 eV, and the lowest empty level is at 2.937 eV. So on the scale with that constant, which isn't the photon's energy, the transitions begin at -15.487 eV. This site stands for K3.

A hole in K4's 1s shell, on a 3×2×2 mesh. The settings with the hole are below, and then the last cycles without it and with it.

```
ENCUT = 450
LREAL = Auto
NBANDS = 189
ISMEAR = 0
SIGMA = 0.03
NELECT = 360.0
METAGGA = R2SCAN
ICORELEVEL = 2
CLNT = 3
CLN = 1
CLL = 0
CLZ = 1

       N       E                     dE             d eps       ncg     rms          rms(c)
DAV:   9    -0.113666848257E+04    0.41897E-04   -0.62116E-04  2794   0.715E-02    0.414E-02
DAV:  10    -0.113666848583E+04   -0.32630E-05   -0.11265E-04  1872   0.392E-02
   1 F= -.11366685E+04 E0= -.11366685E+04  d E =-.392826E-29
the core state eigenenergies are
  26-  1s  -3552.6270  2s   -357.1405  2p   -284.0934

       N       E                     dE             d eps       ncg     rms          rms(c)
DAV:  15    -0.115495130285E+04    0.38273E-04   -0.24671E-03  3640   0.128E-01    0.464E-01
DAV:  16    -0.115495130255E+04    0.30194E-06   -0.42679E-04  3296   0.696E-02
   1 F= -.11549513E+04 E0= -.11549513E+04  d E =-.254656E-13
```

The transitions use 768 bands on a 3×3×3 mesh, and are amplified 500000 times. These are VASP's rows round the strongest, with the energy in eV on its own scale and ε₂ along xx, yy and zz, cut of the off-diagonal columns, which aren't used:

```
   3537.528394784767      0.202991790847      0.306357310753      0.317542996822
   3537.552926168129      0.214752329922      0.283533115770      0.311087738278
   3537.577457551492      0.219318697579      0.260836916095      0.300116885631
   3537.601988934854      0.205685970194      0.274077753503      0.298360475523
   3537.626520318217      0.190976365215      0.327353550024      0.318258144637
   3537.651051701579      0.194619070509      0.383704468968      0.360162170358
   3537.675583084942      0.208192270599      0.403966998768      0.400635653347
   3537.700114468304      0.202803014891      0.371069890514      0.396288193111
   3537.724645851667      0.173663192074      0.306790836104      0.341672054454
   3537.749177235029      0.151122104322      0.267102923949      0.291118286432
   3537.773708618392      0.159850541119      0.281088574744      0.290652867335
   3537.798240001754      0.192452629301      0.326383723626      0.332085450432
   3537.822771385117      0.218866629146      0.361005237472      0.359889231090
```

In the strongest row the mean of xx, yy and zz is 0.338, so before any further broadening σ = 3537.7 eV × (0.338/500000) × 1025 Å³/(ħc = 1973.3 eV Å) = 0.124 Mb, as 1 Å² is 100 Mb. The table's scale differs from the bands' by a constant, and on theirs that row is at 13.46 eV.

With the PAW file's arbitrary constant, the hole changes the energy by (-1154.951) − (-1136.668) = -18.283 eV, and the lowest empty level is at 3.075 eV. So on the scale with that constant, which isn't the photon's energy, the transitions begin at -15.208 eV. This site stands for K4.

A hole in K5's 1s shell, on a 3×2×2 mesh. The settings with the hole are below, and then the last cycles without it and with it.

```
ENCUT = 450
LREAL = Auto
NBANDS = 189
ISMEAR = 0
SIGMA = 0.03
NELECT = 360.0
METAGGA = R2SCAN
ICORELEVEL = 2
CLNT = 3
CLN = 1
CLL = 0
CLZ = 1

       N       E                     dE             d eps       ncg     rms          rms(c)
DAV:   9    -0.113666541141E+04    0.66110E-04   -0.74177E-04  3146   0.754E-02    0.483E-02
DAV:  10    -0.113666541032E+04    0.10928E-05   -0.13900E-04  2024   0.401E-02
   1 F= -.11366654E+04 E0= -.11366654E+04  d E =-.181881E-24
the core state eigenenergies are
  26-  1s  -3552.8364  2s   -357.3494  2p   -284.3024

       N       E                     dE             d eps       ncg     rms          rms(c)
DAV:  15    -0.115479791952E+04    0.82340E-04   -0.19894E-03  3848   0.133E-01    0.140E-01
DAV:  16    -0.115479793031E+04   -0.10793E-04   -0.29021E-04  2736   0.643E-02
   1 F= -.11547979E+04 E0= -.11547979E+04  d E =-.368562E-12
```

The transitions use 768 bands on a 3×3×3 mesh, and are amplified 500000 times. These are VASP's rows round the strongest, with the energy in eV on its own scale and ε₂ along xx, yy and zz, cut of the off-diagonal columns, which aren't used:

```
   3537.075130224989      0.206567481555      0.229168720069      0.345830795803
   3537.099665765692      0.220684391909      0.193264257989      0.285678151409
   3537.124201306396      0.246605710735      0.190559587542      0.259477547233
   3537.148736847099      0.276932311667      0.232779607406      0.285309560527
   3537.173272387802      0.294738516959      0.312775283533      0.349041044351
   3537.197807928505      0.287688498644      0.398567652954      0.398264858322
   3537.222343469209      0.268231511205      0.452315034227      0.400747783124
   3537.246879009912      0.258445270428      0.461153451719      0.382964713105
   3537.271414550616      0.262615365565      0.429549921734      0.373399230000
   3537.295950091319      0.274618140186      0.370586738725      0.364883328600
   3537.320485632022      0.287851755187      0.314871878001      0.342123876020
   3537.345021172725      0.285782969998      0.291263534909      0.304924443893
   3537.369556713429      0.266526192062      0.309352672562      0.275642126200
```

In the strongest row the mean of xx, yy and zz is 0.374, so before any further broadening σ = 3537.2 eV × (0.374/500000) × 1025 Å³/(ħc = 1973.3 eV Å) = 0.137 Mb, as 1 Å² is 100 Mb. The table's scale differs from the bands' by a constant, and on theirs that row is at 13.01 eV.

With the PAW file's arbitrary constant, the hole changes the energy by (-1154.798) − (-1136.665) = -18.133 eV, and the lowest empty level is at 2.977 eV. So on the scale with that constant, which isn't the photon's energy, the transitions begin at -15.155 eV. This site stands for K5.

A hole in K6's 1s shell, on a 3×2×2 mesh. The settings with the hole are below, and then the last cycles without it and with it.

```
ENCUT = 450
LREAL = Auto
NBANDS = 189
ISMEAR = 0
SIGMA = 0.03
NELECT = 360.0
METAGGA = R2SCAN
ICORELEVEL = 2
CLNT = 3
CLN = 1
CLL = 0
CLZ = 1

       N       E                     dE             d eps       ncg     rms          rms(c)
DAV:   8    -0.113672222505E+04   -0.20139E-04   -0.95954E-04  3904   0.107E-01    0.829E-02
DAV:   9    -0.113672217502E+04    0.50031E-04   -0.51691E-04  2758   0.638E-02
   1 F= -.11367222E+04 E0= -.11367222E+04  d E =-.218073E-11
the core state eigenenergies are
  26-  1s  -3552.3650  2s   -356.8907  2p   -283.8424

       N       E                     dE             d eps       ncg     rms          rms(c)
DAV:  15    -0.115531656711E+04    0.39837E-04   -0.68558E-04  3512   0.101E-01    0.725E-02
DAV:  16    -0.115531658390E+04   -0.16796E-04   -0.20084E-04  2608   0.427E-02
   1 F= -.11553166E+04 E0= -.11553166E+04  d E =-.906664E-25
```

The transitions use 768 bands on a 3×3×3 mesh, and are amplified 500000 times. These are VASP's rows round the strongest, with the energy in eV on its own scale and ε₂ along xx, yy and zz, cut of the off-diagonal columns, which aren't used:

```
   3542.479673366069      0.320851525068      0.320559999058      0.126866275244
   3542.504188257487      0.316124973925      0.308135558770      0.139946987392
   3542.528703148905      0.307794351254      0.311194176036      0.159273359261
   3542.553218040323      0.312064352028      0.355015457413      0.181118806126
   3542.577732931741      0.334534378761      0.399196471395      0.202512321330
   3542.602247823159      0.368763151484      0.409265970332      0.221128345812
   3542.626762714577      0.388258329128      0.392023242778      0.223756619541
   3542.651277605995      0.372186134535      0.361407497327      0.197441679707
   3542.675792497413      0.361948282023      0.336512595824      0.165247008644
   3542.700307388831      0.411897236746      0.328233468175      0.160737451174
   3542.724822280250      0.486660082806      0.323265698839      0.175442360400
   3542.749337171667      0.503340987265      0.311666719177      0.178324946718
   3542.773852063086      0.459653293187      0.305089510276      0.162637379109
```

In the strongest row the mean of xx, yy and zz is 0.335, so before any further broadening σ = 3542.6 eV × (0.335/500000) × 1025 Å³/(ħc = 1973.3 eV Å) = 0.123 Mb, as 1 Å² is 100 Mb. The table's scale differs from the bands' by a constant, and on theirs that row is at 18.42 eV.

With the PAW file's arbitrary constant, the hole changes the energy by (-1155.317) − (-1136.722) = -18.594 eV, and the lowest empty level is at 2.882 eV. So on the scale with that constant, which isn't the photon's energy, the transitions begin at -15.713 eV. This site stands for K6.

A hole in K7's 1s shell, on a 3×2×2 mesh. The settings with the hole are below, and then the last cycles without it and with it.

```
ENCUT = 450
LREAL = Auto
NBANDS = 189
ISMEAR = 0
SIGMA = 0.03
NELECT = 360.0
METAGGA = R2SCAN
ICORELEVEL = 2
CLNT = 3
CLN = 1
CLL = 0
CLZ = 1

       N       E                     dE             d eps       ncg     rms          rms(c)
DAV:   8    -0.113666202853E+04    0.87926E-06   -0.82793E-04  3944   0.103E-01    0.739E-02
DAV:   9    -0.113666199466E+04    0.33874E-04   -0.48570E-04  2876   0.625E-02
   1 F= -.11366620E+04 E0= -.11366620E+04  d E =-.824913E-19
the core state eigenenergies are
  26-  1s  -3553.4981  2s   -358.0020  2p   -284.9559

       N       E                     dE             d eps       ncg     rms          rms(c)
DAV:  15    -0.115409122773E+04   -0.97418E-04   -0.80094E-04  3720   0.803E-02    0.970E-02
DAV:  16    -0.115409119340E+04    0.34325E-04   -0.26567E-04  2634   0.608E-02
   1 F= -.11540912E+04 E0= -.11540912E+04  d E =-.228746E-25
```

The transitions use 768 bands on a 3×3×3 mesh, and are amplified 500000 times. These are VASP's rows round the strongest, with the energy in eV on its own scale and ε₂ along xx, yy and zz, cut of the off-diagonal columns, which aren't used:

```
   3539.768317183540      0.337504049040      0.141400839096      0.178121010299
   3539.792891667109      0.344249895576      0.137253892982      0.168693407568
   3539.817466150676      0.348114445597      0.144335497865      0.185046602810
   3539.842040634245      0.374278742777      0.145214849465      0.202727317668
   3539.866615117813      0.440699445267      0.138797321580      0.208009181966
   3539.891189601381      0.515482920353      0.138172146399      0.209689399242
   3539.915764084949      0.536914744001      0.146213145620      0.217825227786
   3539.940338568517      0.498576782214      0.154821208380      0.227475500128
   3539.964913052086      0.439437588810      0.153362768777      0.222963146140
   3539.989487535654      0.395699493138      0.140899988026      0.204978704818
   3540.014062019222      0.395539380592      0.128671445035      0.197938076499
   3540.038636502790      0.428269656327      0.125192646960      0.214311781646
   3540.063210986358      0.443841909500      0.130144102418      0.232932516426
```

In the strongest row the mean of xx, yy and zz is 0.3, so before any further broadening σ = 3539.9 eV × (0.3/500000) × 1025 Å³/(ħc = 1973.3 eV Å) = 0.11 Mb, as 1 Å² is 100 Mb. The table's scale differs from the bands' by a constant, and on theirs that row is at 15.70 eV.

With the PAW file's arbitrary constant, the hole changes the energy by (-1154.091) − (-1136.662) = -17.429 eV, and the lowest empty level is at 2.791 eV. So on the scale with that constant, which isn't the photon's energy, the transitions begin at -14.638 eV. This site stands for K7.

A hole in Ag1's 1s shell, on a 3×2×2 mesh. The settings with the hole are below, and then the last cycles without it and with it.

```
ENCUT = 450
LREAL = Auto
NBANDS = 192
ISMEAR = 0
SIGMA = 0.03
NELECT = 366.0
METAGGA = R2SCAN
ICORELEVEL = 2
CLNT = 4
CLN = 1
CLL = 0
CLZ = 1

       N       E                     dE             d eps       ncg     rms          rms(c)
DAV:   8    -0.113202339389E+04    0.32138E-03   -0.51186E-03  4616   0.296E-01    0.585E-02
DAV:   9    -0.113202343686E+04   -0.42979E-04   -0.52050E-04  3760   0.910E-02
   1 F= -.11320234E+04 E0= -.11320234E+04  d E =-.360174E-67
the core state eigenenergies are
  33-  1s -25430.0019  2s  -3763.5043  2p  -3381.1680  3s   -696.2789  3p   -569.4472
       3d   -369.3854

       N       E                     dE             d eps       ncg     rms          rms(c)
DAV:  13    -0.111936465342E+04    0.12435E-04   -0.99612E-04  3568   0.913E-02    0.395E-02
DAV:  14    -0.111936465049E+04    0.29342E-05   -0.29605E-04  2984   0.543E-02
   1 F= -.11193647E+04 E0= -.11193647E+04  d E =-.431303E-21
```

The transitions use 768 bands on a 3×3×3 mesh, and are amplified 2e+07 times. These are VASP's rows round the strongest, with the energy in eV on its own scale and ε₂ along xx, yy and zz, cut of the off-diagonal columns, which aren't used:

```
  25324.718260220656      0.081851689926      0.093150596474      0.414348351354
  25324.743804007961      0.067628990944      0.092928525949      0.380461985883
  25324.769347795267      0.050023077781      0.088133678062      0.328327946110
  25324.794891582573      0.041596880117      0.082324675804      0.330214065115
  25324.820435369878      0.056563270582      0.094133816114      0.440495654704
  25324.845979157184      0.094608373373      0.126902343253      0.611324107024
  25324.871522944490      0.127099895431      0.160847348737      0.703744458497
  25324.897066731795      0.118234672292      0.164566785686      0.602545268600
  25324.922610519101      0.077851414815      0.128569615002      0.391039632533
  25324.948154306407      0.048487159211      0.086184075289      0.261567941244
  25324.973698093712      0.045796235611      0.066891091600      0.267719805090
  25324.999241881018      0.059142413089      0.065810157185      0.341163863187
  25325.024785668324      0.079502864151      0.073842583773      0.436130944162
```

In the strongest row the mean of xx, yy and zz is 0.331, so before any further broadening σ = 25324.9 eV × (0.331/2e+07) × 1025 Å³/(ħc = 1973.3 eV Å) = 0.0217 Mb, as 1 Å² is 100 Mb. The table's scale differs from the bands' by a constant, and on theirs that row is at 3.15 eV.

With the PAW file's arbitrary constant, the hole changes the energy by (-1119.365) − (-1132.023) = 12.659 eV, and the lowest empty level is at 2.702 eV. So on the scale with that constant, which isn't the photon's energy, the transitions begin at 15.361 eV. This site stands for Ag1.

A hole in Ag2's 1s shell, on a 3×2×2 mesh. The settings with the hole are below, and then the last cycles without it and with it.

```
ENCUT = 450
LREAL = Auto
NBANDS = 192
ISMEAR = 0
SIGMA = 0.03
NELECT = 366.0
METAGGA = R2SCAN
ICORELEVEL = 2
CLNT = 4
CLN = 1
CLL = 0
CLZ = 1

       N       E                     dE             d eps       ncg     rms          rms(c)
DAV:   8    -0.113201983428E+04    0.27737E-04   -0.18625E-03  4328   0.136E-01    0.532E-02
DAV:   9    -0.113201985186E+04   -0.17581E-04   -0.17666E-04  2352   0.917E-02
   1 F= -.11320199E+04 E0= -.11320199E+04  d E =-.534902E-69
the core state eigenenergies are
  33-  1s -25429.8669  2s  -3763.3623  2p  -3381.0265  3s   -696.1333  3p   -569.3016
       3d   -369.2397

       N       E                     dE             d eps       ncg     rms          rms(c)
DAV:  12    -0.111946878052E+04   -0.52347E-05   -0.77612E-04  3728   0.108E-01    0.665E-02
DAV:  13    -0.111946878228E+04   -0.17561E-05   -0.26919E-04  2664   0.709E-02
   1 F= -.11194688E+04 E0= -.11194688E+04  d E =-.102524E-29
```

The transitions use 768 bands on a 3×3×3 mesh, and are amplified 2e+07 times. These are VASP's rows round the strongest, with the energy in eV on its own scale and ε₂ along xx, yy and zz, cut of the off-diagonal columns, which aren't used:

```
  25325.822933156185      0.414080765672      0.136165699015      0.058326736963
  25325.848475463361      0.364411636908      0.095359015923      0.042337349966
  25325.874017770533      0.303678681204      0.064780702715      0.033791263951
  25325.899560077709      0.297637659703      0.064833848149      0.043422986634
  25325.925102384881      0.403800763105      0.098243362960      0.066134761378
  25325.950644692053      0.567450357219      0.147020159500      0.085141361219
  25325.976186999229      0.627497651060      0.171087734580      0.084941697287
  25326.001729306401      0.539881498245      0.151708861821      0.071850526880
  25326.027271613577      0.423079546559      0.112674238744      0.063345924634
  25326.052813920749      0.377075378243      0.080941636937      0.063726956643
  25326.078356227925      0.400370039036      0.066044485725      0.073272570557
  25326.103898535097      0.408988096681      0.066413842434      0.089808019880
  25326.129440842269      0.331615070448      0.072272629348      0.098849896829
```

In the strongest row the mean of xx, yy and zz is 0.295, so before any further broadening σ = 25326.0 eV × (0.295/2e+07) × 1025 Å³/(ħc = 1973.3 eV Å) = 0.0194 Mb, as 1 Å² is 100 Mb. The table's scale differs from the bands' by a constant, and on theirs that row is at 4.26 eV.

With the PAW file's arbitrary constant, the hole changes the energy by (-1119.469) − (-1132.020) = 12.551 eV, and the lowest empty level is at 2.603 eV. So on the scale with that constant, which isn't the photon's energy, the transitions begin at 15.154 eV. This site stands for Ag2.

A hole in Ag3's 1s shell, on a 3×2×2 mesh. The settings with the hole are below, and then the last cycles without it and with it.

```
ENCUT = 450
LREAL = Auto
NBANDS = 192
ISMEAR = 0
SIGMA = 0.03
NELECT = 366.0
METAGGA = R2SCAN
ICORELEVEL = 2
CLNT = 4
CLN = 1
CLL = 0
CLZ = 1

       N       E                     dE             d eps       ncg     rms          rms(c)
DAV:   9    -0.113201422623E+04   -0.37852E-05   -0.67021E-04  3992   0.806E-02    0.372E-02
DAV:  10    -0.113201422976E+04   -0.35342E-05   -0.82973E-05  1928   0.390E-02
   1 F= -.11320142E+04 E0= -.11320142E+04  d E =-.149553E-70
the core state eigenenergies are
  33-  1s -25429.6417  2s  -3763.1337  2p  -3380.7979  3s   -695.9083  3p   -569.0765
       3d   -369.0141

       N       E                     dE             d eps       ncg     rms          rms(c)
DAV:  13    -0.111967001595E+04    0.81612E-04   -0.59912E-04  3416   0.899E-02    0.592E-02
DAV:  14    -0.111966999945E+04    0.16499E-04   -0.43459E-04  3016   0.671E-02
   1 F= -.11196700E+04 E0= -.11196700E+04  d E =-.778416E-16
```

The transitions use 768 bands on a 3×3×3 mesh, and are amplified 2e+07 times. These are VASP's rows round the strongest, with the energy in eV on its own scale and ε₂ along xx, yy and zz, cut of the off-diagonal columns, which aren't used:

```
  25324.723134810254      0.137921272357      0.017147020214      0.111278996659
  25324.748677102525      0.133727839835      0.016671208335      0.109360921840
  25324.774219394796      0.121176155940      0.018501394131      0.174704066992
  25324.799761687067      0.101367318999      0.018951349686      0.302043830340
  25324.825303979338      0.087071784706      0.020256086685      0.492948930795
  25324.850846271609      0.084509796466      0.023609630525      0.692283937546
  25324.876388563880      0.076807128145      0.024091453636      0.751319504172
  25324.901930856155      0.056741944626      0.020569925998      0.608317822703
  25324.927473148426      0.042777996037      0.019569558268      0.400059656697
  25324.953015440697      0.050045224843      0.023832612321      0.273654553705
  25324.978557732968      0.073412046996      0.028836930262      0.237172383259
  25325.004100025239      0.096746852376      0.032012949421      0.229602629029
  25325.029642317510      0.104467995503      0.035137981258      0.210169724167
```

In the strongest row the mean of xx, yy and zz is 0.284, so before any further broadening σ = 25324.9 eV × (0.284/2e+07) × 1025 Å³/(ħc = 1973.3 eV Å) = 0.0187 Mb, as 1 Å² is 100 Mb. The table's scale differs from the bands' by a constant, and on theirs that row is at 3.16 eV.

With the PAW file's arbitrary constant, the hole changes the energy by (-1119.670) − (-1132.014) = 12.344 eV, and the lowest empty level is at 2.621 eV. So on the scale with that constant, which isn't the photon's energy, the transitions begin at 14.965 eV. This site stands for Ag3.

A hole in Ag4's 1s shell, on a 3×2×2 mesh. The settings with the hole are below, and then the last cycles without it and with it.

```
ENCUT = 450
LREAL = Auto
NBANDS = 192
ISMEAR = 0
SIGMA = 0.03
NELECT = 366.0
METAGGA = R2SCAN
ICORELEVEL = 2
CLNT = 4
CLN = 1
CLL = 0
CLZ = 1

       N       E                     dE             d eps       ncg     rms          rms(c)
DAV:   8    -0.113201952915E+04   -0.19181E-04   -0.12163E-03  3976   0.107E-01    0.549E-02
DAV:   9    -0.113201952794E+04    0.12056E-05   -0.18868E-04  2440   0.880E-02
   1 F= -.11320195E+04 E0= -.11320195E+04  d E =-.798181E-68
the core state eigenenergies are
  33-  1s -25430.0359  2s  -3763.5497  2p  -3381.2131  3s   -696.3201  3p   -569.4885
       3d   -369.4276

       N       E                     dE             d eps       ncg     rms          rms(c)
DAV:  12    -0.111935208926E+04    0.65843E-04   -0.10481E-03  3384   0.962E-02    0.837E-02
DAV:  13    -0.111935207960E+04    0.96633E-05   -0.43465E-04  3008   0.696E-02
   1 F= -.11193521E+04 E0= -.11193521E+04  d E =-.351554E-14
```

The transitions use 768 bands on a 3×3×3 mesh, and are amplified 2e+07 times. These are VASP's rows round the strongest, with the energy in eV on its own scale and ε₂ along xx, yy and zz, cut of the off-diagonal columns, which aren't used:

```
  25324.600583694737      0.235459366240      0.087162536292      0.154088360669
  25324.626127840624      0.336173823153      0.155393693376      0.192239515127
  25324.651671986507      0.376111712451      0.212970907706      0.224192057281
  25324.677216132393      0.306240272482      0.210770552338      0.210626874333
  25324.702760278280      0.245089589013      0.195604893186      0.198807023832
  25324.728304424163      0.289440763775      0.254049462275      0.246420949276
  25324.753848570050      0.357914956833      0.351915341350      0.301461015260
  25324.779392715936      0.338517806762      0.364535897755      0.276504871332
  25324.804936861819      0.254797867786      0.278848450074      0.188912157169
  25324.830481007706      0.181633904058      0.193969519384      0.113983537176
  25324.856025153593      0.127683267946      0.143227515308      0.071075575251
  25324.881569299476      0.074842751645      0.092232414738      0.039995273269
  25324.907113445362      0.031368386188      0.041506472004      0.016252193586
```

In the strongest row the mean of xx, yy and zz is 0.337, so before any further broadening σ = 25324.8 eV × (0.337/2e+07) × 1025 Å³/(ħc = 1973.3 eV Å) = 0.0222 Mb, as 1 Å² is 100 Mb. The table's scale differs from the bands' by a constant, and on theirs that row is at 3.03 eV.

With the PAW file's arbitrary constant, the hole changes the energy by (-1119.352) − (-1132.020) = 12.667 eV, and the lowest empty level is at 2.529 eV. So on the scale with that constant, which isn't the photon's energy, the transitions begin at 15.196 eV. This site stands for Ag4.

A hole in Ag5's 1s shell, on a 3×2×2 mesh. The settings with the hole are below, and then the last cycles without it and with it.

```
ENCUT = 450
LREAL = Auto
NBANDS = 192
ISMEAR = 0
SIGMA = 0.03
NELECT = 366.0
METAGGA = R2SCAN
ICORELEVEL = 2
CLNT = 4
CLN = 1
CLL = 0
CLZ = 1

       N       E                     dE             d eps       ncg     rms          rms(c)
DAV:   9    -0.113200960663E+04   -0.42787E-04   -0.90854E-04  4360   0.119E-01    0.443E-02
DAV:  10    -0.113200960224E+04    0.43866E-05   -0.12676E-04  2088   0.450E-02
   1 F= -.11320096E+04 E0= -.11320096E+04  d E =-.993624E-65
the core state eigenenergies are
  33-  1s -25430.4345  2s  -3763.9558  2p  -3381.6189  3s   -696.7255  3p   -569.8939
       3d   -369.8335

       N       E                     dE             d eps       ncg     rms          rms(c)
DAV:  13    -0.111902589455E+04    0.11382E-03   -0.65174E-04  3560   0.112E-01    0.555E-02
DAV:  14    -0.111902587928E+04    0.15271E-04   -0.14436E-04  1984   0.435E-02
   1 F= -.11190259E+04 E0= -.11190259E+04  d E =-.181379E-25
```

The transitions use 768 bands on a 3×3×3 mesh, and are amplified 2e+07 times. These are VASP's rows round the strongest, with the energy in eV on its own scale and ε₂ along xx, yy and zz, cut of the off-diagonal columns, which aren't used:

```
  25324.478331953240      0.261789382068      0.074841753646      0.106020542825
  25324.503877956206      0.338424916867      0.084146536081      0.054132933564
  25324.529423959168      0.407964555793      0.101414194842      0.034373752759
  25324.554969962133      0.500664288787      0.129362692300      0.039496931030
  25324.580515965099      0.633804690331      0.172132932255      0.059886316102
  25324.606061968065      0.771685925855      0.224978694887      0.078284217280
  25324.631607971030      0.859604235228      0.276452198566      0.079982300688
  25324.657153973996      0.845105478762      0.296999790290      0.065943019458
  25324.682699976958      0.674063070915      0.246864322371      0.046047097900
  25324.708245979924      0.402750504148      0.152296811400      0.028718750611
  25324.733791982890      0.197386483625      0.092448068565      0.022409370317
  25324.759337985855      0.140897965535      0.101900752544      0.036711465843
  25324.784883988821      0.180624429810      0.168591181923      0.077235379937
```

In the strongest row the mean of xx, yy and zz is 0.405, so before any further broadening σ = 25324.6 eV × (0.405/2e+07) × 1025 Å³/(ħc = 1973.3 eV Å) = 0.0267 Mb, as 1 Å² is 100 Mb. The table's scale differs from the bands' by a constant, and on theirs that row is at 2.91 eV.

With the PAW file's arbitrary constant, the hole changes the energy by (-1119.026) − (-1132.010) = 12.984 eV, and the lowest empty level is at 2.480 eV. So on the scale with that constant, which isn't the photon's energy, the transitions begin at 15.464 eV. This site stands for Ag5.

A hole in Ag6's 1s shell, on a 3×2×2 mesh. The settings with the hole are below, and then the last cycles without it and with it.

```
ENCUT = 450
LREAL = Auto
NBANDS = 192
ISMEAR = 0
SIGMA = 0.03
NELECT = 366.0
METAGGA = R2SCAN
ICORELEVEL = 2
CLNT = 4
CLN = 1
CLL = 0
CLZ = 1

       N       E                     dE             d eps       ncg     rms          rms(c)
DAV:   8    -0.113201575507E+04   -0.37022E-04   -0.56468E-04  3456   0.104E-01    0.417E-02
DAV:   9    -0.113201576868E+04   -0.13610E-04   -0.10051E-04  1944   0.510E-02
   1 F= -.11320158E+04 E0= -.11320158E+04  d E =-.232811E-11
the core state eigenenergies are
  33-  1s -25429.8926  2s  -3763.4061  2p  -3381.0693  3s   -696.1767  3p   -569.3450
       3d   -369.2843

       N       E                     dE             d eps       ncg     rms          rms(c)
DAV:  12    -0.111954533164E+04   -0.15122E-04   -0.54933E-04  3552   0.848E-02    0.126E-01
DAV:  13    -0.111954530884E+04    0.22794E-04   -0.11916E-04  1896   0.466E-02
   1 F= -.11195453E+04 E0= -.11195453E+04  d E =-.337403E-16
```

The transitions use 768 bands on a 3×3×3 mesh, and are amplified 2e+07 times. These are VASP's rows round the strongest, with the energy in eV on its own scale and ε₂ along xx, yy and zz, cut of the off-diagonal columns, which aren't used:

```
  25338.681513991291      0.230865134189      0.245900373067      0.163920992836
  25338.707055127070      0.221263323455      0.236111011875      0.144920552100
  25338.732596262846      0.215806317012      0.225338604238      0.153451918186
  25338.758137398625      0.242186597266      0.227842737421      0.182616141711
  25338.783678534401      0.292307028505      0.248199235686      0.213288047358
  25338.809219670180      0.329454209804      0.279563885973      0.235217307650
  25338.834760805956      0.323384164685      0.304634938425      0.246604162522
  25338.860301941731      0.276362713517      0.292704246917      0.238503239621
  25338.885843077511      0.220195952353      0.234104949885      0.210015062627
  25338.911384213287      0.189771360004      0.171610000450      0.184673199156
  25338.936925349066      0.188699146882      0.150620198670      0.179950928325
  25338.962466484842      0.192208497092      0.164929841429      0.184900428001
  25338.988007620621      0.183031448115      0.179144801846      0.183082961850
```

In the strongest row the mean of xx, yy and zz is 0.292, so before any further broadening σ = 25338.8 eV × (0.292/2e+07) × 1025 Å³/(ħc = 1973.3 eV Å) = 0.0192 Mb, as 1 Å² is 100 Mb. The table's scale differs from the bands' by a constant, and on theirs that row is at 17.11 eV.

With the PAW file's arbitrary constant, the hole changes the energy by (-1119.545) − (-1132.016) = 12.470 eV, and the lowest empty level is at 2.745 eV. So on the scale with that constant, which isn't the photon's energy, the transitions begin at 15.215 eV. This site stands for Ag6.

A hole in Ag7's 1s shell, on a 3×2×2 mesh. The settings with the hole are below, and then the last cycles without it and with it.

```
ENCUT = 450
LREAL = Auto
NBANDS = 192
ISMEAR = 0
SIGMA = 0.03
NELECT = 366.0
METAGGA = R2SCAN
ICORELEVEL = 2
CLNT = 4
CLN = 1
CLL = 0
CLZ = 1

       N       E                     dE             d eps       ncg     rms          rms(c)
DAV:   9    -0.113202061904E+04   -0.51668E-04   -0.84950E-04  3944   0.111E-01    0.415E-02
DAV:  10    -0.113202061984E+04   -0.80416E-06   -0.79161E-05  1776   0.426E-02
   1 F= -.11320206E+04 E0= -.11320206E+04  d E =-.212020E-70
the core state eigenenergies are
  33-  1s -25429.7921  2s  -3763.2897  2p  -3380.9529  3s   -696.0764  3p   -569.2446
       3d   -369.1814

       N       E                     dE             d eps       ncg     rms          rms(c)
DAV:  14    -0.111958966084E+04   -0.57414E-05   -0.73955E-04  3224   0.740E-02    0.456E-02
DAV:  15    -0.111958964309E+04    0.17758E-04   -0.91055E-05  2032   0.374E-02
   1 F= -.11195896E+04 E0= -.11195896E+04  d E =-.472814E-15
```

The transitions use 768 bands on a 3×3×3 mesh, and are amplified 2e+07 times. These are VASP's rows round the strongest, with the energy in eV on its own scale and ε₂ along xx, yy and zz, cut of the off-diagonal columns, which aren't used:

```
  25334.297297460755      0.189462097522      0.339431320016      0.208932751534
  25334.322839710898      0.203513572099      0.288987296581      0.188375284178
  25334.348381961045      0.196997477509      0.232623513471      0.184519977871
  25334.373924211188      0.173203142054      0.196976638261      0.198356858511
  25334.399466461335      0.166010292130      0.208668117690      0.244228758528
  25334.425008711481      0.192637349848      0.253688699019      0.318573849444
  25334.450550961625      0.219818614912      0.277796320528      0.370257828963
  25334.476093211772      0.214907971755      0.260441106611      0.374908551832
  25334.501635461915      0.188710490983      0.227446738113      0.349299408095
  25334.527177712062      0.173816622450      0.195392846458      0.312263323236
  25334.552719962208      0.194785776431      0.166173675134      0.294053712471
  25334.578262212352      0.241759923747      0.144497864245      0.303471227862
  25334.603804462498      0.275843490924      0.132840761415      0.307829345479
```

In the strongest row the mean of xx, yy and zz is 0.289, so before any further broadening σ = 25334.5 eV × (0.289/2e+07) × 1025 Å³/(ħc = 1973.3 eV Å) = 0.019 Mb, as 1 Å² is 100 Mb. The table's scale differs from the bands' by a constant, and on theirs that row is at 12.73 eV.

With the PAW file's arbitrary constant, the hole changes the energy by (-1119.590) − (-1132.021) = 12.431 eV, and the lowest empty level is at 2.472 eV. So on the scale with that constant, which isn't the photon's energy, the transitions begin at 14.903 eV. This site stands for Ag7.

### NaTlO2, a competing phase

Within 0.02 Å its space group is R-3m, and its cell of 4 atoms has these vectors in Å, which fix x, y and z: a₁ = (-3.3551, 0.0000, 0.0000); a₂ = (1.6775, -2.9056, 0.0000); a₃ = (1.6775, 0.9685, 5.4272). Each atom's number in VASP's tables for this cell (a supercell has its own), its site and its fractional coordinates are:

```
  1 O1    0.51424 0.25712 0.77136
  2 O1    0.48576 0.74288 0.22864
  3 Na1   0.00000 0.50000 0.50000
  4 Tl1   0.00000 0.00000 0.00000
```

(This table is printed above, under “Field gradients at the nuclei of K7Na7Tl7Ag7Hg8O18, polymorph F1”.)

Its holes are made in a supercell of 44 atoms, in which a hole's images lie at least 8.8 Å away. The electron leaves the cell, whose charge a uniform background cancels.

With this electronic permittivity, from r²SCAN for independent particles, the images' energy is 0.516 eV.

(This output is printed above, under “Core-level photoemission of K7Na7Tl7Ag7Hg8O18, polymorph F1”.)

A hole in O1's 1s shell, on a 3×3×3 mesh. The settings with the hole are below, and then the last cycles without it and with it.

(This output is printed above, under “Core-level photoemission of K7Na7Tl7Ag7Hg8O18, polymorph F1”.)

The transitions use 432 bands on a 3×3×4 mesh, and are amplified 10000 times. These are VASP's rows round the strongest, with the energy in eV on its own scale and ε₂ along xx, yy and zz, cut of the off-diagonal columns, which aren't used:

```
    526.010478116318      1.531703936986      1.023497829296      0.817003867016
    526.030275313539      1.474220540422      1.181278318750      0.791167699963
    526.050072510760      1.525812885543      1.295996391471      0.834867327381
    526.069869707981      1.526094499238      1.443134767922      0.991528049819
    526.089666905202      1.436980998496      1.699884998748      1.238666726167
    526.109464102423      1.316822181459      1.980440935813      1.460381821937
    526.129261299644      1.231752081654      2.118126809249      1.535695177872
    526.149058496865      1.183944779574      2.051950234640      1.449030984681
    526.168855694086      1.097931475469      1.825780716579      1.254865385207
    526.188652891307      0.909326116709      1.500643730794      0.998591192839
    526.208450088528      0.673732528684      1.168940558758      0.751387305683
    526.228247285749      0.528044307434      0.949453487522      0.637306563811
    526.248044482970      0.547204097983      0.881779455048      0.735798081403
```

In the strongest row the mean of xx, yy and zz is 1.63, so before any further broadening σ = 526.1 eV × (1.63/10000) × 582 Å³/(ħc = 1973.3 eV Å) = 2.53 Mb, as 1 Å² is 100 Mb. The table's scale differs from the bands' by a constant, and on theirs that row is at 11.43 eV.

With the PAW file's arbitrary constant, the hole changes the energy by (-941.661) − (-809.880) = -131.781 eV, and the lowest empty level is at 3.382 eV. So on the scale with that constant, which isn't the photon's energy, the transitions begin at -128.399 eV. This site stands for O1.

A hole in Na1's 1s shell, on a 3×3×3 mesh. The settings with the hole are below, and then the last cycles without it and with it.

(This output is printed above, under “Core-level photoemission of K7Na7Tl7Ag7Hg8O18, polymorph F1”.)

The transitions use 432 bands on a 3×3×4 mesh, and are amplified 40000 times. These are VASP's rows round the strongest, with the energy in eV on its own scale and ε₂ along xx, yy and zz, cut of the off-diagonal columns, which aren't used:

```
   1048.753496818312      0.583656963748      0.282591823097      0.784840052799
   1048.778185154797      0.708274623157      0.296753967521      0.769316166249
   1048.802873491281      0.726291374839      0.325418314401      0.672819175760
   1048.827561827766      0.722772972852      0.422496931674      0.631535335903
   1048.852250164250      0.772073680006      0.604944453736      0.714177034332
   1048.876938500734      0.810999981759      0.786445850352      0.904893702953
   1048.901626837219      0.751962867734      0.832139415029      1.109001898989
   1048.926315173703      0.632463380187      0.748627496081      1.191413441375
   1048.951003510188      0.557258772373      0.681515853469      1.113789424222
   1048.975691846672      0.544109696117      0.706321813083      0.978432131743
   1049.000380183156      0.520245760470      0.752474117485      0.876174233618
   1049.025068519641      0.463204185613      0.727989325810      0.789750812754
   1049.049756856125      0.429350160824      0.643992773824      0.665089787729
```

In the strongest row the mean of xx, yy and zz is 0.898, so before any further broadening σ = 1048.9 eV × (0.898/40000) × 582 Å³/(ħc = 1973.3 eV Å) = 0.694 Mb, as 1 Å² is 100 Mb. The table's scale differs from the bands' by a constant, and on theirs that row is at 15.15 eV.

With the PAW file's arbitrary constant, the hole changes the energy by (-996.315) − (-809.820) = -186.495 eV, and the lowest empty level is at 3.402 eV. So on the scale with that constant, which isn't the photon's energy, the transitions begin at -183.093 eV. This site stands for Na1.

### K2HgO2, a competing phase

Within 0.02 Å its space group is I4/mmm, and its cell of 5 atoms has these vectors in Å, which fix x, y and z: a₁ = (-3.8531, 0.0000, 0.0000); a₂ = (0.0000, 3.8531, 0.0000); a₃ = (1.9266, -1.9266, -6.9532). Each atom's number in VASP's tables for this cell (a supercell has its own), its site and its fractional coordinates are:

```
  1 O1    0.14138 0.14138 0.28275
  2 O1    0.85862 0.85862 0.71725
  3 K1    0.32989 0.32989 0.65977
  4 K1    0.67011 0.67011 0.34023
  5 Hg1   0.00000 0.00000 0.00000
```

(This table is printed above, under “Field gradients at the nuclei of K7Na7Tl7Ag7Hg8O18, polymorph F1”.)

Its holes are made in a supercell of 40 atoms, in which a hole's images lie at least 9.2 Å away. The electron leaves the cell, whose charge a uniform background cancels.

With this electronic permittivity, from r²SCAN for independent particles, the images' energy is 0.617 eV.

(This output is printed above, under “Core-level photoemission of K7Na7Tl7Ag7Hg8O18, polymorph F1”.)

A hole in O1's 1s shell, on a 2×2×2 mesh. The settings with the hole are below, and then the last cycles without it and with it.

(This output is printed above, under “Core-level photoemission of K7Na7Tl7Ag7Hg8O18, polymorph F1”.)

The transitions use 624 bands on a 3×3×3 mesh, and are amplified 10000 times. These are VASP's rows round the strongest, with the energy in eV on its own scale and ε₂ along xx, yy and zz, cut of the off-diagonal columns, which aren't used:

```
    514.629364100507      0.000007831495      0.000007494909      0.307793412405
    514.649971878523      0.000038926715      0.000046419456      0.992638508120
    514.670579656539      0.000147464948      0.000207099020      2.738788028049
    514.691187434555      0.000421196674      0.000663573684      6.493586107532
    514.711795212571      0.000895019440      0.001524480627     12.701608879094
    514.732402990587      0.001398028770      0.002509263984     19.459450481174
    514.753010768603      0.001591021937      0.002958468114     22.480884260938
    514.773618546619      0.001311712233      0.002498772012     19.165769472768
    514.794226324635      0.000780959906      0.001512325253     11.926087832072
    514.814834102651      0.000335304777      0.000656110904      5.387645202339
    514.835441880668      0.000103790128      0.000204119035      1.762299135285
    514.856049658684      0.000023171086      0.000045552235      0.416789788237
    514.876657436700      0.000003733455      0.000007294089      0.071201476901
```

In the strongest row the mean of xx, yy and zz is 7.5, so before any further broadening σ = 514.8 eV × (7.5/10000) × 826 Å³/(ħc = 1973.3 eV Å) = 16.1 Mb, as 1 Å² is 100 Mb. The table's scale differs from the bands' by a constant, and on theirs that row is at 0.05 eV.

With the PAW file's arbitrary constant, the hole changes the energy by (-759.418) − (-632.300) = -127.119 eV, and the lowest empty level is at -0.014 eV. So on the scale with that constant, which isn't the photon's energy, the transitions begin at -127.133 eV. This site stands for O1.

A hole in K1's 1s shell, on a 2×2×2 mesh. The settings with the hole are below, and then the last cycles without it and with it.

```
ENCUT = 450
LREAL = Auto
NBANDS = 161
ISMEAR = 0
SIGMA = 0.03
NELECT = 306.0
METAGGA = R2SCAN
ICORELEVEL = 2
CLNT = 2
CLN = 1
CLL = 0
CLZ = 1

       N       E                     dE             d eps       ncg     rms          rms(c)
DAV:   9    -0.634862734900E+03   -0.56720E-04   -0.28695E-04  1664   0.511E-02    0.315E-02
DAV:  10    -0.634862723343E+03    0.11557E-04   -0.82832E-05  1324   0.331E-02
   1 F= -.63486272E+03 E0= -.63486272E+03  d E =-.153127E-29
the core state eigenenergies are
  17-  1s  -3554.9329  2s   -359.4566  2p   -286.4085

       N       E                     dE             d eps       ncg     rms          rms(c)
DAV:  17    -0.650809788787E+03    0.14529E-04   -0.41393E-04  1744   0.589E-02    0.104E-01
DAV:  18    -0.650809759595E+03    0.29193E-04   -0.61538E-05  1286   0.447E-02
   1 F= -.65080976E+03 E0= -.65080976E+03  d E =-.755583E-20
```

The transitions use 624 bands on a 3×3×3 mesh, and are amplified 500000 times. These are VASP's rows round the strongest, with the energy in eV on its own scale and ε₂ along xx, yy and zz, cut of the off-diagonal columns, which aren't used:

```
   3537.277480610479      0.761822516665      0.430329291140      0.163532500546
   3537.302071035049      0.772523220273      0.639105040475      0.223014024407
   3537.326661459619      0.689047322112      0.737763333020      0.227563223747
   3537.351251884188      0.657373216215      0.752415118397      0.188851968832
   3537.375842308757      0.739128533261      0.876480015065      0.169883133414
   3537.400432733327      0.903912089309      1.121029070798      0.185232605001
   3537.425023157897      1.020174600363      1.214223115852      0.198386592662
   3537.449613582466      0.960468424373      1.021114184790      0.202245198773
   3537.474204007035      0.720395899849      0.692857757078      0.201388992695
   3537.498794431605      0.437346049986      0.409608232511      0.178975071047
   3537.523384856175      0.271719475335      0.267770968457      0.138517745345
   3537.547975280744      0.273097487308      0.296147601417      0.116219218367
   3537.572565705314      0.389708377759      0.452244587948      0.132229682480
```

In the strongest row the mean of xx, yy and zz is 0.811, so before any further broadening σ = 3537.4 eV × (0.811/500000) × 826 Å³/(ħc = 1973.3 eV Å) = 0.24 Mb, as 1 Å² is 100 Mb. The table's scale differs from the bands' by a constant, and on theirs that row is at 13.21 eV.

With the PAW file's arbitrary constant, the hole changes the energy by (-650.810) − (-634.863) = -15.947 eV, and the lowest empty level is at 0.750 eV. So on the scale with that constant, which isn't the photon's energy, the transitions begin at -15.197 eV. This site stands for K1.

### Ag5Hg3, a competing phase

Within 0.02 Å its space group is Cmmm, and its cell of 8 atoms has these vectors in Å, which fix x, y and z: a₁ = (0.0000, 0.0000, 4.2519); a₂ = (4.1700, -4.1758, 0.0000); a₃ = (4.1700, 4.1758, 0.0000). Each atom's number in VASP's tables for this cell (a supercell has its own), its site and its fractional coordinates are:

```
  1 Ag1   0.00000 0.50000 0.50000
  2 Ag2   0.00000 0.00000 0.50000
  3 Ag2   0.00000 0.50000 0.00000
  4 Ag3   0.50000 0.75154 0.75154
  5 Ag3   0.50000 0.24846 0.24846
  6 Hg1   0.00000 0.00000 0.00000
  7 Hg2   0.50000 0.74023 0.25977
  8 Hg2   0.50000 0.25977 0.74023
```

(This table is printed above, under “Field gradients at the nuclei of K7Na7Tl7Ag7Hg8O18, polymorph F1”.)

Its holes are made in a supercell of 32 atoms, in which a hole's images lie at least 8.5 Å away. It has no gap, so the electron stays in the cell, at the Fermi level.

A hole in Ag1's 1s shell, on a 5×4×4 mesh. The settings with the hole are below, and then the last cycles without it and with it.

```
ENCUT = 450
LREAL = Auto
NBANDS = 201
ISMEAR = 0
SIGMA = 0.1
NELECT = 373.0
METAGGA = R2SCAN
ICORELEVEL = 2
CLNT = 1
CLN = 1
CLL = 0
CLZ = 1

       N       E                     dE             d eps       ncg     rms          rms(c)
DAV:   7    -0.101585766315E+04   -0.90266E-04   -0.82033E-04 21417   0.786E-02    0.469E-02
DAV:   8    -0.101585765789E+04    0.52607E-05   -0.90046E-06  8874   0.367E-02
   1 F= -.10158577E+04 E0= -.10158348E+04  d E =-.457874E-01
the core state eigenenergies are
   1-  1s -25425.9710  2s  -3759.4942  2p  -3377.1573  3s   -692.2599  3p   -565.4284
       3d   -365.3686

       N       E                     dE             d eps       ncg     rms          rms(c)
DAV:   9    -0.100097518789E+04   -0.28764E-03   -0.17447E-03 24345   0.136E-01    0.556E-02
DAV:  10    -0.100097521446E+04   -0.26568E-04   -0.87052E-05 11895   0.531E-02
   1 F= -.10009752E+04 E0= -.10009573E+04  d E =-.357959E-01
```

The transitions use 540 bands on a 6×5×5 mesh, and are amplified 2e+07 times. These are VASP's rows round the strongest, with the energy in eV on its own scale and ε₂ along xx, yy and zz, cut of the off-diagonal columns, which aren't used:

```
  25337.796791043307      0.272624486765      0.324956144572      0.340115743249
  25337.822352767987      0.255625031514      0.317947655012      0.369057510251
  25337.847914492668      0.256104382991      0.351351017261      0.382765479519
  25337.873476217344      0.267649641334      0.409008933087      0.396777711028
  25337.899037942025      0.284342110952      0.466593852364      0.433050766881
  25337.924599666705      0.303930952195      0.498518728786      0.509164948989
  25337.950161391385      0.302397526639      0.484339516270      0.611515779093
  25337.975723116066      0.263247715252      0.433369492777      0.692306960170
  25338.001284840742      0.220993400189      0.380797139671      0.710678533625
  25338.026846565423      0.221448397050      0.340650780132      0.671762580126
  25338.052408290103      0.272536382065      0.314193389849      0.613332290130
  25338.077970014783      0.349771966514      0.325697998991      0.548800940126
  25338.103531739464      0.412483663904      0.374172587535      0.470972395844
```

In the strongest row the mean of xx, yy and zz is 0.466, so before any further broadening σ = 25338.0 eV × (0.466/2e+07) × 592 Å³/(ħc = 1973.3 eV Å) = 0.0177 Mb, as 1 Å² is 100 Mb. The table's scale differs from the bands' by a constant, and on theirs that row is at 16.23 eV.

With the PAW file's arbitrary constant, the hole changes the energy by (-1000.957) − (-1015.835) = 14.877 eV, and the lowest empty level is at 6.672 eV, with the Fermi level at 6.621. So on the scale with that constant, which isn't the photon's energy, the transitions begin at 14.929 eV. This site stands for Ag1.

A hole in Ag2's 1s shell, on a 5×4×4 mesh. The settings with the hole are below, and then the last cycles without it and with it.

```
ENCUT = 450
LREAL = Auto
NBANDS = 201
ISMEAR = 0
SIGMA = 0.1
NELECT = 373.0
METAGGA = R2SCAN
ICORELEVEL = 2
CLNT = 1
CLN = 1
CLL = 0
CLZ = 1

       N       E                     dE             d eps       ncg     rms          rms(c)
DAV:   7    -0.101585730638E+04   -0.66348E-04   -0.60834E-04 23013   0.116E-01    0.397E-02
DAV:   8    -0.101585730149E+04    0.48947E-05   -0.24828E-05  9162   0.688E-02
   1 F= -.10158573E+04 E0= -.10158344E+04  d E =-.457833E-01
the core state eigenenergies are
   1-  1s -25425.9833  2s  -3759.5031  2p  -3377.1662  3s   -692.2711  3p   -565.4395
       3d   -365.3793

       N       E                     dE             d eps       ncg     rms          rms(c)
DAV:   9    -0.100095999123E+04   -0.31908E-03   -0.18886E-03 25077   0.149E-01    0.562E-02
DAV:  10    -0.100096001418E+04   -0.22951E-04   -0.10409E-04 12093   0.649E-02
   1 F= -.10009600E+04 E0= -.10009411E+04  d E =-.377950E-01
```

The transitions use 540 bands on a 6×5×5 mesh, and are amplified 2e+07 times. These are VASP's rows round the strongest, with the energy in eV on its own scale and ε₂ along xx, yy and zz, cut of the off-diagonal columns, which aren't used:

```
  25337.986654123884      0.461703504199      0.317805029777      0.527289182402
  25338.012215445426      0.436423495731      0.294997591977      0.609656517604
  25338.037776766967      0.379153191469      0.278090836975      0.637619163426
  25338.063338088508      0.351504930097      0.297899139302      0.578107451194
  25338.088899410050      0.399771619651      0.364329082524      0.493917454610
  25338.114460731595      0.491198273548      0.440297431756      0.456829161144
  25338.140022053136      0.554438293049      0.464676129716      0.444625876471
  25338.165583374677      0.546218644207      0.413541395535      0.398126366766
  25338.191144696219      0.474501058632      0.325984220437      0.327559295903
  25338.216706017760      0.391972519152      0.261939680662      0.283322946322
  25338.242267339301      0.364724709480      0.243755227160      0.271605220279
  25338.267828660842      0.423634798703      0.247915880256      0.271543655180
  25338.293389982387      0.528217726551      0.256184359514      0.265776766913
```

In the strongest row the mean of xx, yy and zz is 0.488, so before any further broadening σ = 25338.1 eV × (0.488/2e+07) × 592 Å³/(ħc = 1973.3 eV Å) = 0.0186 Mb, as 1 Å² is 100 Mb. The table's scale differs from the bands' by a constant, and on theirs that row is at 16.42 eV.

With the PAW file's arbitrary constant, the hole changes the energy by (-1000.941) − (-1015.834) = 14.893 eV, and the lowest empty level is at 6.668 eV, with the Fermi level at 6.620. So on the scale with that constant, which isn't the photon's energy, the transitions begin at 14.940 eV. This site stands for Ag2, Ag3.

### KTlO, a competing phase

Within 0.02 Å its space group is C2/m, and its cell of 6 atoms has these vectors in Å, which fix x, y and z: a₁ = (0.0000, 3.5911, 0.0000); a₂ = (-1.8137, 0.0000, 5.9234); a₃ = (6.4048, -1.7956, 0.0241). Each atom's number in VASP's tables for this cell (a supercell has its own), its site and its fractional coordinates are:

```
  1 O1    0.25005 0.28249 0.50011
  2 O1    0.74994 0.71751 0.49989
  3 K1    0.87140 0.15312 0.74281
  4 K1    0.12860 0.84688 0.25719
  5 Tl1   0.36404 0.65283 0.72809
  6 Tl1   0.63595 0.34717 0.27191
```

(This table is printed above, under “Field gradients at the nuclei of K7Na7Tl7Ag7Hg8O18, polymorph F1”.)

Its holes are made in a supercell of 36 atoms, in which a hole's images lie at least 9.2 Å away. The electron leaves the cell, whose charge a uniform background cancels.

With this electronic permittivity, from r²SCAN for independent particles, the images' energy is 0.434 eV.

(This output is printed above, under “Core-level photoemission of K7Na7Tl7Ag7Hg8O18, polymorph F1”.)

A hole in O1's 1s shell, on a 3×3×2 mesh. The settings with the hole are below, and then the last cycles without it and with it.

(This output is printed above, under “Core-level photoemission of K7Na7Tl7Ag7Hg8O18, polymorph F1”.)

The transitions use 560 bands on a 3×3×3 mesh, and are amplified 10000 times. These are VASP's rows round the strongest, with the energy in eV on its own scale and ε₂ along xx, yy and zz, cut of the off-diagonal columns, which aren't used:

```
    519.193212634358      0.275704854787      0.363086862243      0.179169360576
    519.213000345428      0.327923467655      0.489850363625      0.165156623333
    519.232788056498      0.378700731932      0.690198803079      0.154048358879
    519.252575767568      0.407527802891      0.974233694685      0.161616632240
    519.272363478638      0.418014296665      1.312966292011      0.196472512021
    519.292151189708      0.426901911267      1.595360948172      0.247442276823
    519.311938900778      0.434025897883      1.680402284816      0.295783483871
    519.331726611848      0.416779009036      1.498182960771      0.333032640696
    519.351514322918      0.365983193566      1.113092957164      0.357753336430
    519.371302033988      0.307833863407      0.694567065606      0.361612598434
    519.391089745058      0.277936872620      0.398737633289      0.338511561552
    519.410877456128      0.287097038287      0.274947555481      0.309805856698
    519.430665167198      0.318037063281      0.284744558343      0.320212141373
```

In the strongest row the mean of xx, yy and zz is 0.803, so before any further broadening σ = 519.3 eV × (0.803/10000) × 818 Å³/(ħc = 1973.3 eV Å) = 1.73 Mb, as 1 Å² is 100 Mb. The table's scale differs from the bands' by a constant, and on theirs that row is at 4.61 eV.

With the PAW file's arbitrary constant, the hole changes the energy by (-950.809) − (-821.253) = -129.556 eV, and the lowest empty level is at 2.045 eV. So on the scale with that constant, which isn't the photon's energy, the transitions begin at -127.511 eV. This site stands for O1.

A hole in K1's 1s shell, on a 3×3×2 mesh. The settings with the hole are below, and then the last cycles without it and with it.

```
ENCUT = 450
LREAL = Auto
NBANDS = 105
ISMEAR = 0
SIGMA = 0.03
NELECT = 194.0
METAGGA = R2SCAN
ICORELEVEL = 2
CLNT = 2
CLN = 1
CLL = 0
CLZ = 1

       N       E                     dE             d eps       ncg     rms          rms(c)
DAV:   9    -0.823811375957E+03    0.60246E-04   -0.21709E-04  1894   0.577E-02    0.365E-02
DAV:  10    -0.823811399909E+03   -0.23952E-04   -0.18660E-04  2032   0.472E-02
   1 F= -.82381140E+03 E0= -.82381140E+03  d E =-.520117E-29
the core state eigenenergies are
  13-  1s  -3554.1120  2s   -358.6230  2p   -285.5761

       N       E                     dE             d eps       ncg     rms          rms(c)
DAV:  16    -0.840813137723E+03   -0.45686E-04   -0.55752E-04  2310   0.780E-02    0.146E-01
DAV:  17    -0.840813125008E+03    0.12716E-04   -0.16414E-04  2032   0.429E-02
   1 F= -.84081313E+03 E0= -.84081313E+03  d E =-.207863E-17
```

The transitions use 560 bands on a 3×3×3 mesh, and are amplified 500000 times. These are VASP's rows round the strongest, with the energy in eV on its own scale and ε₂ along xx, yy and zz, cut of the off-diagonal columns, which aren't used:

```
   3539.238616321278      0.413220079614      0.494388159276      0.342774385806
   3539.263049369757      0.531630970368      0.664796017691      0.316074593007
   3539.287482418238      0.627405419336      0.695406852200      0.350526197931
   3539.311915466717      0.653690722863      0.573224694383      0.412209161282
   3539.336348515197      0.666915643980      0.437428230137      0.478124106266
   3539.360781563677      0.733807611663      0.396712405812      0.548252314032
   3539.385214612157      0.796360111287      0.417592865547      0.579772459070
   3539.409647660636      0.750542424801      0.423493074391      0.540425853206
   3539.434080709116      0.602150394134      0.407471016019      0.483941987172
   3539.458513757596      0.474845763173      0.394462464766      0.490865370861
   3539.482946806076      0.450620442441      0.385201350042      0.578303597116
   3539.507379854555      0.469197571884      0.373028664941      0.673129623220
   3539.531812903035      0.463204223170      0.353994794825      0.687485989042
```

In the strongest row the mean of xx, yy and zz is 0.598, so before any further broadening σ = 3539.4 eV × (0.598/500000) × 818 Å³/(ħc = 1973.3 eV Å) = 0.176 Mb, as 1 Å² is 100 Mb. The table's scale differs from the bands' by a constant, and on theirs that row is at 15.17 eV.

With the PAW file's arbitrary constant, the hole changes the energy by (-840.813) − (-823.811) = -17.002 eV, and the lowest empty level is at 2.177 eV. So on the scale with that constant, which isn't the photon's energy, the transitions begin at -14.825 eV. This site stands for K1.

### Na5TlO4, a competing phase

Within 0.02 Å its space group is Pbca, and its cell of 80 atoms has these vectors in Å, which fix x, y and z: a₁ = (-10.6535, 0.0000, 0.0000); a₂ = (0.0000, 0.0000, -10.6554); a₃ = (0.0000, -10.6774, 0.0000). Each atom's number in VASP's tables for this cell (a supercell has its own), its site and its fractional coordinates are:

(This output is printed above, under “Field gradients at the nuclei of K7Na7Tl7Ag7Hg8O18, polymorph F1”.)

(This table is printed above, under “Field gradients at the nuclei of K7Na7Tl7Ag7Hg8O18, polymorph F1”.)

Its holes are made in a supercell of 80 atoms, in which a hole's images lie at least 10.7 Å away. The electron leaves the cell, whose charge a uniform background cancels.

With this electronic permittivity, from r²SCAN for independent particles, the images' energy is 0.533 eV.

(This output is printed above, under “Core-level photoemission of K7Na7Tl7Ag7Hg8O18, polymorph F1”.)

A hole in O1's 1s shell, on a 2×2×2 mesh. The settings with the hole are below, and then the last cycles without it and with it.

(This output is printed above, under “Core-level photoemission of K7Na7Tl7Ag7Hg8O18, polymorph F1”.)

The transitions use 840 bands on a 3×3×3 mesh, and are amplified 10000 times. These are VASP's rows round the strongest, with the energy in eV on its own scale and ε₂ along xx, yy and zz, cut of the off-diagonal columns, which aren't used:

```
    516.451198062745      0.277603835158      0.110644433564      0.100587926390
    516.471340997012      0.602490689602      0.240638733079      0.218909863266
    516.491483931279      1.036716525231      0.414860973694      0.377824143651
    516.511626865547      1.526079312784      0.611469289097      0.558108877939
    516.531769799814      2.127381607155      0.852809319327      0.780738689060
    516.551912734081      2.853375325880      1.143997362911      1.050124989194
    516.572055668349      3.395607124343      1.361721810405      1.252298230218
    516.592198602616      3.309910958495      1.327800913565      1.222726196777
    516.612341536883      2.536387478500      1.017783111360      0.938259213411
    516.632484471151      1.499386899382      0.601757154359      0.555249658280
    516.652627405418      0.675265930512      0.271017502371      0.250258231610
    516.672770339686      0.229034467578      0.091918646712      0.084925869189
    516.692913273953      0.057884965856      0.023229157788      0.021470577144
```

In the strongest row the mean of xx, yy and zz is 2, so before any further broadening σ = 516.6 eV × (2/10000) × 1212 Å³/(ħc = 1973.3 eV Å) = 6.36 Mb, as 1 Å² is 100 Mb. The table's scale differs from the bands' by a constant, and on theirs that row is at 1.87 eV.

With the PAW file's arbitrary constant, the hole changes the energy by (-997.926) − (-868.133) = -129.793 eV, and the lowest empty level is at 1.657 eV. So on the scale with that constant, which isn't the photon's energy, the transitions begin at -128.135 eV. This site stands for O1.

A hole in O3's 1s shell, on a 2×2×2 mesh. The settings with the hole are below, and then the last cycles without it and with it.

(This output is printed above, under “Core-level photoemission of K7Na7Tl7Ag7Hg8O18, polymorph F1”.)

The transitions use 840 bands on a 3×3×3 mesh, and are amplified 10000 times. These are VASP's rows round the strongest, with the energy in eV on its own scale and ε₂ along xx, yy and zz, cut of the off-diagonal columns, which aren't used:

```
    520.477168221782      0.508990552972      0.537346146613      0.525159460349
    520.497281926101      0.584357157310      0.413962614192      0.595278540608
    520.517395630421      0.636261915480      0.308796620150      0.693455126734
    520.537509334740      0.732641112019      0.289430779496      0.844529837228
    520.557623039060      0.907284522080      0.359106003833      1.021889745424
    520.577736743379      1.069339960503      0.455303763405      1.124882643376
    520.597850447699      1.084328745253      0.515573710845      1.065843536564
    520.617964152018      0.943470472530      0.532113135293      0.874622872714
    520.638077856338      0.769999571865      0.524789475393      0.664724301004
    520.658191560658      0.664046781905      0.493235993556      0.510820372514
    520.678305264977      0.620271413491      0.434262212020      0.413439571022
    520.698418969297      0.586365754563      0.372180323965      0.352616789926
    520.718532673616      0.530502598688      0.331453002276      0.314357186107
```

In the strongest row the mean of xx, yy and zz is 0.889, so before any further broadening σ = 520.6 eV × (0.889/10000) × 1212 Å³/(ħc = 1973.3 eV Å) = 2.84 Mb, as 1 Å² is 100 Mb. The table's scale differs from the bands' by a constant, and on theirs that row is at 5.89 eV.

With the PAW file's arbitrary constant, the hole changes the energy by (-998.379) − (-868.133) = -130.247 eV, and the lowest empty level is at 1.967 eV. So on the scale with that constant, which isn't the photon's energy, the transitions begin at -128.280 eV. This site stands for O3.

A hole in O4's 1s shell, on a 2×2×2 mesh. The settings with the hole are below, and then the last cycles without it and with it.

(This output is printed above, under “Core-level photoemission of K7Na7Tl7Ag7Hg8O18, polymorph F1”.)

The transitions use 840 bands on a 3×3×3 mesh, and are amplified 10000 times. These are VASP's rows round the strongest, with the energy in eV on its own scale and ε₂ along xx, yy and zz, cut of the off-diagonal columns, which aren't used:

```
    516.657321456375      0.311908706481      0.043394067349      0.475528420994
    516.677450980010      0.446624108491      0.062170833180      0.678243046945
    516.697580503645      0.546175357217      0.075895982015      0.826525065654
    516.717710027281      0.690482424706      0.095525625441      1.042270029902
    516.737839550916      0.969546434631      0.133632795846      1.460792962485
    516.757969074551      1.309590388648      0.180236795622      1.969218386917
    516.778098598186      1.498437851072      0.206117553149      2.248495172302
    516.798228121822      1.393764089208      0.191623979764      2.087692201761
    516.818357645457      1.041497519970      0.143110780162      1.558176082626
    516.838487169092      0.615481498106      0.084533110423      0.920284038406
    516.858616692727      0.281185889343      0.038610268060      0.420376628135
    516.878746216363      0.097111791628      0.013334648639      0.145195555873
    516.898875739998      0.024924948393      0.003423116107      0.037272439803
```

In the strongest row the mean of xx, yy and zz is 1.32, so before any further broadening σ = 516.8 eV × (1.32/10000) × 1212 Å³/(ħc = 1973.3 eV Å) = 4.18 Mb, as 1 Å² is 100 Mb. The table's scale differs from the bands' by a constant, and on theirs that row is at 2.07 eV.

With the PAW file's arbitrary constant, the hole changes the energy by (-998.149) − (-868.132) = -130.017 eV, and the lowest empty level is at 1.804 eV. So on the scale with that constant, which isn't the photon's energy, the transitions begin at -128.213 eV. This site stands for O2, O4.

A hole in Na1's 1s shell, on a 2×2×2 mesh. The settings with the hole are below, and then the last cycles without it and with it.

(This output is printed above, under “Core-level photoemission of K7Na7Tl7Ag7Hg8O18, polymorph F1”.)

The transitions use 840 bands on a 3×3×3 mesh, and are amplified 40000 times. These are VASP's rows round the strongest, with the energy in eV on its own scale and ε₂ along xx, yy and zz, cut of the off-diagonal columns, which aren't used:

```
   1039.036325559649      0.000953551025      0.060172961207      0.035483412166
   1039.061282703008      0.002312310790      0.133433472572      0.077786762687
   1039.086239846367      0.003863010296      0.207808945286      0.120655382310
   1039.111196989725      0.004828316752      0.267059700543      0.158603854941
   1039.136154133084      0.005102437316      0.335356161134      0.208109645933
   1039.161111276443      0.005024320019      0.403449134299      0.257289290575
   1039.186068419802      0.004636257205      0.427605396133      0.276355105048
   1039.211025563160      0.004167180654      0.421958611898      0.281267504413
   1039.235982706519      0.004118661960      0.402761571397      0.282313747061
   1039.260939849878      0.004892632847      0.324947076603      0.240527486369
   1039.285896993237      0.007993207968      0.195351818687      0.156473879713
   1039.310854136595      0.015492165587      0.089852531221      0.089273693201
   1039.335811279954      0.027700530131      0.045656451811      0.076450090108
```

In the strongest row the mean of xx, yy and zz is 0.236, so before any further broadening σ = 1039.2 eV × (0.236/40000) × 1212 Å³/(ħc = 1973.3 eV Å) = 0.377 Mb, as 1 Å² is 100 Mb. The table's scale differs from the bands' by a constant, and on theirs that row is at 5.44 eV.

With the PAW file's arbitrary constant, the hole changes the energy by (-1052.482) − (-868.074) = -184.408 eV, and the lowest empty level is at 2.009 eV. So on the scale with that constant, which isn't the photon's energy, the transitions begin at -182.399 eV. This site stands for Na1, Na3, Na4, Na5.

A hole in Na2's 1s shell, on a 2×2×2 mesh. The settings with the hole are below, and then the last cycles without it and with it.

(This output is printed above, under “Core-level photoemission of K7Na7Tl7Ag7Hg8O18, polymorph F1”.)

The transitions use 840 bands on a 3×3×3 mesh, and are amplified 40000 times. These are VASP's rows round the strongest, with the energy in eV on its own scale and ε₂ along xx, yy and zz, cut of the off-diagonal columns, which aren't used:

```
   1039.154812912796      0.012939299752      0.080710216671      0.082532858065
   1039.179745731851      0.032436888940      0.127903879072      0.125463493017
   1039.204678550906      0.076254738869      0.196706391756      0.190114088210
   1039.229611369962      0.151693512198      0.269509030782      0.266679871464
   1039.254544189017      0.253173554130      0.330677494038      0.344915022362
   1039.279477008072      0.356438392735      0.375839725626      0.411306152131
   1039.304409827127      0.423970259011      0.401326194896      0.445549246448
   1039.329342646182      0.430181995470      0.390111825215      0.431472960835
   1039.354275465237      0.367763502354      0.323857990307      0.363322055551
   1039.379208284292      0.252757828994      0.219430485661      0.257978272530
   1039.404141103347      0.140728142674      0.121441693282      0.154671028338
   1039.429073922402      0.080239616293      0.057455753600      0.084875254679
   1039.454006741457      0.066811466309      0.028693954258      0.051932498026
```

In the strongest row the mean of xx, yy and zz is 0.424, so before any further broadening σ = 1039.3 eV × (0.424/40000) × 1212 Å³/(ħc = 1973.3 eV Å) = 0.676 Mb, as 1 Å² is 100 Mb. The table's scale differs from the bands' by a constant, and on theirs that row is at 5.56 eV.

With the PAW file's arbitrary constant, the hole changes the energy by (-1052.525) − (-868.073) = -184.452 eV, and the lowest empty level is at 1.973 eV. So on the scale with that constant, which isn't the photon's energy, the transitions begin at -182.479 eV. This site stands for Na2.

### Ag5Hg8, a competing phase

Within 0.02 Å its space group is I23, and its cell of 26 atoms has these vectors in Å, which fix x, y and z: a₁ = (-5.0698, 5.0698, 5.0698); a₂ = (5.0698, -5.0698, 5.0698); a₃ = (5.0698, 5.0698, -5.0698). Each atom's number in VASP's tables for this cell (a supercell has its own), its site and its fractional coordinates are:

(This output is printed above, under “Field gradients at the nuclei of K7Na7Tl7Ag7Hg8O18, polymorph F1”.)

(This table is printed above, under “Field gradients at the nuclei of K7Na7Tl7Ag7Hg8O18, polymorph F1”.)

Its holes are made in a supercell of 26 atoms, in which a hole's images lie at least 8.8 Å away. It has no gap, so the electron stays in the cell, at the Fermi level.

A hole in Ag1's 1s shell, on a 5×5×5 mesh. The settings with the hole are below, and then the last cycles without it and with it.

```
ENCUT = 450
LREAL = Auto
NBANDS = 167
ISMEAR = 0
SIGMA = 0.1
NELECT = 311.0
METAGGA = R2SCAN
ICORELEVEL = 2
CLNT = 1
CLN = 1
CLL = 0
CLZ = 1

       N       E                     dE             d eps       ncg     rms          rms(c)
DAV:   7    -0.999552273798E+03   -0.71859E-04   -0.75408E-04  9494   0.137E-01    0.446E-02
DAV:   8    -0.999552265406E+03    0.83926E-05   -0.39461E-05  4340   0.945E-02
   1 F= -.99955227E+03 E0= -.99953745E+03  d E =-.296289E-01
the core state eigenenergies are
   1-  1s -25427.4517  2s  -3760.9586  2p  -3378.6222  3s   -693.7288  3p   -566.8971
       3d   -366.8361

       N       E                     dE             d eps       ncg     rms          rms(c)
DAV:  10    -0.984505322959E+03   -0.53144E-04   -0.22071E-04  6694   0.108E-01    0.438E-02
DAV:  11    -0.984505346781E+03   -0.23822E-04   -0.74813E-05  5281   0.598E-02
   1 F= -.98450535E+03 E0= -.98449249E+03  d E =-.257079E-01
```

The transitions use 464 bands on a 5×5×5 mesh, and are amplified 2e+07 times. These are VASP's rows round the strongest, with the energy in eV on its own scale and ε₂ along xx, yy and zz, cut of the off-diagonal columns, which aren't used:

```
  25334.807618643696      0.308571932627      0.308571932627      0.308571932627
  25334.833186289714      0.298258919077      0.298258919077      0.298258919077
  25334.858753935729      0.276730953810      0.276730953810      0.276730953810
  25334.884321581743      0.302131622084      0.302131622084      0.302131622084
  25334.909889227762      0.435877920987      0.435877920987      0.435877920987
  25334.935456873776      0.616900699876      0.616900699876      0.616900699876
  25334.961024519795      0.724807402969      0.724807402969      0.724807402969
  25334.986592165809      0.701461245473      0.701461245473      0.701461245473
  25335.012159811828      0.565754041827      0.565754041827      0.565754041827
  25335.037727457842      0.396847569325      0.396847569325      0.396847569325
  25335.063295103857      0.296746926078      0.296746926078      0.296746926078
  25335.088862749875      0.316238007801      0.316238007801      0.316238007801
  25335.114430395890      0.405931600450      0.405931600450      0.405931600450
```

In the strongest row the mean of xx, yy and zz is 0.725, so before any further broadening σ = 25335.0 eV × (0.725/2e+07) × 521 Å³/(ħc = 1973.3 eV Å) = 0.0243 Mb, as 1 Å² is 100 Mb. The table's scale differs from the bands' by a constant, and on theirs that row is at 13.24 eV.

With the PAW file's arbitrary constant, the hole changes the energy by (-984.492) − (-999.537) = 15.045 eV, and the lowest empty level is at 5.349 eV, with the Fermi level at 5.306. So on the scale with that constant, which isn't the photon's energy, the transitions begin at 15.088 eV. This site stands for Ag1.

A hole in Ag2's 1s shell, on a 5×5×5 mesh. The settings with the hole are below, and then the last cycles without it and with it.

```
ENCUT = 450
LREAL = Auto
NBANDS = 167
ISMEAR = 0
SIGMA = 0.1
NELECT = 311.0
METAGGA = R2SCAN
ICORELEVEL = 2
CLNT = 1
CLN = 1
CLL = 0
CLZ = 1

       N       E                     dE             d eps       ncg     rms          rms(c)
DAV:   7    -0.999551831879E+03   -0.68213E-04   -0.68593E-04 16273   0.127E-01    0.445E-02
DAV:   8    -0.999551824508E+03    0.73710E-05   -0.33602E-05  7366   0.852E-02
   1 F= -.99955182E+03 E0= -.99953700E+03  d E =-.296433E-01
the core state eigenenergies are
   1-  1s -25427.4386  2s  -3760.9487  2p  -3378.6122  3s   -693.7182  3p   -566.8865
       3d   -366.8257

       N       E                     dE             d eps       ncg     rms          rms(c)
DAV:  11    -0.984507477887E+03   -0.30621E-04   -0.79834E-05  8994   0.542E-02    0.291E-02
DAV:  12    -0.984507500575E+03   -0.22689E-04   -0.60715E-05  8180   0.709E-02
   1 F= -.98450750E+03 E0= -.98449206E+03  d E =-.308877E-01
```

The transitions use 464 bands on a 5×5×5 mesh, and are amplified 2e+07 times. These are VASP's rows round the strongest, with the energy in eV on its own scale and ε₂ along xx, yy and zz, cut of the off-diagonal columns, which aren't used:

```
  25332.857267333442      0.305008020771      0.431349888218      0.302625282416
  25332.882835164004      0.218520292531      0.356473341461      0.279659823311
  25332.908402994566      0.168896451212      0.277021956592      0.288219685206
  25332.933970825132      0.209723958014      0.306660754347      0.343307136732
  25332.959538655694      0.323815508893      0.465638841910      0.449258030732
  25332.985106486256      0.443644712301      0.676169996444      0.565526273733
  25333.010674316818      0.518052355798      0.800829515404      0.615710741926
  25333.036242147384      0.542798545385      0.755448111420      0.572017378231
  25333.061809977946      0.510152562547      0.592481850548      0.474921605111
  25333.087377808508      0.431109235265      0.429593573264      0.391602102840
  25333.112945639074      0.363876555004      0.342978634178      0.361653287757
  25333.138513469636      0.336084422770      0.314815998127      0.357406287439
  25333.164081300198      0.314994949655      0.274736898006      0.332352401513
```

In the strongest row the mean of xx, yy and zz is 0.645, so before any further broadening σ = 25333.0 eV × (0.645/2e+07) × 521 Å³/(ħc = 1973.3 eV Å) = 0.0216 Mb, as 1 Å² is 100 Mb. The table's scale differs from the bands' by a constant, and on theirs that row is at 11.29 eV.

With the PAW file's arbitrary constant, the hole changes the energy by (-984.492) − (-999.537) = 15.045 eV, and the lowest empty level is at 5.318 eV, with the Fermi level at 5.313. So on the scale with that constant, which isn't the photon's energy, the transitions begin at 15.050 eV. This site stands for Ag2.

### The spectra

Each is the mean over directions and sites, broadened by a Gaussian of 0.7 eV and a Lorentzian of 0.4 eV. Energies are counted from where the reference's curve first reaches half its greatest height. Two crystals' maxima need not be the same features. So the reference's whole curve is moved, in steps of 0.01 eV up to 4 either way, and scaled, until it fits the other best by least squares, leaving out the last 4 eV. The misfit is the root mean square of what is left, as a share of the curve's own, and the shift is given only where that is under 15%. Transitions are kept up to 20 eV above the lowest empty level, or until bands run out, so an edge with weak low states ends soon after its main peak. A charged cell's images would raise a tightly bound final state by their energy and lower a free one by as much, so they aren't corrected for. The error bar is the largest of the difference between two crystals' image energies, the fit's own uncertainty, taken as half the range of shifts whose misfit is within a tenth of the best, and the spectra's step of 0.05 eV. Hg's edge in K7Na7Tl7Ag7Hg8O18 wasn't calculated. Tl's edge in K7Na7Tl7Ag7Hg8O18 wasn't calculated. In F1-1 these sites' edges stand in for their element's other sites: O1, O2, O6, O10, O14, O16, O17 and O18 (of 18 sites).

#### O

The curves' zero, the half height of NaTlO2's, lies at -126.71 eV on the scale with the file's constant. The cross-sections are in Mb per atom.

| Energy (eV) | K7Na7Tl7Ag7Hg8O18 (F1) | NaTlO2 | K2HgO2 | KTlO | Na5TlO4 |
| --- | --- | --- | --- | --- | --- |
| -4.70 | 0.00401 | 0.00443 | 0.00638 | 0.00301 | 0.00379 |
| -4.45 | 0.00473 | 0.00517 | 0.00728 | 0.00369 | 0.00439 |
| -4.20 | 0.00559 | 0.00591 | 0.00832 | 0.00456 | 0.00515 |
| -3.95 | 0.00659 | 0.00676 | 0.00972 | 0.00548 | 0.00637 |
| -3.70 | 0.00783 | 0.00773 | 0.0114 | 0.00654 | 0.00839 |
| -3.45 | 0.00938 | 0.00899 | 0.0133 | 0.00761 | 0.0108 |
| -3.20 | 0.0114 | 0.0107 | 0.0158 | 0.0089 | 0.0138 |
| -2.95 | 0.0141 | 0.013 | 0.0189 | 0.0105 | 0.0181 |
| -2.70 | 0.018 | 0.0156 | 0.0232 | 0.0123 | 0.0248 |
| -2.45 | 0.0237 | 0.0185 | 0.0291 | 0.0146 | 0.037 |
| -2.20 | 0.0324 | 0.0227 | 0.0378 | 0.0177 | 0.0634 |
| -1.95 | 0.0461 | 0.0298 | 0.0513 | 0.0218 | 0.127 |
| -1.70 | 0.0699 | 0.0427 | 0.0748 | 0.0274 | 0.255 |
| -1.45 | 0.109 | 0.066 | 0.122 | 0.036 | 0.418 |
| -1.20 | 0.162 | 0.105 | 0.237 | 0.0509 | 0.491 |
| -0.95 | 0.238 | 0.163 | 0.506 | 0.0804 | 0.416 |
| -0.70 | 0.359 | 0.244 | 0.961 | 0.14 | 0.3 |
| -0.45 | 0.52 | 0.355 | 1.35 | 0.243 | 0.235 |
| -0.20 | 0.644 | 0.507 | 1.31 | 0.385 | 0.208 |
| +0.05 | 0.667 | 0.707 | 0.955 | 0.543 | 0.189 |
| +0.30 | 0.627 | 0.915 | 0.655 | 0.693 | 0.166 |
| +0.55 | 0.585 | 1.04 | 0.483 | 0.805 | 0.141 |
| +0.80 | 0.556 | 1.01 | 0.371 | 0.85 | 0.122 |
| +1.05 | 0.535 | 0.84 | 0.309 | 0.835 | 0.125 |
| +1.30 | 0.519 | 0.618 | 0.289 | 0.806 | 0.177 |
| +1.55 | 0.512 | 0.42 | 0.295 | 0.793 | 0.314 |
| +1.80 | 0.518 | 0.278 | 0.31 | 0.772 | 0.544 |
| +2.05 | 0.535 | 0.185 | 0.303 | 0.714 | 0.776 |
| +2.30 | 0.557 | 0.13 | 0.26 | 0.637 | 0.869 |
| +2.55 | 0.573 | 0.108 | 0.212 | 0.58 | 0.803 |
| +2.80 | 0.572 | 0.11 | 0.188 | 0.553 | 0.687 |
| +3.05 | 0.551 | 0.13 | 0.192 | 0.544 | 0.607 |
| +3.30 | 0.526 | 0.167 | 0.218 | 0.552 | 0.565 |
| +3.55 | 0.516 | 0.227 | 0.269 | 0.568 | 0.531 |
| +3.80 | 0.523 | 0.313 | 0.357 | 0.562 | 0.485 |
| +4.05 | 0.536 | 0.42 | 0.503 | 0.514 | 0.431 |
| +4.30 | 0.546 | 0.536 | 0.711 | 0.449 | 0.38 |
| +4.55 | 0.551 | 0.649 | 0.93 | 0.417 | 0.342 |
| +4.80 | 0.561 | 0.742 | 1.04 | 0.452 | 0.324 |
| +5.05 | 0.58 | 0.796 | 0.958 | 0.544 | 0.333 |
| +5.30 | 0.601 | 0.829 | 0.767 | 0.644 | 0.375 |
| +5.55 | 0.613 | 0.896 | 0.593 | 0.707 | 0.444 |
| +5.80 | 0.617 | 1.03 | 0.494 | 0.721 | 0.52 |
| +6.05 | 0.615 | 1.19 | 0.464 | 0.711 | 0.588 |
| +6.30 | 0.611 | 1.29 | 0.476 | 0.703 | 0.648 |
| +6.55 | 0.603 | 1.26 | 0.513 | 0.698 | 0.706 |
| +6.80 | 0.592 | 1.15 | 0.576 | 0.689 | 0.757 |
| +7.05 | 0.583 | 1.01 | 0.66 | 0.681 | 0.792 |
| +7.30 | 0.576 | 0.869 | 0.742 | 0.675 | 0.809 |
| +7.55 | 0.572 | 0.735 | 0.791 | 0.657 | 0.81 |
| +7.80 | 0.571 | 0.61 | 0.788 | 0.626 | 0.797 |
| +8.05 | 0.569 | 0.505 | 0.752 | 0.6 | 0.765 |
| +8.30 | 0.565 | 0.422 | 0.703 | 0.581 | 0.711 |
| +8.55 | 0.556 | 0.35 | 0.631 | 0.557 | 0.648 |
| +8.80 | 0.545 | 0.298 | 0.535 | 0.526 | 0.591 |
| +9.05 | 0.535 | 0.291 | 0.441 | 0.499 | 0.55 |
| +9.30 | 0.521 | 0.341 | 0.368 | 0.486 | 0.523 |
| +9.55 | 0.505 | 0.426 | 0.33 | 0.487 | 0.498 |
| +9.80 | 0.491 | 0.492 | 0.339 | 0.494 | 0.467 |
| +10.05 | 0.483 | 0.498 | 0.382 | 0.495 | 0.435 |
| +10.30 | 0.481 | 0.456 | 0.434 | 0.486 | 0.412 |
| +10.55 | 0.485 | 0.412 | 0.47 | 0.476 | 0.404 |
| +10.80 | 0.492 | 0.388 | 0.459 | 0.469 | 0.411 |
| +11.05 | 0.494 | 0.392 | 0.409 | 0.46 | 0.429 |
| +11.30 | 0.486 | 0.426 | 0.368 | 0.448 | 0.454 |
| +11.55 | 0.471 | 0.488 | 0.351 | 0.434 | 0.481 |
| +11.80 | 0.455 | 0.564 | 0.333 | 0.413 | 0.502 |
| +12.05 | 0.44 | 0.621 | 0.304 | 0.385 | 0.522 |
| +12.30 | 0.428 | 0.631 | 0.291 | 0.361 | 0.542 |
| +12.55 | 0.415 | 0.604 | 0.322 | 0.346 | 0.559 |
| +12.80 | 0.402 | 0.566 | 0.412 | 0.339 | 0.565 |
| +13.05 | 0.391 | 0.527 | 0.53 | 0.333 | 0.561 |
| +13.30 | 0.384 | 0.489 | 0.592 | 0.32 | 0.549 |
| +13.55 | 0.382 | 0.453 | 0.565 | 0.3 | 0.536 |
| +13.80 | 0.384 | 0.411 | 0.514 | 0.288 | 0.531 |
| +14.05 | 0.386 | 0.362 | 0.493 | 0.295 | 0.539 |
| +14.30 | 0.386 | 0.314 | 0.485 | 0.309 | 0.556 |
| +14.55 | 0.385 | 0.279 | 0.468 | 0.315 | 0.569 |
| +14.80 | 0.385 | 0.255 | 0.433 | 0.307 | 0.572 |
| +15.05 | 0.387 | 0.233 | 0.379 | 0.294 | 0.569 |
| +15.30 | 0.389 | 0.209 | 0.323 | 0.284 | 0.569 |
| +15.55 | 0.39 | 0.187 | 0.282 | 0.275 | 0.573 |
| +15.80 | 0.389 | 0.169 | 0.257 | 0.261 | 0.575 |
| +16.05 | 0.387 | 0.155 | 0.238 | 0.246 | 0.573 |
| +16.30 | 0.385 | 0.144 | 0.227 | 0.238 | 0.573 |
| +16.55 | 0.387 | 0.136 | 0.231 | 0.23 | 0.581 |
| +16.80 | 0.392 | 0.129 | 0.255 | 0.218 | 0.595 |
| +17.05 | 0.401 | 0.123 | 0.287 | 0.207 | 0.607 |
| +17.30 | 0.409 |  | 0.317 | 0.205 | 0.607 |
| +17.55 |  |  | 0.348 | 0.213 |  |
| +17.80 |  |  | 0.379 | 0.226 |  |
| +18.05 |  |  | 0.408 | 0.239 |  |
| +18.30 |  |  | 0.43 |  |  |

#### Na

The curves' zero, the half height of NaTlO2's, lies at -174.97 eV on the scale with the file's constant. The cross-sections are in Mb per atom.

| Energy (eV) | K7Na7Tl7Ag7Hg8O18 (F1) | NaTlO2 | Na5TlO4 |
| --- | --- | --- | --- |
| -11.10 | 0 | 0 | 0 |
| -10.85 | 0 | 0 | 0 |
| -10.60 | 0 | 0 | 0 |
| -10.35 | 0.000257 | 0 | 0 |
| -10.10 | 0.000317 | 0 | 0 |
| -9.85 | 0.000383 | 0 | 0.000345 |
| -9.60 | 0.000463 | 0 | 0.000459 |
| -9.35 | 0.000559 | 0 | 0.0006 |
| -9.10 | 0.000679 | 0 | 0.000768 |
| -8.85 | 0.000839 | 0 | 0.000959 |
| -8.60 | 0.00106 | 0.000473 | 0.00118 |
| -8.35 | 0.00139 | 0.00066 | 0.00144 |
| -8.10 | 0.00185 | 0.00097 | 0.00178 |
| -7.85 | 0.00248 | 0.00146 | 0.00229 |
| -7.60 | 0.00347 | 0.00216 | 0.00316 |
| -7.35 | 0.0052 | 0.00312 | 0.00462 |
| -7.10 | 0.00794 | 0.00443 | 0.0069 |
| -6.85 | 0.0117 | 0.00627 | 0.0104 |
| -6.60 | 0.0164 | 0.00864 | 0.0154 |
| -6.35 | 0.0222 | 0.0113 | 0.021 |
| -6.10 | 0.0283 | 0.014 | 0.0246 |
| -5.85 | 0.0338 | 0.0169 | 0.0249 |
| -5.60 | 0.0382 | 0.0203 | 0.0243 |
| -5.35 | 0.0423 | 0.0237 | 0.0273 |
| -5.10 | 0.047 | 0.0258 | 0.0363 |
| -4.85 | 0.0512 | 0.0247 | 0.0479 |
| -4.60 | 0.0543 | 0.0206 | 0.0602 |
| -4.35 | 0.0563 | 0.0162 | 0.0819 |
| -4.10 | 0.058 | 0.0143 | 0.114 |
| -3.85 | 0.0603 | 0.0161 | 0.139 |
| -3.60 | 0.0641 | 0.0222 | 0.15 |
| -3.35 | 0.0697 | 0.0344 | 0.152 |
| -3.10 | 0.0771 | 0.0557 | 0.149 |
| -2.85 | 0.0858 | 0.0857 | 0.137 |
| -2.60 | 0.095 | 0.118 | 0.121 |
| -2.35 | 0.104 | 0.141 | 0.106 |
| -2.10 | 0.113 | 0.149 | 0.0949 |
| -1.85 | 0.121 | 0.141 | 0.0898 |
| -1.60 | 0.128 | 0.129 | 0.091 |
| -1.35 | 0.137 | 0.119 | 0.0984 |
| -1.10 | 0.147 | 0.114 | 0.11 |
| -0.85 | 0.158 | 0.118 | 0.123 |
| -0.60 | 0.166 | 0.136 | 0.133 |
| -0.35 | 0.172 | 0.166 | 0.137 |
| -0.10 | 0.177 | 0.196 | 0.141 |
| +0.15 | 0.179 | 0.218 | 0.149 |
| +0.40 | 0.18 | 0.23 | 0.164 |
| +0.65 | 0.182 | 0.239 | 0.184 |
| +0.90 | 0.186 | 0.243 | 0.205 |
| +1.15 | 0.193 | 0.232 | 0.221 |
| +1.40 | 0.2 | 0.206 | 0.233 |
| +1.65 | 0.207 | 0.18 | 0.244 |
| +1.90 | 0.213 | 0.163 | 0.254 |
| +2.15 | 0.215 | 0.154 | 0.259 |
| +2.40 | 0.216 | 0.153 | 0.256 |
| +2.65 | 0.214 | 0.168 | 0.247 |
| +2.90 | 0.212 | 0.204 | 0.231 |
| +3.15 | 0.211 | 0.259 | 0.21 |
| +3.40 | 0.212 | 0.323 | 0.188 |
| +3.65 | 0.215 | 0.376 | 0.169 |
| +3.90 | 0.218 | 0.403 | 0.153 |
| +4.15 | 0.219 | 0.403 | 0.141 |
| +4.40 | 0.218 | 0.382 | 0.135 |
| +4.65 | 0.215 | 0.346 | 0.137 |
| +4.90 | 0.211 | 0.305 | 0.149 |
| +5.15 | 0.205 | 0.273 | 0.168 |
| +5.40 | 0.2 | 0.253 | 0.188 |
| +5.65 | 0.197 | 0.24 | 0.2 |
| +5.90 | 0.197 | 0.228 | 0.202 |
| +6.15 | 0.2 | 0.221 | 0.197 |
| +6.40 | 0.206 | 0.222 | 0.192 |
| +6.65 | 0.211 | 0.223 | 0.19 |
| +6.90 | 0.216 | 0.213 | 0.191 |
| +7.15 | 0.219 | 0.191 | 0.198 |
| +7.40 | 0.221 | 0.167 | 0.206 |
| +7.65 | 0.219 | 0.151 | 0.212 |
| +7.90 | 0.213 | 0.145 | 0.212 |
| +8.15 | 0.203 | 0.144 | 0.209 |
| +8.40 | 0.192 | 0.138 | 0.205 |
| +8.65 | 0.183 | 0.13 | 0.2 |
| +8.90 | 0.174 | 0.123 | 0.19 |
| +9.15 | 0.166 | 0.118 | 0.177 |
| +9.40 | 0.159 | 0.113 | 0.162 |
| +9.65 | 0.152 | 0.105 | 0.149 |
| +9.90 | 0.145 | 0.0977 | 0.14 |
| +10.15 | 0.14 | 0.0939 | 0.131 |
| +10.40 | 0.136 | 0.0948 | 0.124 |
| +10.65 | 0.133 | 0.102 | 0.119 |
| +10.90 | 0.13 |  | 0.117 |
| +11.15 | 0.127 |  | 0.118 |
| +11.40 | 0.123 |  |  |
| +11.65 | 0.119 |  |  |

#### K

The curves' zero, the half height of K2HgO2's, lies at -10.92 eV on the scale with the file's constant. The cross-sections are in Mb per atom.

| Energy (eV) | K7Na7Tl7Ag7Hg8O18 (F1) | K2HgO2 | KTlO |
| --- | --- | --- | --- |
| -7.80 | 0.000174 | 0.000122 | 0.000194 |
| -7.55 | 0.00021 | 0.000153 | 0.00024 |
| -7.30 | 0.000252 | 0.00019 | 0.000282 |
| -7.05 | 0.000303 | 0.000229 | 0.00033 |
| -6.80 | 0.000364 | 0.000272 | 0.000384 |
| -6.55 | 0.000438 | 0.000326 | 0.000451 |
| -6.30 | 0.000534 | 0.000397 | 0.000526 |
| -6.05 | 0.000667 | 0.000502 | 0.000617 |
| -5.80 | 0.000858 | 0.000653 | 0.000737 |
| -5.55 | 0.00113 | 0.000884 | 0.000892 |
| -5.30 | 0.00157 | 0.00129 | 0.00109 |
| -5.05 | 0.00232 | 0.00212 | 0.00138 |
| -4.80 | 0.00359 | 0.00391 | 0.0018 |
| -4.55 | 0.00549 | 0.00716 | 0.00249 |
| -4.30 | 0.00812 | 0.0109 | 0.00378 |
| -4.05 | 0.0116 | 0.0131 | 0.0064 |
| -3.80 | 0.0158 | 0.0134 | 0.0114 |
| -3.55 | 0.0195 | 0.0134 | 0.0191 |
| -3.30 | 0.0223 | 0.0131 | 0.0281 |
| -3.05 | 0.0246 | 0.0119 | 0.0358 |
| -2.80 | 0.0268 | 0.0112 | 0.0409 |
| -2.55 | 0.0287 | 0.0129 | 0.0441 |
| -2.30 | 0.0301 | 0.0172 | 0.0464 |
| -2.05 | 0.0306 | 0.0221 | 0.0465 |
| -1.80 | 0.0309 | 0.0257 | 0.043 |
| -1.55 | 0.0313 | 0.0268 | 0.0376 |
| -1.30 | 0.0318 | 0.0256 | 0.0331 |
| -1.05 | 0.0321 | 0.0241 | 0.0307 |
| -0.80 | 0.032 | 0.0252 | 0.0296 |
| -0.55 | 0.0322 | 0.0307 | 0.0291 |
| -0.30 | 0.0331 | 0.0405 | 0.0298 |
| -0.05 | 0.035 | 0.0533 | 0.0329 |
| +0.20 | 0.0376 | 0.0677 | 0.0375 |
| +0.45 | 0.0408 | 0.0822 | 0.0421 |
| +0.70 | 0.0446 | 0.0921 | 0.0461 |
| +0.95 | 0.0487 | 0.0928 | 0.048 |
| +1.20 | 0.053 | 0.0841 | 0.0458 |
| +1.45 | 0.0571 | 0.0698 | 0.0406 |
| +1.70 | 0.0608 | 0.0556 | 0.0365 |
| +1.95 | 0.0641 | 0.0462 | 0.0367 |
| +2.20 | 0.0669 | 0.0435 | 0.0418 |
| +2.45 | 0.0686 | 0.0459 | 0.0496 |
| +2.70 | 0.0684 | 0.0509 | 0.0565 |
| +2.95 | 0.0667 | 0.056 | 0.06 |
| +3.20 | 0.0649 | 0.0595 | 0.0609 |
| +3.45 | 0.0638 | 0.0617 | 0.06 |
| +3.70 | 0.0635 | 0.065 | 0.058 |
| +3.95 | 0.0643 | 0.0697 | 0.0559 |
| +4.20 | 0.0659 | 0.0724 | 0.0551 |
| +4.45 | 0.0681 | 0.0704 | 0.0561 |
| +4.70 | 0.0705 | 0.0638 | 0.0585 |
| +4.95 | 0.0726 | 0.0552 | 0.0623 |
| +5.20 | 0.0742 | 0.0482 | 0.0672 |
| +5.45 | 0.0754 | 0.0448 | 0.0725 |
| +5.70 | 0.0765 | 0.0454 | 0.0772 |
| +5.95 | 0.0776 | 0.0489 | 0.0813 |
| +6.20 | 0.0786 | 0.0544 | 0.0847 |
| +6.45 | 0.0792 | 0.0612 | 0.0863 |
| +6.70 | 0.0791 | 0.0696 | 0.0852 |
| +6.95 | 0.0781 | 0.0797 | 0.0818 |
| +7.20 | 0.0766 | 0.0894 | 0.0789 |
| +7.45 | 0.0753 | 0.0954 | 0.0788 |
| +7.70 | 0.075 | 0.0988 | 0.0811 |
| +7.95 | 0.0751 | 0.103 | 0.0846 |
| +8.20 | 0.0751 | 0.107 | 0.0894 |
| +8.45 | 0.0754 | 0.106 | 0.0956 |
| +8.70 | 0.0767 | 0.103 | 0.103 |
| +8.95 | 0.0789 | 0.101 | 0.11 |
| +9.20 | 0.081 | 0.102 | 0.113 |
| +9.45 | 0.0819 | 0.103 | 0.108 |
| +9.70 | 0.0815 | 0.102 | 0.102 |
| +9.95 | 0.0803 | 0.0981 | 0.0983 |
| +10.20 | 0.0793 | 0.0928 | 0.0991 |
| +10.45 | 0.0787 | 0.0867 | 0.101 |
| +10.70 | 0.0779 | 0.0807 | 0.102 |
| +10.95 | 0.0765 | 0.0754 | 0.0983 |
| +11.20 | 0.0747 | 0.0709 | 0.0917 |
| +11.45 | 0.0727 | 0.0667 | 0.0834 |
| +11.70 | 0.0706 | 0.0639 | 0.075 |
| +11.95 | 0.0685 | 0.0638 | 0.0678 |
| +12.20 | 0.0666 | 0.0655 | 0.0612 |
| +12.45 | 0.065 | 0.067 | 0.054 |
| +12.70 | 0.0636 | 0.0674 | 0.0473 |
| +12.95 | 0.0625 | 0.0678 | 0.0433 |
| +13.20 | 0.0617 | 0.0695 | 0.0419 |
| +13.45 | 0.0608 | 0.0721 | 0.0418 |
| +13.70 | 0.0596 | 0.0735 | 0.0425 |
| +13.95 | 0.0581 | 0.0718 | 0.0441 |
| +14.20 |  | 0.0675 | 0.0453 |
| +14.45 |  | 0.0634 | 0.0446 |
| +14.70 |  |  | 0.0428 |
| +14.95 |  |  | 0.041 |

#### Ag

The curves' zero, the half height of Ag5Hg3's, lies at 20.36 eV on the scale with the file's constant. The cross-sections are in Mb per atom.

| Energy (eV) | K7Na7Tl7Ag7Hg8O18 (F1) | Ag5Hg3 | Ag5Hg8 |
| --- | --- | --- | --- |
| -8.45 | 0.000064 | 0.0000515 | 0.0000424 |
| -8.20 | 0.000076 | 0.0000612 | 0.0000504 |
| -7.95 | 0.0000903 | 0.0000733 | 0.0000608 |
| -7.70 | 0.000108 | 0.0000881 | 0.0000744 |
| -7.45 | 0.00013 | 0.000107 | 0.0000909 |
| -7.20 | 0.000161 | 0.000132 | 0.000111 |
| -6.95 | 0.000207 | 0.000167 | 0.00014 |
| -6.70 | 0.00028 | 0.000219 | 0.000182 |
| -6.45 | 0.000397 | 0.000309 | 0.000252 |
| -6.20 | 0.000566 | 0.000488 | 0.000389 |
| -5.95 | 0.00082 | 0.000863 | 0.000678 |
| -5.70 | 0.00127 | 0.00153 | 0.00123 |
| -5.45 | 0.00208 | 0.00242 | 0.00199 |
| -5.20 | 0.0033 | 0.00329 | 0.00269 |
| -4.95 | 0.00468 | 0.00393 | 0.00304 |
| -4.70 | 0.00573 | 0.0043 | 0.00316 |
| -4.45 | 0.00624 | 0.00447 | 0.00337 |
| -4.20 | 0.0064 | 0.00452 | 0.00369 |
| -3.95 | 0.00646 | 0.00443 | 0.00398 |
| -3.70 | 0.00649 | 0.00431 | 0.00422 |
| -3.45 | 0.0065 | 0.00432 | 0.00446 |
| -3.20 | 0.00653 | 0.0045 | 0.0046 |
| -2.95 | 0.00655 | 0.00479 | 0.00462 |
| -2.70 | 0.00652 | 0.00503 | 0.00468 |
| -2.45 | 0.00643 | 0.00513 | 0.00498 |
| -2.20 | 0.00634 | 0.0052 | 0.00549 |
| -1.95 | 0.00632 | 0.00532 | 0.00597 |
| -1.70 | 0.00642 | 0.00547 | 0.00616 |
| -1.45 | 0.00663 | 0.00567 | 0.00618 |
| -1.20 | 0.00688 | 0.00589 | 0.00633 |
| -0.95 | 0.0071 | 0.00604 | 0.00669 |
| -0.70 | 0.00724 | 0.00607 | 0.0071 |
| -0.45 | 0.0074 | 0.00615 | 0.00749 |
| -0.20 | 0.00765 | 0.00644 | 0.00794 |
| +0.05 | 0.00792 | 0.00696 | 0.00851 |
| +0.30 | 0.00806 | 0.00756 | 0.00916 |
| +0.55 | 0.00806 | 0.00796 | 0.0099 |
| +0.80 | 0.00809 | 0.00805 | 0.0106 |
| +1.05 | 0.00827 | 0.00807 | 0.0112 |
| +1.30 | 0.00858 | 0.00831 | 0.0117 |
| +1.55 | 0.00892 | 0.0088 | 0.0123 |
| +1.80 | 0.00922 | 0.00935 | 0.0127 |
| +2.05 | 0.00941 | 0.00977 | 0.0129 |
| +2.30 | 0.00949 | 0.0101 | 0.0125 |
| +2.55 | 0.00947 | 0.0104 | 0.0118 |
| +2.80 | 0.00938 | 0.0109 | 0.0109 |
| +3.05 | 0.00928 | 0.0114 | 0.0101 |
| +3.30 | 0.00924 | 0.0119 | 0.00953 |
| +3.55 | 0.00931 | 0.0125 | 0.00933 |
| +3.80 | 0.00951 | 0.013 | 0.00947 |
| +4.05 | 0.00983 | 0.0134 | 0.00979 |
| +4.30 | 0.0102 | 0.0137 | 0.0101 |
| +4.55 | 0.0106 | 0.0136 | 0.0103 |
| +4.80 | 0.0109 | 0.0134 | 0.0106 |
| +5.05 | 0.011 | 0.0129 | 0.0109 |
| +5.30 | 0.011 | 0.0123 | 0.0111 |
| +5.55 | 0.0109 | 0.0118 | 0.0113 |
| +5.80 | 0.0108 | 0.0114 | 0.0115 |
| +6.05 | 0.0108 | 0.0111 | 0.0115 |
| +6.30 | 0.0107 | 0.0107 | 0.0114 |
| +6.55 | 0.0107 | 0.0104 | 0.0114 |
| +6.80 | 0.0108 | 0.0103 | 0.0117 |
| +7.05 | 0.0108 | 0.0103 | 0.0121 |
| +7.30 | 0.0107 | 0.00997 | 0.0124 |
| +7.55 | 0.0105 | 0.00944 | 0.0124 |
| +7.80 | 0.0103 | 0.00901 | 0.0124 |
| +8.05 | 0.0102 | 0.00865 | 0.0121 |
| +8.30 | 0.0102 | 0.00835 | 0.0115 |
| +8.55 | 0.0104 | 0.00818 | 0.0107 |
| +8.80 | 0.0106 | 0.00808 | 0.00971 |
| +9.05 | 0.0107 | 0.00791 | 0.00886 |
| +9.30 | 0.0107 | 0.00776 | 0.00822 |
| +9.55 | 0.0107 | 0.00795 | 0.00788 |
| +9.80 | 0.0106 | 0.00862 | 0.0079 |
| +10.05 | 0.0106 | 0.00956 | 0.00817 |
| +10.30 | 0.0106 | 0.0105 | 0.0085 |
| +10.55 | 0.0106 | 0.0114 | 0.0086 |
| +10.80 | 0.0104 | 0.0123 | 0.00832 |
| +11.05 | 0.0102 | 0.0128 | 0.00789 |
| +11.30 | 0.0101 | 0.0128 | 0.00766 |
| +11.55 | 0.01 | 0.0124 | 0.00775 |
| +11.80 | 0.00994 | 0.0118 | 0.00791 |
| +12.05 | 0.00982 | 0.0112 | 0.00787 |
| +12.30 | 0.00963 | 0.0105 | 0.00765 |
| +12.55 | 0.00938 | 0.0097 | 0.00753 |
| +12.80 | 0.00916 | 0.00896 | 0.00763 |
| +13.05 | 0.00899 | 0.00833 | 0.0078 |
| +13.30 | 0.00883 | 0.00772 | 0.0079 |
| +13.55 |  |  | 0.00781 |

| Element | Phase | Reference | Up to five most prominent maxima, in eV (height in Mb) | Misfit to the reference (%) | Shift that aligns them (eV) |
| --- | --- | --- | --- | --- | --- |
| O | K7Na7Tl7Ag7Hg8O18 (F1) | NaTlO2 | +0.0 (0.67), +2.6 (0.575), +5.8 (0.617) | 42.0 | shapes differ |
| O | NaTlO2 | NaTlO2 | +0.6 (1.05), +6.3 (1.29), +9.9 (0.503), +12.2 (0.633) | the reference |  |
| O | K2HgO2 | NaTlO2 | -0.4 (1.39), +4.8 (1.04), +7.6 (0.796), +10.6 (0.472), +13.3 (0.593) | 41.5 | shapes differ |
| O | KTlO | NaTlO2 | +0.8 (0.85), +3.6 (0.571), +5.7 (0.722), +14.5 (0.315) | 39.6 | shapes differ |
| O | Na5TlO4 | NaTlO2 | -1.2 (0.491), +2.3 (0.869), +7.4 (0.811), +12.8 (0.565) | 37.8 | shapes differ |
| Na | K7Na7Tl7Ag7Hg8O18 (F1) | NaTlO2 | +4.1 (0.219), +7.4 (0.221) | 26.8 | shapes differ |
| Na | NaTlO2 | NaTlO2 | -2.1 (0.149), +0.8 (0.243), +4.0 (0.406) | the reference |  |
| Na | Na5TlO4 | NaTlO2 | -3.3 (0.152), +2.2 (0.259), +5.8 (0.202), +7.8 (0.213) | 28.6 | shapes differ |
| K | K7Na7Tl7Ag7Hg8O18 (F1) | K2HgO2 | +2.5 (0.0688), +6.5 (0.0792), +9.5 (0.082) | 28.2 | shapes differ |
| K | K2HgO2 | K2HgO2 | +0.8 (0.0938), +4.2 (0.0724), +8.3 (0.107), +13.7 (0.0735) | the reference |  |
| K | KTlO | K2HgO2 | -2.1 (0.0469), +0.9 (0.048), +3.2 (0.0609), +6.5 (0.0863), +9.1 (0.113) | 28.8 | shapes differ |
| Ag | K7Na7Tl7Ag7Hg8O18 (F1) | Ag5Hg3 | +5.1 (0.011), +9.2 (0.0107) | 18.8 | shapes differ |
| Ag | Ag5Hg3 | Ag5Hg3 | +4.4 (0.0137), +11.2 (0.0129) | the reference |  |
| Ag | Ag5Hg8 | Ag5Hg3 | +2.0 (0.0129), +7.5 (0.0124), +10.5 (0.00861) | 20.9 | shapes differ |

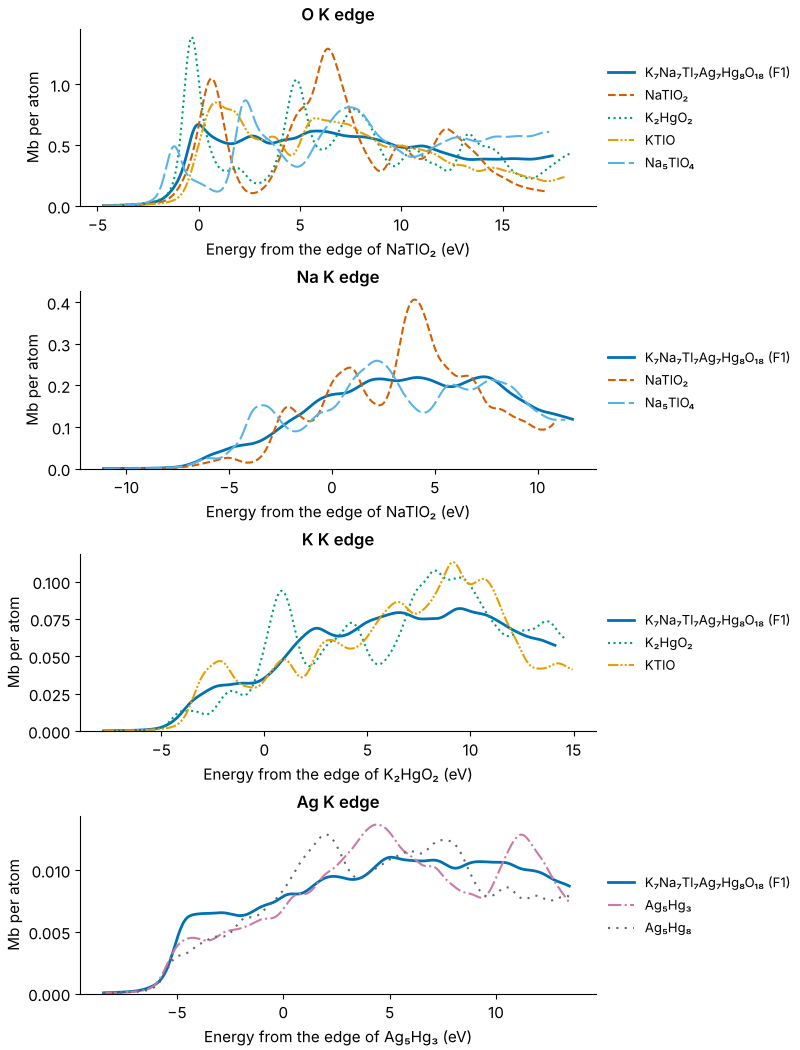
The K edges of a powder of K7Na7Tl7Ag7Hg8O18 (F1) and of its competing phases, with a whole core hole, in r²SCAN. Lines are broadened by a Gaussian of 0.7 eV and a Lorentzian of 0.4 eV. The hole's lifetime isn't included, and would blur a heavy element's edge much more.

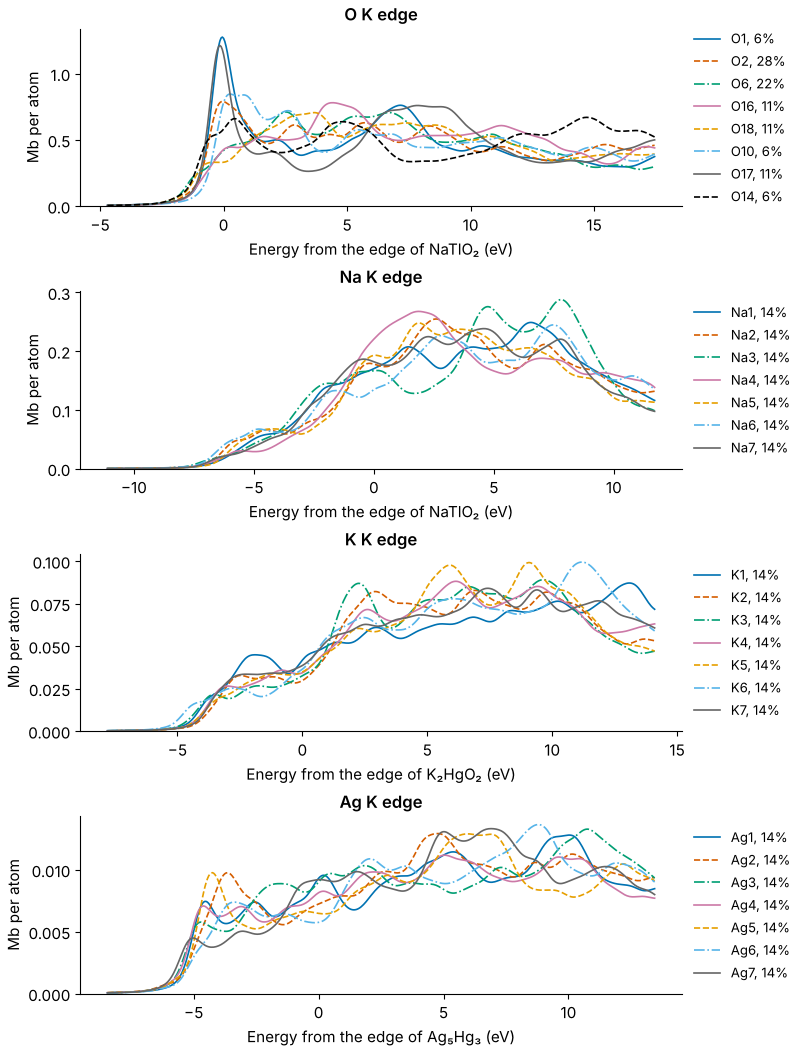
The K edges of single sites of K7Na7Tl7Ag7Hg8O18 (F1-1), each with the share of the element's atoms that it stands for.

### Wall times

Each is the whole time from the start to the converged result. Like runs can differ several times over from one machine to another.

```
VASP, r²SCAN, ground state, a hole in O1's 1s and its K edge, K7Na7Tl7Ag7Hg8O18 (F1-1), 54 atoms, 450 eV, 3×2×2 k-points, then 768 bands on 3×3×3: 16.3 min on 16 virtual CPU cores (AMD EPYC)
VASP, r²SCAN, ground state, a hole in O2's 1s and its K edge, K7Na7Tl7Ag7Hg8O18 (F1-1), 54 atoms, 450 eV, 3×2×2 k-points, then 768 bands on 3×3×3: 17.4 min on 16 virtual CPU cores (AMD EPYC)
VASP, r²SCAN, ground state, a hole in O6's 1s and its K edge, K7Na7Tl7Ag7Hg8O18 (F1-1), 54 atoms, 450 eV, 3×2×2 k-points, then 768 bands on 3×3×3: 36.0 min on 16 virtual CPU cores (AMD EPYC)
VASP, r²SCAN, ground state, a hole in O10's 1s and its K edge, K7Na7Tl7Ag7Hg8O18 (F1-1), 54 atoms, 450 eV, 3×2×2 k-points, then 768 bands on 3×3×3: 15.3 min on 16 virtual CPU cores (AMD EPYC)
VASP, r²SCAN, ground state, a hole in O14's 1s and its K edge, K7Na7Tl7Ag7Hg8O18 (F1-1), 54 atoms, 450 eV, 3×2×2 k-points, then 768 bands on 3×3×3: 15.7 min on 16 virtual CPU cores (AMD EPYC)
VASP, r²SCAN, ground state, a hole in O16's 1s and its K edge, K7Na7Tl7Ag7Hg8O18 (F1-1), 54 atoms, 450 eV, 3×2×2 k-points, then 768 bands on 3×3×3: 17.4 min on 16 virtual CPU cores (Intel(R) Xeon(R) Processor)
VASP, r²SCAN, ground state, a hole in O17's 1s and its K edge, K7Na7Tl7Ag7Hg8O18 (F1-1), 54 atoms, 450 eV, 3×2×2 k-points, then 768 bands on 3×3×3: 22.4 min on 16 virtual CPU cores (AMD EPYC)
VASP, r²SCAN, ground state, a hole in O18's 1s and its K edge, K7Na7Tl7Ag7Hg8O18 (F1-1), 54 atoms, 450 eV, 3×2×2 k-points, then 768 bands on 3×3×3: 22.9 min on 16 virtual CPU cores (AMD EPYC)
VASP, r²SCAN, ground state, a hole in Na1's 1s and its K edge, K7Na7Tl7Ag7Hg8O18 (F1-1), 54 atoms, 450 eV, 3×2×2 k-points, then 768 bands on 3×3×3: 17.4 min on 16 virtual CPU cores (AMD EPYC)
VASP, r²SCAN, ground state, a hole in Na2's 1s and its K edge, K7Na7Tl7Ag7Hg8O18 (F1-1), 54 atoms, 450 eV, 3×2×2 k-points, then 768 bands on 3×3×3: 16.1 min on 16 virtual CPU cores (AMD EPYC)
VASP, r²SCAN, ground state, a hole in Na3's 1s and its K edge, K7Na7Tl7Ag7Hg8O18 (F1-1), 54 atoms, 450 eV, 3×2×2 k-points, then 768 bands on 3×3×3: 19.8 min on 16 virtual CPU cores (Intel(R) Xeon(R) Processor)
VASP, r²SCAN, ground state, a hole in Na4's 1s and its K edge, K7Na7Tl7Ag7Hg8O18 (F1-1), 54 atoms, 450 eV, 3×2×2 k-points, then 768 bands on 3×3×3: 21.6 min on 16 virtual CPU cores (AMD EPYC)
VASP, r²SCAN, ground state, a hole in Na5's 1s and its K edge, K7Na7Tl7Ag7Hg8O18 (F1-1), 54 atoms, 450 eV, 3×2×2 k-points, then 768 bands on 3×3×3: 12.6 min on 16 virtual CPU cores (AMD EPYC)
VASP, r²SCAN, ground state, a hole in Na6's 1s and its K edge, K7Na7Tl7Ag7Hg8O18 (F1-1), 54 atoms, 450 eV, 3×2×2 k-points, then 768 bands on 3×3×3: 15.5 min on 16 virtual CPU cores (AMD EPYC)
VASP, r²SCAN, ground state, a hole in Na7's 1s and its K edge, K7Na7Tl7Ag7Hg8O18 (F1-1), 54 atoms, 450 eV, 3×2×2 k-points, then 768 bands on 3×3×3: 25.0 min on 16 virtual CPU cores (AMD EPYC)
VASP, r²SCAN, ground state, a hole in K1's 1s and its K edge, K7Na7Tl7Ag7Hg8O18 (F1-1), 54 atoms, 450 eV, 3×2×2 k-points, then 768 bands on 3×3×3: 16.8 min on 16 virtual CPU cores (AMD EPYC)
VASP, r²SCAN, ground state, a hole in K2's 1s and its K edge, K7Na7Tl7Ag7Hg8O18 (F1-1), 54 atoms, 450 eV, 3×2×2 k-points, then 768 bands on 3×3×3: 22.7 min on 16 virtual CPU cores (AMD EPYC)
VASP, r²SCAN, ground state, a hole in K3's 1s and its K edge, K7Na7Tl7Ag7Hg8O18 (F1-1), 54 atoms, 450 eV, 3×2×2 k-points, then 768 bands on 3×3×3: 15.9 min on 16 virtual CPU cores (AMD EPYC)
VASP, r²SCAN, ground state, a hole in K4's 1s and its K edge, K7Na7Tl7Ag7Hg8O18 (F1-1), 54 atoms, 450 eV, 3×2×2 k-points, then 768 bands on 3×3×3: 14.6 min on 16 virtual CPU cores (AMD EPYC)
VASP, r²SCAN, ground state, a hole in K5's 1s and its K edge, K7Na7Tl7Ag7Hg8O18 (F1-1), 54 atoms, 450 eV, 3×2×2 k-points, then 768 bands on 3×3×3: 20.3 min on 16 virtual CPU cores (AMD EPYC)
VASP, r²SCAN, ground state, a hole in K6's 1s and its K edge, K7Na7Tl7Ag7Hg8O18 (F1-1), 54 atoms, 450 eV, 3×2×2 k-points, then 768 bands on 3×3×3: 20.3 min on 16 virtual CPU cores (AMD EPYC)
VASP, r²SCAN, ground state, a hole in K7's 1s and its K edge, K7Na7Tl7Ag7Hg8O18 (F1-1), 54 atoms, 450 eV, 3×2×2 k-points, then 768 bands on 3×3×3: 26.9 min on 16 virtual CPU cores (AMD EPYC)
VASP, r²SCAN, ground state, a hole in Ag1's 1s and its K edge, K7Na7Tl7Ag7Hg8O18 (F1-1), 54 atoms, 450 eV, 3×2×2 k-points, then 768 bands on 3×3×3: 20.5 min on 16 virtual CPU cores (AMD EPYC)
VASP, r²SCAN, ground state, a hole in Ag2's 1s and its K edge, K7Na7Tl7Ag7Hg8O18 (F1-1), 54 atoms, 450 eV, 3×2×2 k-points, then 768 bands on 3×3×3: 19.9 min on 16 virtual CPU cores (AMD EPYC)
VASP, r²SCAN, ground state, a hole in Ag3's 1s and its K edge, K7Na7Tl7Ag7Hg8O18 (F1-1), 54 atoms, 450 eV, 3×2×2 k-points, then 768 bands on 3×3×3: 18.4 min on 16 virtual CPU cores (AMD EPYC)
VASP, r²SCAN, ground state, a hole in Ag4's 1s and its K edge, K7Na7Tl7Ag7Hg8O18 (F1-1), 54 atoms, 450 eV, 3×2×2 k-points, then 768 bands on 3×3×3: 19.9 min on 16 virtual CPU cores (AMD EPYC)
VASP, r²SCAN, ground state, a hole in Ag5's 1s and its K edge, K7Na7Tl7Ag7Hg8O18 (F1-1), 54 atoms, 450 eV, 3×2×2 k-points, then 768 bands on 3×3×3: 19.6 min on 16 virtual CPU cores (AMD EPYC)
VASP, r²SCAN, ground state, a hole in Ag6's 1s and its K edge, K7Na7Tl7Ag7Hg8O18 (F1-1), 54 atoms, 450 eV, 3×2×2 k-points, then 768 bands on 3×3×3: 19.4 min on 16 virtual CPU cores (AMD EPYC)
VASP, r²SCAN, ground state, a hole in Ag7's 1s and its K edge, K7Na7Tl7Ag7Hg8O18 (F1-1), 54 atoms, 450 eV, 3×2×2 k-points, then 768 bands on 3×3×3: 31.0 min on 16 virtual CPU cores (AMD EPYC)
VASP, r²SCAN, ground state, a hole in O1's 1s and its K edge, NaTlO2, 44 atoms, 450 eV, 3×3×3 k-points, then 432 bands on 3×3×4: 9.5 min on 16 virtual CPU cores (AMD EPYC)
VASP, r²SCAN, ground state, a hole in Na1's 1s and its K edge, NaTlO2, 44 atoms, 450 eV, 3×3×3 k-points, then 432 bands on 3×3×4: 8.9 min on 16 virtual CPU cores (AMD EPYC)
VASP, r²SCAN, ground state, a hole in O1's 1s and its K edge, K2HgO2, 40 atoms, 450 eV, 2×2×2 k-points, then 624 bands on 3×3×3: 11.4 min on 16 virtual CPU cores (AMD EPYC)
VASP, r²SCAN, ground state, a hole in K1's 1s and its K edge, K2HgO2, 40 atoms, 450 eV, 2×2×2 k-points, then 624 bands on 3×3×3: 9.6 min on 16 virtual CPU cores (AMD EPYC)
VASP, r²SCAN, ground state, a hole in Ag1's 1s and its K edge, Ag5Hg3, 32 atoms, 450 eV, 5×4×4 k-points, then 540 bands on 6×5×5: 13.0 min on 60 virtual CPU cores (AMD EPYC)
VASP, r²SCAN, ground state, a hole in Ag2's 1s and its K edge, Ag5Hg3, 32 atoms, 450 eV, 5×4×4 k-points, then 540 bands on 6×5×5: 21.8 min on 60 virtual CPU cores (AMD EPYC)
VASP, r²SCAN, ground state, a hole in O1's 1s and its K edge, KTlO, 36 atoms, 450 eV, 3×3×2 k-points, then 560 bands on 3×3×3: 11.4 min on 16 virtual CPU cores (AMD EPYC)
VASP, r²SCAN, ground state, a hole in K1's 1s and its K edge, KTlO, 36 atoms, 450 eV, 3×3×2 k-points, then 560 bands on 3×3×3: 11.9 min on 16 virtual CPU cores (AMD EPYC)
VASP, r²SCAN, ground state, a hole in O1's 1s and its K edge, Na5TlO4, 80 atoms, 450 eV, 2×2×2 k-points, then 840 bands on 3×3×3: 17.8 min on 60 virtual CPU cores (AMD EPYC)
VASP, r²SCAN, ground state, a hole in O3's 1s and its K edge, Na5TlO4, 80 atoms, 450 eV, 2×2×2 k-points, then 840 bands on 3×3×3: 8.5 min on 60 virtual CPU cores (AMD EPYC)
VASP, r²SCAN, ground state, a hole in O4's 1s and its K edge, Na5TlO4, 80 atoms, 450 eV, 2×2×2 k-points, then 840 bands on 3×3×3: 10.6 min on 60 virtual CPU cores (AMD EPYC)
VASP, r²SCAN, ground state, a hole in Na1's 1s and its K edge, Na5TlO4, 80 atoms, 450 eV, 2×2×2 k-points, then 840 bands on 3×3×3: 15.1 min on 60 virtual CPU cores (AMD EPYC)
VASP, r²SCAN, ground state, a hole in Na2's 1s and its K edge, Na5TlO4, 80 atoms, 450 eV, 2×2×2 k-points, then 840 bands on 3×3×3: 12.6 min on 60 virtual CPU cores (AMD EPYC)
VASP, r²SCAN, ground state, a hole in Ag1's 1s and its K edge, Ag5Hg8, 26 atoms, 450 eV, 5×5×5 k-points, then 464 bands on 5×5×5: 25.8 min on 16 virtual CPU cores (AMD EPYC)
VASP, r²SCAN, ground state, a hole in Ag2's 1s and its K edge, Ag5Hg8, 26 atoms, 450 eV, 5×5×5 k-points, then 464 bands on 5×5×5: 37.6 min on 16 virtual CPU cores (AMD EPYC)
```

Further known sources of error: forms, sites, paths or phases that the search missed.

## Surface energies, cleavage and equilibrium shape of K₇Na₇Tl₇Ag₇Hg₈O₁₈, polymorph F1

### Set-up

The slabs are cut from polymorph F1, in its state F1-1, as DFT relaxed it. Miller indices refer to the conventional P1 cell with a = 8.854, b = 10.853 and c = 11.428 Å, α = 70.9°, β = 82.3° and γ = 82.7°.

A face's energy γ is what it costs to make a unit of its area, found from a slab with two faces: γ = (E_slab − N e_crystal)/2A, where the slab has N atoms and A is the area of one side. It sets which faces a crystal shows, where it cleaves, and how much small particles or thin films pay for their surface.

The many faces and cuts are ranked first in PET-MAD, an open machine-learned potential trained on r²SCAN, with the D3 dispersion correction added. The faces tried are the lattice's densest planes and those whose planes of atoms lie furthest apart. Each is cut between every two planes of atoms, through a plane whose atoms can be shared between the two sides, and along the path that breaks the weakest bonds, which needn't be flat. Every slab has the crystal's own composition. The lowest cuts are relaxed with their middle held, first in their own symmetry and then after a random shake of 0.1 Å.

### The ranking in PET-MAD

| Face | Spacing of lattice planes (Å) | Widest empty space between planes of atoms (Å) | Faces of its kind, with their opposites |
| --- | --- | --- | --- |
| (001) | 10.75 | 0.69 | 2 |
| (010) | 10.22 | 0.75 | 2 |
| (011) | 8.95 | 0.61 | 2 |
| (100) | 8.74 | 0.47 | 2 |
| (101) | 7.13 | 0.58 | 2 |
| (110) | 6.95 | 0.40 | 2 |
| (111) | 6.82 | 0.52 | 2 |
| (1 0 −1) | 6.48 | 0.37 | 2 |
| (0 1 −1) | 6.46 | 0.58 | 2 |
| (1 −1 0) | 6.37 | 0.55 | 2 |

For the cuts that were relaxed the program returned the following, with energies in J/m². Each relaxation has at most 90 steps, and a shake is kept only if it gains over 0.02 J/m² and 4%. A result is rejected if an atom moves over 3 Å, atoms come too close, the slab swells by 2.4 Å or its surface energy falls below −0.03 J/m², which may also drop a real reconstruction. Broken bonds are counted for one surface cell, whose area is given. A bond's cutoff is put in the widest gap among that pair's distances in the crystal, between 1.15 and 1.4 times the shortest, which gives 3.49 Å for Ag–Hg, 2.68 Å for Ag–O, 3.28 Å for Ag–Tl, 2.42 Å for Hg–O, 3.32 Å for K–O, 2.85 Å for Na–O and 2.78 Å for Tl–O.

| Face | Atoms | Area (Å²) | Like sides | Broken bonds | Largest move (Å) | As cut | Relaxed | Shaken |
| --- | --- | --- | --- | --- | --- | --- | --- | --- |
| (101) | 108 | 143.6 | no | 3 Tl–O, 10 K–O, 1 Ag–Tl, 4 Ag–Hg, 1 Ag–O | 1.82 | 0.722 | 0.497 | 0.497 |
| (100) | 108 | 117.2 | no | 5 K–O, 2 Ag–O, 1 Ag–Hg, 3 Tl–O, 2 Na–O | 1.71 | 0.730 | 0.500 | 0.500 |
| (101) | 108 | 143.6 | no | 4 Ag–Hg, 1 Ag–O, 1 Ag–Tl, 2 Na–O, 3 Tl–O, 8 K–O | 1.96 | 0.691 | 0.527 | 0.526 |
| (001) | 54 | 95.3 | no | 4 K–O, 3 Ag–Hg, 2 Na–O, 1 Tl–O, 2 Ag–Tl | 2.12 | 0.700 | 0.527 | 0.527 |
| (101) | 108 | 143.6 | no | 10 K–O, 3 Tl–O, 1 Na–O, 4 Ag–Hg, 1 Ag–O, 1 Ag–Tl | 0.65 | 0.704 | 0.543 | 0.543 |
| (001) | 108 | 190.7 | no | 5 Ag–Hg, 2 Ag–O, 3 Ag–Tl, 8 K–O, 4 Na–O, 2 Tl–O | 2.02 | 0.719 | 0.555 | 0.555 |
| (001) | 54 | 95.3 | no | 2 Ag–Hg, 2 Ag–O, 1 Ag–Tl, 4 K–O, 2 Na–O, 1 Tl–O | 1.98 | 0.741 | 0.556 | 0.557 |
| (001) | 54 | 95.3 | no | 3 Na–O, 4 K–O, 2 Ag–Tl, 2 Tl–O | 1.13 | 0.711 | 0.566 | 0.566 |
| (010) | 54 | 100.3 | no | 4 Na–O, 1 Hg–O, 2 Ag–Hg, 3 K–O, 1 Tl–O, 1 Ag–Tl | 1.99 | 0.889 | 0.570 | 0.569 |
| (011) | 108 | 114.5 | no | 8 K–O, 5 Na–O, 2 Ag–Tl, 4 Tl–O | 2.34 | 0.826 | 0.572 | 0.572 |
| (100) | 108 | 117.2 | no | 6 K–O, 1 Tl–O, 3 Na–O, 1 Ag–O, 1 Hg–O, 1 Ag–Hg | 0.93 | 0.792 | 0.575 | 0.575 |
| (1 0 −1) | 108 | 158.2 | no | 3 Na–O, 1 Hg–O, 6 K–O, 3 Tl–O, 3 Ag–Hg, 5 Ag–Tl | 2.86 | 0.882 | 0.580 | 0.580 |
| (011) | 108 | 114.5 | no | 4 K–O, 3 Na–O, 2 Tl–O, 1 Hg–O, 1 Ag–Hg, 2 Ag–Tl | 0.73 | 0.815 | 0.585 | 0.585 |
| (0 1 −1) | 108 | 158.6 | no | 2 Tl–O, 5 Ag–Tl, 2 Ag–Hg, 1 Ag–O, 3 Na–O, 5 K–O, 1 Hg–O | 1.60 | 0.843 | 0.596 | 0.596 |
| (1 −1 0) | 108 | 160.8 | no | 1 Hg–O, 7 K–O, 7 Na–O, 4 Tl–O, 1 Ag–O, 1 Ag–Hg | 2.86 | 0.984 | 0.598 | 0.598 |
| (010) | 108 | 200.6 | no | 1 Ag–O, 5 Ag–Hg, 1 Ag–Tl, 8 Na–O, 2 Hg–O, 6 K–O, 2 Tl–O | 2.36 | 0.891 | 0.599 | 0.585 |
| (010) | 108 | 200.6 | no | 7 Na–O, 3 Hg–O, 4 Ag–Hg, 6 K–O, 2 Tl–O, 2 Ag–Tl | 2.00 | 0.953 | 0.601 | 0.601 |
| (0 1 −1) | 108 | 158.6 | no | 5 K–O, 3 Na–O, 2 Tl–O, 1 Hg–O, 3 Ag–O, 1 Ag–Hg, 4 Ag–Tl | 2.83 | 0.915 | 0.602 | 0.602 |
| (111) | 108 | 150.3 | no | 9 K–O, 4 Na–O, 3 Tl–O, 1 Ag–Tl, 1 Hg–O, 1 Ag–Hg | 1.72 | 0.917 | 0.602 | 0.602 |
| (100) | 108 | 117.2 | no | 3 Tl–O, 1 Na–O, 6 K–O, 4 Ag–Hg, 5 Ag–Tl | 1.88 | 0.859 | 0.603 | 0.603 |
| (110) | 108 | 147.4 | no | 5 K–O, 4 Na–O, 4 Tl–O, 5 Ag–Hg, 2 Ag–Tl, 1 Ag–O | 1.84 | 0.832 | 0.607 | 0.607 |
| (010) | 54 | 100.3 | no | 1 Ag–O, 3 Ag–Hg, 4 Na–O, 1 Hg–O, 3 K–O, 1 Tl–O | 2.12 | 0.893 | 0.609 | 0.609 |
| (011) | 108 | 114.5 | no | 3 Ag–Hg, 4 K–O, 3 Na–O, 2 Tl–O, 2 Ag–Tl | 1.61 | 0.844 | 0.612 (cut to 40 steps, as more were rejected) | rejected |
| (1 0 −1) | 108 | 158.2 | no | 3 Ag–Hg, 5 Ag–Tl, 2 Tl–O, 2 Hg–O, 7 K–O, 4 Na–O | 1.98 | 1.010 | 0.613 | 0.613 |
| (110) | 108 | 147.4 | no | 4 K–O, 1 Na–O, 3 Tl–O, 1 Hg–O, 7 Ag–Hg, 2 Ag–Tl, 1 Ag–O | 1.70 | 0.903 | 0.614 | 0.614 |
| (1 0 −1) | 108 | 158.2 | no | 4 Na–O, 7 K–O, 2 Tl–O, 3 Ag–Hg, 5 Ag–Tl | 1.20 | 0.759 | 0.619 | 0.619 |
| (110) | 108 | 147.4 | no | 6 Ag–Hg, 6 Ag–Tl, 3 Tl–O, 2 Na–O, 4 K–O | 1.66 | 0.843 | 0.632 | 0.632 |
| (111) | 108 | 150.3 | no | 8 K–O, 3 Tl–O, 1 Ag–Tl, 1 Hg–O, 4 Na–O, 1 Ag–Hg | 1.25 | 0.918 | 0.634 | 0.634 |
| (1 −1 0) | 108 | 160.8 | no | 5 Ag–Tl, 1 Ag–O, 5 Ag–Hg, 3 Tl–O, 3 Na–O, 9 K–O | 2.28 | 0.961 | 0.638 | 0.638 |
| (111) | 108 | 150.3 | no | 3 Tl–O, 5 Ag–Hg, 3 Ag–Tl, 1 Hg–O, 1 Na–O, 7 K–O | 1.29 | 0.892 | 0.662 | 0.662 |
| (011) | 108 | 114.5 | no | 2 Tl–O, 3 Na–O, 6 K–O, 3 Ag–Tl, 3 Ag–Hg | 2.44 | 0.955 | 0.669 | 0.669 |
| (1 −1 0) | 108 | 160.8 | no | 5 Ag–Hg, 4 Ag–Tl, 1 Ag–O, 3 Tl–O, 3 Na–O, 9 K–O | 2.28 | 0.986 | 0.671 | 0.671 |
| (0 1 −1) | 108 | 158.6 | no | 5 K–O, 3 Na–O, 2 Tl–O, 1 Hg–O, 3 Ag–O, 1 Ag–Hg, 4 Ag–Tl | 1.45 | 0.936 | 0.672 | 0.672 |
| (1 −1 0) | 108 | 160.8 | no | 5 Ag–Hg, 4 Tl–O, 3 Na–O, 6 K–O, 1 Hg–O, 2 Ag–O, 2 Ag–Tl | 1.67 | 0.990 | 0.695 | 0.695 |
| (0 1 −1) | 108 | 158.6 | no | 8 Ag–Tl, 4 Ag–Hg, 1 Ag–O, 9 K–O, 2 Na–O, 3 Tl–O | 1.42 | 0.932 | 0.698 | 0.698 |
| (111) | 108 | 150.3 | no | 3 Tl–O, 7 Ag–Hg, 6 Ag–Tl, 2 Na–O, 8 K–O | 2.74 | 1.027 | 0.762 | 0.759 |
| (1 0 −1) | 108 | 158.2 | no | 4 Na–O, 7 K–O, 2 Tl–O, 7 Ag–Tl, 7 Ag–Hg | 1.69 | 0.979 | 0.775 (cut to 40 steps, as more were rejected) | rejected |
| (010) | 54 | 100.3 | no | 5 Ag–Tl, 6 Ag–Hg, 1 Ag–O, 2 Na–O, 3 K–O | 1.79 | 1.129 | 0.839 | 0.839 |

A face's best cut is its lowest, though a tie within 5% goes to one with like sides, and then to the one with fewest atoms. The whole ranking took 14 minutes on a machine with 16 CPU cores.

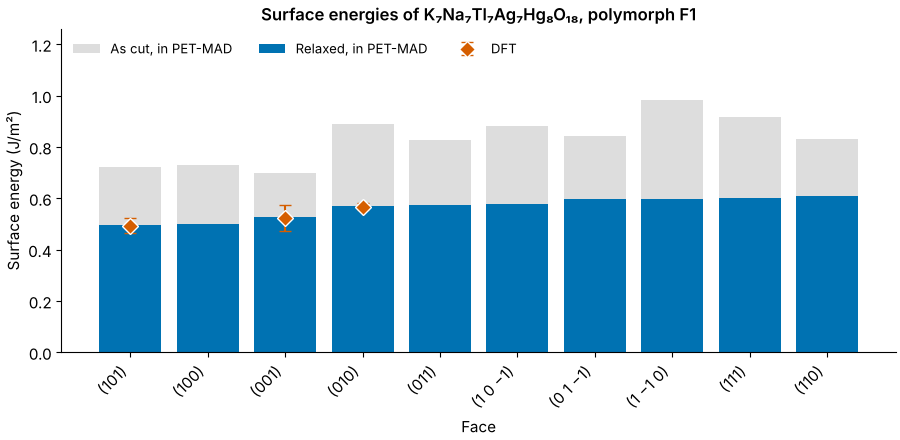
The energy of each face's best cut, before and after relaxing in PET-MAD, and in DFT for the faces that were run there, with their numerical errors where those are larger than the markers.

### The equilibrium shape

By Wulff's construction, the shape of least surface energy for its volume has each face at a distance from the centre in proportion to its γ. A face whose plane lies outside the others' doesn't appear. Where a slab's sides differ, both get their mean energy.

| Face | γ (J/m²) | Share of the area |
| --- | --- | --- |
| (101) | 0.497 | 15% |
| (100) | 0.500 | 14% |
| (001) | 0.527 | 14% |
| (010) | 0.570 | 13% |
| (011) | 0.572 | 14% |
| (1 0 −1) | 0.580 | 7% |
| (0 1 −1) | 0.596 | 5% |
| (1 −1 0) | 0.598 | 5% |
| (111) | 0.602 | 6% |
| (110) | 0.607 | 7% |

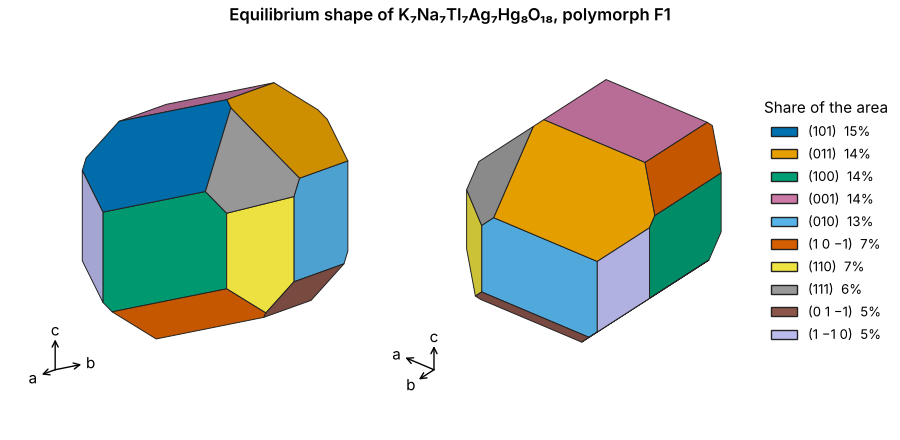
The equilibrium shape by Wulff's construction from PET-MAD's surface energies, seen from two directions. Faces that symmetry makes equal share a colour with their opposites, and the arrows are the cell's edges.

The mean over the area is Σ share × γ = 0.551 J/m², and the faces' spread about it is 7% of that. With the distances in units of γ, the shape has an area of 4.777 and a volume of 0.8775, so its shape factor A/V^(2/3) is 5.21, against (36π)^(1/3) = 4.84 for a sphere. The crystal has 18.98 Å³ an atom, so a particle whose volume is that of a cube of side L has a surface energy per atom of 34.39 meV/Å² × 5.21 × 18.98 Å³/L, which is 68 meV for 5 nm, 17 meV for 20 nm and 3 meV for 100 nm.

### Slabs in DFT

The faces (101), (001) and (010) are calculated in r²SCAN+rVV10, in VASP with a 600 eV cutoff. Each run starts from PET-MAD's slab. After each DFT point, the next geometry is the least of PET-MAD's energy with its slope corrected to DFT's forces, within 0.2 Å.

#### The (101) face

The slab has 108 atoms in 2 repeats of the crystal, and as cut is 14.9 Å thick between its outermost atoms, with 15.6 Å of vacuum. Its surface cell is 10.853 by 13.489 Å at 78.8°, with an area of 143.62 Å², and its k-mesh is 2×2×1. The cut breaks 3 Tl–O bonds, 10 K–O bonds, 1 Ag–Tl bond, 4 Ag–Hg bonds and 1 Ag–O bond in each surface cell. For speed the projectors are applied in real space, here and in the crystal's run. Its two sides differ, so a dipole correction is applied, and the energy is the mean of the two. The 41 atoms nearest the middle are held.

The crystal itself is calculated first, in a cell with the same surface vectors and a 2×2×3 mesh, so that errors of the mesh cancel. VASP printed:

```
  FREE ENERGIE OF THE ION-ELECTRON SYSTEM (eV)
  ---------------------------------------------------
  free  energy   TOTEN  =     -1117.52452693 eV

  energy  without entropy=    -1117.52452693  energy(sigma->0) =    -1117.52452693

 POSITION                                       TOTAL-FORCE (eV/Angst)
 -----------------------------------------------------------------------------------
     13.48994      7.50481      4.65221         0.004494      0.002466     -0.005199
      5.99659      5.65918      1.20901         0.009424      0.000761      0.001078
     12.24252      4.77828      6.39245        -0.006514      0.003911     -0.012874
      6.24291      2.24097      2.67458         0.006939      0.006782      0.005606
      6.51962      8.98052      1.40997        -0.001862     -0.005884      0.002546
      4.16297      4.46820      4.44867         0.001947     -0.000813     -0.001353
      9.41111      7.78947      2.02923        -0.000415      0.000778     -0.001303
      4.63887     -1.11987      6.26016         0.002584     -0.000916      0.013863
      4.23558      0.71952      0.76534        -0.002898     -0.007015      0.003877
     11.88749     10.52625      3.30148         0.001118     -0.003944     -0.006212
      2.05075     -1.00359      2.80988        -0.001935      0.003513     -0.004689
     11.77737      6.83687      0.28838        -0.003442      0.018855      0.001350
      7.61170      8.72113      4.63300         0.006896     -0.003004     -0.006537
      9.57562      3.97140      1.78952        -0.014603      0.003482      0.010013
      5.87849      7.04565      6.67152         0.003075     -0.002748      0.001805
      8.07253     -3.09502      6.57488        -0.004439     -0.000949     -0.003095
      3.12934      9.24413      1.13917        -0.003223      0.003705      0.005967
      5.16813      1.78652      5.85284         0.004901      0.003791     -0.015486
      5.04973     10.62203      1.18234         0.007384     -0.001193     -0.005575
      4.83015      7.68069      0.71845         0.002617     -0.002133      0.005533
      5.84503     -3.00994      6.12477         0.007707      0.003408     -0.001836
      3.41118      3.21611      6.23725        -0.002271      0.000037      0.007998
     11.40730      8.97084      1.32088         0.006150      0.014299      0.001293
     10.63875      5.90982      1.95511        -0.010243      0.007286      0.008944
      7.36613      3.63808      1.21245        -0.000737      0.012619      0.008403
     10.47019     -3.90103      6.40391         0.003303     -0.001018     -0.001553
     10.62488      8.39092      4.43625        -0.003409      0.000922      0.000875
      4.15897      3.54662      1.86425        -0.002868      0.005014      0.000072
      5.53849      6.72809      4.02971        -0.001299     -0.004127     -0.003556
      4.41239      0.30946      3.51554        -0.001797     -0.004424      0.002647
      3.50200      6.18511      6.75723         0.000494      0.000401      0.000164
      3.02869     -2.73863      4.82161        -0.001554     -0.000016      0.002499
      7.52024     -1.54857      2.39879        -0.002207     -0.002597      0.002337
     10.43819      5.98450      6.84097        -0.004972      0.009132      0.009862
      8.99279      3.66923      3.86038         0.004114     -0.002211     -0.001332
     11.16644      2.61394      1.55407        -0.001818      0.000911     -0.003895
      9.02268      1.30621      5.58116        -0.010012     -0.004015     -0.001123
      8.25109      4.10442      6.42740         0.004418      0.001326      0.001697
      8.54277     -1.43120      5.13049         0.010213      0.003266     -0.000491
      2.90329      8.37033      2.89608         0.000041     -0.007463     -0.001732
      3.28777      0.27800      6.84635         0.001026     -0.014705     -0.009295
     10.88600      3.07388      6.14771         0.004540     -0.003187      0.007914
     12.27943      1.56741      4.06679        -0.001603     -0.003317      0.000469
     11.04566     -1.71566      3.08737        -0.006144     -0.008121     -0.005720
     11.09211     -0.60238      6.35580         0.007731     -0.008765     -0.012358
      9.18406      0.82150      2.82508         0.006352     -0.007517     -0.006762
      7.73841      6.72446      1.48867        -0.005489     -0.002547      0.005213
      8.03369      7.14290      6.17941        -0.001471     -0.000019     -0.000525
      6.56053      0.14769      6.05908        -0.003339     -0.003073      0.009266
      6.52095      0.64785      1.12027         0.006832     -0.002530     -0.000127
      8.20899      9.71068      2.64177        -0.005185     -0.001938     -0.004022
     12.86212      5.13781      4.02510         0.004994      0.001842      0.001318
      2.01175      0.63999      0.89223        -0.001686      0.006855     -0.001211
      6.18406      3.41374      4.59214        -0.011860     -0.005170     -0.004749
 -----------------------------------------------------------------------------------
    total drift:                                0.031324      0.007423      0.021978
```

Its 54 atoms have −1117.5245 eV, or −20.69490 eV each, and its largest force is 0.019 eV/Å. Those leftover forces are taken off the slab's, and the work that they do is added back to its energy, so that only the face moves the atoms.

The slab's point 1:

```
       N       E                     dE             d eps       ncg     rms          rms(c)
DAV:   1    -0.222626206071E+04   -0.22263E+04   -0.21660E+01  7470   0.155E+01    0.536E+00
DAV:   2    -0.222620387431E+04    0.58186E-01   -0.17758E+00 10455   0.402E+00    0.407E+00
DAV:   3    -0.222611317034E+04    0.90704E-01   -0.35893E-01  9615   0.177E+00    0.262E+00
DAV:   4    -0.222610002301E+04    0.13147E-01   -0.75286E-02 10485   0.800E-01    0.173E+00
DAV:   5    -0.222609291302E+04    0.71100E-02   -0.42209E-02  9705   0.701E-01    0.524E-01
DAV:   6    -0.222609162602E+04    0.12870E-02   -0.74405E-03  8775   0.364E-01    0.326E-01
DAV:   7    -0.222609130396E+04    0.32206E-03   -0.24656E-03 10185   0.154E-01    0.249E-01
DAV:   8    -0.222609100419E+04    0.29977E-03   -0.59703E-04  8145   0.830E-02    0.137E-01
DAV:   9    -0.222609088950E+04    0.11468E-03   -0.29518E-04  7290   0.515E-02    0.505E-02
DAV:  10    -0.222609090014E+04   -0.10633E-04   -0.10455E-04  5280   0.389E-02
   1 F= -.22260909E+04 E0= -.22260909E+04  d E =-.217085-103

  FREE ENERGIE OF THE ION-ELECTRON SYSTEM (eV)
  ---------------------------------------------------
  free  energy   TOTEN  =     -2226.09090014 eV

  energy  without entropy=    -2226.09090014  energy(sigma->0) =    -2226.09090014

 dipolmoment           0.000000      0.000000      0.246582 electrons x Angstroem

 POSITION                                       TOTAL-FORCE (eV/Angst)
 -----------------------------------------------------------------------------------
      2.92639      9.91354      8.37049         0.086491      0.001091     -0.004147
      3.57840      0.63638      8.50597         0.014940      0.067318     -0.047293
      3.99412      7.06263      9.60992         0.033555     -0.016645     -0.031233
      3.72316      4.04169     10.07675         0.087845      0.034479     -0.095665
     11.08828      9.94910     10.00239         0.026710     -0.009938     -0.066369
      7.04414      2.17743     10.40562         0.042960      0.061361     -0.061356
      4.67966     12.12165     10.44023         0.023674     -0.123294     -0.098328
     11.64574      6.63754     10.94225        -0.006308      0.020088     -0.066932
      4.26374      0.74499     11.61537         0.027715     -0.028991     -0.031784
      3.06656      9.16853     11.98912         0.012660     -0.012800     -0.069785
      6.04129      5.68327     11.95311         0.109944      0.059479     -0.067921
      6.49547      8.98915     12.31582        -0.010844     -0.058097     -0.045668
      9.57562      3.97140     12.67914         0.069403      0.000034      0.045612
      9.41111      7.78947     12.91885        -0.068631     -0.090701     -0.125876
      6.24291      2.24097     13.56420        -0.024427     -0.168162      0.008123
      4.66488     12.22963     13.69950        -0.091655      0.012963      0.054852
     11.88749     10.52625     14.19110        -0.020157     -0.033376     -0.081421
      4.16297      4.46820     15.33829        -0.025445      0.032673     -0.059503
      7.61170      8.72113     15.52262         0.008204      0.106235     -0.121940
      2.63690      7.50481     15.54183         0.071417      0.090113     -0.018398
      5.16813      1.78652     16.74245         0.108787      0.019258      0.010844
      7.25300     12.11335     17.14978         0.090873      0.164809      0.052608
      1.38948      4.77828     17.28207         0.027700     -0.041111      0.005268
     10.68666     10.13819     17.46450        -0.007683     -0.201581     -0.100991
      5.87849      7.04565     17.56114         0.056190     -0.013046     -0.065218
      1.93768      1.66399     18.24767        -0.014210      0.067619      0.039427
      8.00719      8.72420     18.82084         0.011593     -0.036045     -0.004350
      4.36156      4.02676     19.23525        -0.051801     -0.076968      0.047427
      7.17127      0.63639     19.20312         0.036760     -0.004367      0.003829
      7.78824      3.98511     19.40750         0.048720      0.014394     -0.029026
      2.49654     12.08207     19.67484         0.002931     -0.010553      0.144880
     10.50211      2.70773     20.39142        -0.031319      0.058499      0.028965
      9.99648     10.46048     20.68235        -0.010604     -0.012801     -0.012676
      5.65669      7.19321     20.74174        -0.081236      0.042510      0.030531
      2.11271      5.31148     21.12262         0.021952      0.049537      0.085793
      2.90466      1.18493     21.59545         0.096561      0.130769     -0.104470
      4.90293      2.06856      9.71778        -0.002205      0.024730      0.036116
      2.15691      8.33148      9.93868        -0.018902      0.003549      0.029663
      4.83654      7.65571     11.63109        -0.004490      0.022019      0.031477
      5.02965     10.63188     12.09672         0.001041      0.023575      0.002727
      7.34836      3.70010     12.22211         0.034004     -0.012021      0.021428
     11.26410      8.86066     12.06259         0.012284      0.016849      0.009002
     10.63875      5.90982     12.84473        -0.016639     -0.142657     -0.064056
      8.45916     10.22328     17.01439        -0.064393     -0.019009      0.355356
      3.41118      3.21611     17.12687         0.046742     -0.007142      0.133526
      6.09928      2.62764     18.74913        -0.037886      0.020233      0.008034
      6.18391      5.50235     19.28498        -0.005668     -0.022100      0.008837
     10.92344     11.90581     18.92583         0.030568     -0.022436      0.043798
      1.57998      3.84244     19.38714         0.029770      0.000537     -0.070390
      1.06451      0.74861     20.21299         0.026252      0.035333     -0.024911
      4.51867     12.02603      7.73555        -0.012009      0.047070      0.082308
      2.21570      2.67801      8.44131         0.033656     -0.021163      0.019890
      9.26582      1.22755     10.13738         0.025612      0.024041      0.008921
      2.32985     11.23429     10.66101         0.003294      0.032900      0.014541
      4.15897      3.54662     12.75387         0.046326     -0.057389     -0.120917
      4.41239      0.30946     14.40516        -0.067945     -0.004896     -0.033622
      5.53849      6.72809     14.91933         0.056904      0.019336      0.047906
     10.62488      8.39092     15.32587        -0.006708      0.032923      0.018870
      5.64282     10.49459     15.71123        -0.002772      0.013862      0.054687
      2.23127      9.33218     17.29353        -0.044590      0.021837      0.119701
      3.50200      6.18511     17.64685         0.116399     -0.162234      0.066209
      8.07627     12.38551     20.58832         0.035359     -0.041990     -0.008525
      7.93497      8.36473     21.49086        -0.024240     -0.002836     -0.062301
      1.25475      3.15271     22.51205         0.034245      0.012963      0.009136
      7.69342      3.94960      9.37529        -0.111967     -0.033093     -0.012445
      7.78459      6.69020      9.07730        -0.043705     -0.135230      0.044252
      7.18625      9.49723     10.26116        -0.004649      0.016629      0.004325
      9.38125     11.29328     10.56781        -0.043210      0.019632      0.040367
     11.15712      2.60933     12.44833        -0.004994      0.016657     -0.076698
     10.13437     11.68464     13.28841         0.031954     -0.010677     -0.008470
      8.99279      3.66923     14.75000         0.069939      0.016931      0.007287
     11.15690     11.80202     16.02011         0.093923      0.018866     -0.183162
      9.02268      1.30621     16.47078         0.013063     -0.009799      0.077941
      8.25109      4.10442     17.31702         0.245208      0.081149     -0.344823
     10.43819      5.98450     17.73059         0.042986      0.072747     -0.082904
      4.11842     10.78847     19.44704        -0.073313     -0.012333      0.023890
     11.66959      6.75732     20.21607         0.015810     -0.015410      0.100148
     12.09603     10.87152     20.98080         0.065468     -0.030971     -0.000203
      9.63344      8.44181      9.45228         0.045438      0.058265      0.010182
     10.13792      4.94255      9.88957         0.041563      0.068401      0.090644
      2.29558      5.38463     10.55140        -0.144683     -0.065233      0.011857
      7.75704      6.74480     12.30162         0.000533     -0.008456      0.010723
      9.18406      0.82150     13.71470         0.042408      0.004883     -0.028553
      2.90329      8.37033     13.78570        -0.287817     -0.046992     -0.006660
      2.80674     11.51756     13.97699         0.103147      0.096773      0.130335
      1.42639      1.56741     14.95641         0.002786     -0.047967     -0.088875
     10.88600      3.07388     17.03733        -0.007571     -0.085875     -0.128069
      2.85320     12.63084     17.24542        -0.011854      0.110461     -0.004542
      3.28777      0.27800     17.73597        -0.155372     -0.123567     -0.044538
      8.87582      1.67302     19.70074         0.012570     -0.011940     -0.044257
      2.36752      8.68738     22.17913         0.073245     -0.044204     -0.018984
      3.79324      2.55789     20.49899        -0.065106      0.049894     -0.090929
      3.90375      6.24821     20.98647        -0.105890     -0.046326     -0.034695
      5.12251     10.76567     22.15385        -0.053589      0.014269     -0.009624
     11.73389     10.18217      7.55423         0.046303      0.013972      0.181095
      4.92274      8.82602      8.51584        -0.082358      0.081730     -0.009424
      5.41995      5.42847      9.56846         0.039775     -0.117473      0.123815
      6.90141     12.34835      9.83520        -0.048948      0.103611      0.037870
      2.02786      0.67392     11.66995        -0.071415      0.047460      0.058832
      6.51587      0.68466     11.99641        -0.063215      0.002627      0.008455
      8.20899      9.71068     13.53139        -0.025442     -0.002595      0.116800
      2.00908      5.13781     14.91472         0.025178     -0.013248      0.007476
      6.18406      3.41374     15.48176        -0.041943     -0.005226      0.194293
      6.56053      0.14769     16.94870        -0.344080      0.168099     -0.131371
      8.03369      7.14290     17.06903        -0.000350     -0.085289      0.132522
      5.74189      8.75035     18.92394         0.022013     -0.061367      0.069228
     10.28297      8.81546     19.22283        -0.088480      0.146552      0.031229
      9.37032      4.81181     20.68810        -0.050626     -0.126970     -0.049564
 -----------------------------------------------------------------------------------
    total drift:                                0.090431     -0.033578     -0.085315
```

The slab's point 2, which is its lowest:

```
       N       E                     dE             d eps       ncg     rms          rms(c)
DAV:   1    -0.213141395328E+04   -0.21314E+04   -0.50519E+03  8145   0.212E+02    0.992E+01
DAV:   2    -0.222176036355E+04   -0.90346E+02   -0.94706E+02  9015   0.641E+01    0.174E+01
DAV:   3    -0.222646762126E+04   -0.47073E+01   -0.49118E+01 10695   0.152E+01    0.178E+01
DAV:   4    -0.222653649517E+04   -0.68874E-01   -0.19654E+00  9825   0.341E+00    0.154E+01
DAV:   5    -0.222635139756E+04    0.18510E+00   -0.26524E-01 10305   0.140E+00    0.126E+01
DAV:   6    -0.222617751577E+04    0.17388E+00   -0.46187E-01  8925   0.212E+00    0.660E+00
DAV:   7    -0.222618589351E+04   -0.83777E-02   -0.23455E-01 10065   0.955E-01    0.345E+00
DAV:   8    -0.222619041321E+04   -0.45197E-02   -0.37918E-02 10095   0.426E-01    0.245E+00
DAV:   9    -0.222619488647E+04   -0.44733E-02   -0.31169E-02  8535   0.594E-01    0.715E-01
DAV:  10    -0.222619214108E+04    0.27454E-02   -0.12401E-02  9720   0.426E-01    0.371E-01
DAV:  11    -0.222619204500E+04    0.96080E-04   -0.35554E-03 10110   0.165E-01    0.178E-01
DAV:  12    -0.222619212279E+04   -0.77786E-04   -0.73137E-04  8325   0.794E-02    0.117E-01
DAV:  13    -0.222619220854E+04   -0.85748E-04   -0.21724E-04  6900   0.416E-02    0.591E-02
DAV:  14    -0.222619228431E+04   -0.75770E-04   -0.79586E-05  5640   0.248E-02    0.423E-02
DAV:  15    -0.222619236614E+04   -0.81836E-04   -0.70919E-05  5370   0.189E-02    0.238E-02
DAV:  16    -0.222619240843E+04   -0.42288E-04   -0.22400E-05  4350   0.199E-02    0.132E-02
DAV:  17    -0.222619245554E+04   -0.47105E-04   -0.27384E-05  4350   0.130E-02    0.830E-03
DAV:  18    -0.222619249421E+04   -0.38672E-04   -0.13951E-05  4170   0.119E-02    0.412E-03
DAV:  19    -0.222619253078E+04   -0.36570E-04   -0.23966E-05  4515   0.932E-03    0.540E-03
DAV:  20    -0.222619255655E+04   -0.25770E-04   -0.10579E-05  4215   0.849E-03
   1 F= -.22261926E+04 E0= -.22261926E+04  d E =-.134957E-84

  FREE ENERGIE OF THE ION-ELECTRON SYSTEM (eV)
  ---------------------------------------------------
  free  energy   TOTEN  =     -2226.19255655 eV

  energy  without entropy=    -2226.19255655  energy(sigma->0) =    -2226.19255655

 dipolmoment           0.000000      0.000000      0.174770 electrons x Angstroem

 POSITION                                       TOTAL-FORCE (eV/Angst)
 -----------------------------------------------------------------------------------
      2.91739      9.96588      8.43117         0.016438      0.010481      0.020340
      3.56673      0.68722      8.51316        -0.005636      0.012505      0.016304
      4.00786      7.08625      9.60642         0.008442     -0.022079     -0.012153
      3.71124      4.07524     10.04766         0.000336     -0.005386      0.014726
     11.09108      9.96832     10.05900        -0.011098      0.008137      0.016357
      7.04176      2.14345     10.39903         0.006823      0.005874     -0.016323
      4.69959     12.09785     10.43335        -0.014755      0.020334      0.022879
     11.63133      6.66115     10.93830        -0.012935     -0.015289      0.004122
      4.24559      0.76669     11.62089        -0.004476      0.007043      0.017765
      3.08401      9.16458     11.98891        -0.003347      0.007290      0.011779
      6.06146      5.68202     11.93386         0.010488      0.000484      0.015087
      6.51345      8.97825     12.29204         0.007829      0.001420      0.026298
      9.57562      3.97140     12.67914         0.092339      0.033513      0.015960
      9.41111      7.78947     12.91885         0.013309     -0.048961     -0.069027
      6.24291      2.24097     13.56420        -0.029847     -0.123913      0.023783
      4.66488     12.22963     13.69950        -0.110100      0.002754      0.047924
     11.88749     10.52625     14.19110        -0.004179     -0.039645     -0.097865
      4.16297      4.46820     15.33829        -0.020985      0.032747     -0.074502
      7.61170      8.72113     15.52262         0.001755      0.106292     -0.124825
      2.63690      7.50481     15.54183         0.056910      0.092678     -0.020214
      5.16813      1.78652     16.74245         0.097045      0.027605      0.023176
      7.25300     12.11335     17.14978         0.075548      0.160281      0.066352
      1.38948      4.77828     17.28207         0.006896     -0.020646     -0.027877
     10.68666     10.13819     17.46450        -0.002156     -0.181555     -0.049799
      5.87849      7.04565     17.56114         0.042268     -0.032629     -0.059499
      1.94296      1.67479     18.24604         0.003812      0.014250      0.003424
      7.98490      8.72707     18.82572        -0.000827     -0.008877      0.002306
      4.33556      4.04597     19.20814        -0.011937     -0.007001      0.010977
      7.19085      0.62521     19.18760         0.015605     -0.002294      0.001224
      7.77474      3.98217     19.39719         0.004851     -0.009346      0.002129
      2.48842     12.08823     19.75013        -0.016444     -0.006172      0.016759
     10.50231      2.71587     20.38545         0.007029     -0.000579      0.002793
     10.01310     10.45978     20.68938         0.018539      0.022679      0.004412
      5.59161      7.19016     20.74451        -0.018057     -0.007963     -0.000676
      2.06111      5.30849     21.17412        -0.001151     -0.018548      0.004836
      2.92761      1.19735     21.56646         0.001451      0.011527     -0.009228
      4.87960      2.10372      9.74973        -0.003808      0.002329      0.014340
      2.15411      8.34405      9.95077         0.001112      0.001377      0.011938
      4.84161      7.65857     11.63655         0.002692     -0.007987     -0.001152
      5.05593     10.63306     12.10332         0.015685      0.004651      0.003740
      7.36466      3.68123     12.21340        -0.012624      0.029158      0.011706
     11.27571      8.86998     12.09615        -0.005611      0.034920     -0.018065
     10.63875      5.90982     12.84473         0.007230     -0.099498     -0.042439
      8.45916     10.22328     17.01439        -0.072614     -0.019992      0.349463
      3.41118      3.21611     17.12687         0.035470      0.005903      0.096492
      6.08824      2.62797     18.74768         0.017552     -0.009050      0.004522
      6.16257      5.49882     19.29580         0.002477      0.001318     -0.018748
     10.98524     11.89589     18.96314        -0.006177     -0.014622     -0.005021
      1.57159      3.86332     19.37853        -0.015302     -0.008019      0.009713
      1.08042      0.76085     20.20054        -0.021186     -0.003557      0.001155
      4.46160     12.10663      7.79195        -0.010635      0.008992     -0.003263
      2.22996      2.72701      8.40067         0.005810      0.005425     -0.019890
      9.24432      1.17795     10.08516        -0.005400      0.005651     -0.001090
      2.33971     11.25765     10.73720        -0.006643      0.013525      0.001337
      4.15897      3.54662     12.75387         0.030447     -0.032631     -0.148932
      4.41239      0.30946     14.40516        -0.082689     -0.002008     -0.015431
      5.53849      6.72809     14.91933         0.066348      0.017250      0.053650
     10.62488      8.39092     15.32587        -0.013078      0.027797      0.036127
      5.64282     10.49459     15.71123         0.006036      0.008322      0.074882
      2.23127      9.33218     17.29353        -0.066728     -0.006739      0.104613
      3.50200      6.18511     17.64685         0.105951     -0.146741      0.047918
      8.11250     12.33256     20.54774         0.009671     -0.009752     -0.010527
      7.88462      8.33378     21.46893        -0.016477     -0.010079     -0.003645
      1.28605      3.14130     22.53019        -0.010111      0.006692     -0.008532
      7.62780      3.90767      9.35128         0.007734     -0.005949      0.005597
      7.85132      6.61145      9.13517         0.002816     -0.007763     -0.005261
      7.18690      9.49975     10.23193        -0.005246      0.017620     -0.006434
      9.34836     11.29569     10.58856        -0.001216      0.007246      0.002079
     11.13778      2.60229     12.38933        -0.008145     -0.003858      0.005737
     10.13437     11.68464     13.28841         0.022633      0.005158      0.018511
      8.99279      3.66923     14.75000         0.066716      0.018603      0.021979
     11.15690     11.80202     16.02011         0.064861      0.013413     -0.139530
      9.02268      1.30621     16.47078         0.006539     -0.002689      0.068488
      8.25109      4.10442     17.31702         0.234323      0.088720     -0.375975
     10.43819      5.98450     17.73059         0.043847      0.096513     -0.056523
      4.07009     10.76217     19.47761        -0.019524     -0.000678      0.008888
     11.60970      6.75196     20.26754         0.004192      0.005439      0.022309
     12.13885     10.77888     21.01760        -0.003908      0.009664      0.003754
      9.65840      8.41752      9.51758        -0.012413      0.006745     -0.007209
     10.10734      4.84599      9.98464        -0.015549     -0.013396     -0.003386
      2.26308      5.39574     10.53191         0.017815      0.001018     -0.010708
      7.76725      6.74256     12.29808        -0.005761      0.001838      0.003709
      9.18406      0.82150     13.71470         0.041285      0.013600     -0.051340
      2.90329      8.37033     13.78570        -0.235190     -0.060899     -0.001884
      2.80674     11.51756     13.97699         0.122292      0.090200      0.186306
      1.42639      1.56741     14.95641        -0.010222     -0.022263     -0.145656
     10.88600      3.07388     17.03733         0.000994     -0.082928     -0.131923
      2.85320     12.63084     17.24542         0.015061      0.090621      0.061853
      3.28777      0.27800     17.73597        -0.168643     -0.083422     -0.047043
      8.89444      1.66752     19.67028        -0.017190     -0.003239     -0.001786
      2.47180      8.66745     22.25363         0.038902     -0.008243     -0.004017
      3.78014      2.57295     20.45979        -0.002825      0.012304     -0.006880
      3.84563      6.23457     20.99054        -0.006081     -0.006031     -0.000563
      5.08318     10.94822     22.16460        -0.011921      0.027958     -0.002836
     11.70879     10.38217      7.71858        -0.023659      0.013771     -0.024074
      4.90130      8.91101      8.56216         0.010696     -0.000318      0.011954
      5.42195      5.44972      9.57810        -0.014439      0.014596     -0.007670
      6.90707     12.39027      9.82588         0.016959     -0.018977     -0.027672
      2.01108      0.66589     11.65968         0.009713     -0.016760     -0.012565
      6.49690      0.67712     12.00487         0.018140     -0.013187      0.009819
      8.20899      9.71068     13.53139        -0.047612     -0.033324      0.069878
      2.00908      5.13781     14.91472         0.022002     -0.013575      0.012914
      6.18406      3.41374     15.48176        -0.038684     -0.006387      0.179531
      6.56053      0.14769     16.94870        -0.267386      0.109053     -0.134584
      8.03369      7.14290     17.06903        -0.034565     -0.066938      0.164154
      5.71381      8.74042     18.93113         0.001851     -0.003416     -0.003825
     10.25984      8.82674     19.23299         0.006809     -0.005051     -0.002186
      9.34109      4.77027     20.71508        -0.003182      0.005566     -0.000516
 -----------------------------------------------------------------------------------
    total drift:                                0.000461     -0.010505     -0.069540
```

The whole job in r²SCAN+rVV10, with the crystal's run, took 94 minutes on a machine with 60 CPU cores. For each point the relaxation's driver returned the following. Its force is the largest on a free atom, after the crystal's are taken off.

| Point | Energy (eV) | Work added back (eV) | Largest force (eV/Å) | Surface energy (J/m²) | Expected further fall (J/m²) | Electronic cycles |
| --- | --- | --- | --- | --- | --- | --- |
| 1 | −2226.0909 | −0.0046 | 0.193 | 0.4994 | 0.0051 | 10 |
| 2 | −2226.1926 | −0.0042 | 0.040 | 0.4938 | 0.0012 | 20 |

At the lowest point, γ = (E_slab + W − N e_crystal)/2A = (−2226.1926 + (−0.0042) − 108 × (−20.69490))/(2 × 143.62) = 0.03082 eV/Å², or 0.494 J/m². PET-MAD gave 0.497. The largest force on a held atom is 0.45 eV/Å. The relaxation ends here, since the forces on free atoms are under 0.04 eV/Å.

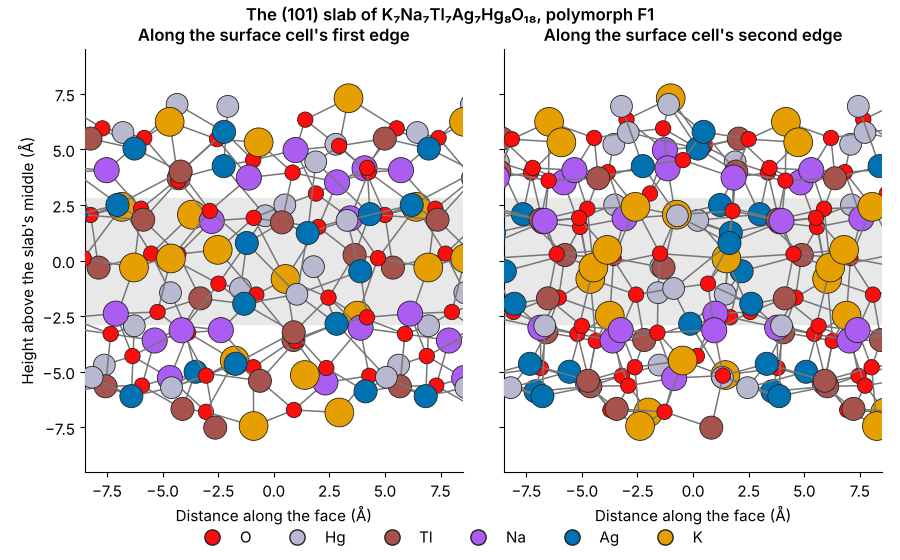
The (101) slab at its lowest point in DFT, seen edge on from two directions, with vacuum above and below. The grey band spans the atoms that were held where the crystal has them.

To test the thickness, the same cut is relaxed in PET-MAD with more repeats and a deeper skin of free atoms, in the cut's own symmetry. It returned:

| Atoms | Thickness (Å) | Energy (eV) | Crystal's energy per atom (eV) | γ (J/m²) |
| --- | --- | --- | --- | --- |
| 108 | 14.90 | −417.8992 | −3.951911 | 0.4968 |
| 162 | 22.03 | −631.4990 | −3.951911 | 0.4859 |

In the search for molecules' sites, one side of this face fell by 0.257 eV in 143.6 Å² of PET-MAD's slab, or 0.029 J/m². That is added to its error bar.

Once relaxed it has K and Hg outermost on top and Tl and K below. The atom that moved most is O 36, by 1.82 Å. The atoms are numbered in the order of VASP's output. In the table x and y lie in the face and z is the height above the slab's middle, all in Å. The move is from the atom's place in the crystal, and a positive outward move is away from the middle. Neighbours are counted out to the bonds' cutoffs.

| Atom | x | y | z | Move | Outward | Neighbours in the crystal, as cut and relaxed |
| --- | --- | --- | --- | --- | --- | --- |
| O 1 | 2.917 | 9.966 | −6.797 | 0.457 | −0.228 | 6, 5, 5 |
| O 2 | 3.567 | 0.687 | −6.715 | 0.346 | −0.125 | 6, 4, 4 |
| O 3 | 4.008 | 7.086 | −5.622 | 0.182 | +0.001 | 5, 4, 4 |
| O 4 | 3.711 | 4.075 | −5.181 | 0.206 | −0.033 | 6, 5, 5 |
| O 5 | 11.091 | 9.968 | −5.169 | 0.116 | +0.088 | 6, 6, 6 |
| O 6 | 7.042 | 2.143 | −4.829 | 0.160 | −0.069 | 6, 5, 5 |
| O 7 | 4.700 | 12.098 | −4.795 | 0.094 | −0.007 | 5, 5, 5 |
| O 8 | 11.631 | 6.661 | −4.290 | 0.331 | +0.240 | 4, 4, 4 |
| O 9 | 4.246 | 0.767 | −3.607 | 0.059 | +0.034 | 6, 6, 6 |
| O 10 | 3.084 | 9.165 | −3.239 | 0.100 | +0.040 | 6, 6, 6 |
| O 11 | 6.061 | 5.682 | −3.294 | 0.179 | +0.165 | 6, 6, 6 |
| O 12 | 6.513 | 8.978 | −2.936 | 0.010 | +0.008 | 4, 4, 4 |
| O 13 | 9.576 | 3.971 | −2.549 | held |  | 4, 4, 4 |
| O 14 | 9.411 | 7.789 | −2.309 | held |  | 5, 5, 5 |
| O 15 | 6.243 | 2.241 | −1.664 | held |  | 5, 5, 5 |
| O 16 | 4.665 | 12.230 | −1.529 | held |  | 5, 5, 5 |
| O 17 | 11.887 | 10.526 | −1.037 | held |  | 5, 5, 5 |
| O 18 | 4.163 | 4.468 | 0.110 | held |  | 6, 6, 6 |
| O 19 | 7.612 | 8.721 | 0.294 | held |  | 6, 6, 6 |
| O 20 | 2.637 | 7.505 | 0.314 | held |  | 6, 6, 6 |
| O 21 | 5.168 | 1.787 | 1.514 | held |  | 5, 5, 5 |
| O 22 | 7.253 | 12.113 | 1.922 | held |  | 6, 6, 5 |
| O 23 | 1.389 | 4.778 | 2.054 | held |  | 6, 6, 6 |
| O 24 | 10.687 | 10.138 | 2.236 | held |  | 6, 6, 6 |
| O 25 | 5.878 | 7.046 | 2.333 | held |  | 5, 5, 5 |
| O 26 | 1.943 | 1.675 | 3.018 | 0.126 | −0.067 | 4, 4, 4 |
| O 27 | 7.985 | 8.727 | 3.597 | 0.110 | +0.036 | 6, 6, 5 |
| O 28 | 4.336 | 4.046 | 3.980 | 0.124 | +0.045 | 6, 6, 6 |
| O 29 | 7.191 | 0.625 | 3.959 | 0.126 | −0.046 | 6, 5, 5 |
| O 30 | 7.775 | 3.982 | 4.169 | 0.189 | −0.037 | 4, 4, 4 |
| O 31 | 2.488 | 12.088 | 4.522 | 0.073 | −0.064 | 4, 4, 4 |
| O 32 | 10.502 | 2.716 | 5.157 | 0.337 | +0.332 | 5, 5, 5 |
| O 33 | 10.013 | 10.460 | 5.461 | 0.116 | −0.010 | 5, 4, 5 |
| O 34 | 5.592 | 7.190 | 5.516 | 0.227 | −0.090 | 5, 4, 4 |
| O 35 | 2.061 | 5.308 | 5.946 | 0.201 | −0.152 | 5, 4, 4 |
| O 36 | 2.928 | 1.197 | 6.338 | 1.822 | −1.110 | 6, 2, 3 |
| Na 37 | 4.880 | 2.104 | −5.479 | 0.200 | +0.130 | 4, 4, 4 |
| Na 38 | 2.154 | 8.344 | −5.278 | 0.145 | +0.041 | 5, 5, 5 |
| Na 39 | 4.842 | 7.659 | −3.592 | 0.038 | −0.028 | 4, 4, 4 |
| Na 40 | 5.056 | 10.633 | −3.125 | 0.034 | −0.031 | 4, 4, 4 |
| Na 41 | 7.365 | 3.681 | −3.015 | 0.119 | −0.111 | 4, 4, 4 |
| Na 42 | 11.276 | 8.870 | −3.132 | 0.201 | +0.114 | 5, 5, 5 |
| Na 43 | 10.639 | 5.910 | −2.384 | held |  | 3, 3, 3 |
| Na 44 | 8.459 | 10.223 | 1.786 | held |  | 4, 4, 4 |
| Na 45 | 3.411 | 3.216 | 1.899 | held |  | 5, 5, 5 |
| Na 46 | 6.088 | 2.628 | 3.519 | 0.157 | +0.005 | 4, 4, 4 |
| Na 47 | 6.163 | 5.499 | 4.068 | 0.089 | +0.089 | 4, 4, 4 |
| Na 48 | 10.985 | 11.896 | 3.735 | 0.331 | −0.274 | 4, 4, 4 |
| Na 49 | 1.572 | 3.863 | 4.150 | 0.107 | +0.033 | 5, 5, 5 |
| Na 50 | 1.080 | 0.761 | 4.972 | 0.284 | +0.221 | 3, 3, 4 |
| K 51 | 4.462 | 12.107 | −7.436 | 0.259 | −0.007 | 5, 3, 3 |
| K 52 | 2.230 | 2.727 | −6.828 | 0.500 | +0.176 | 3, 2, 2 |
| K 53 | 9.244 | 1.178 | −5.143 | 0.138 | +0.074 | 2, 1, 1 |
| K 54 | 2.340 | 11.258 | −4.491 | 0.235 | −0.225 | 5, 4, 4 |
| K 55 | 4.159 | 3.547 | −2.474 | held |  | 5, 5, 5 |
| K 56 | 4.412 | 0.309 | −0.823 | held |  | 5, 5, 5 |
| K 57 | 5.538 | 6.728 | −0.309 | held |  | 5, 5, 5 |
| K 58 | 10.625 | 8.391 | 0.098 | held |  | 5, 5, 5 |
| K 59 | 5.643 | 10.495 | 0.483 | held |  | 3, 3, 3 |
| K 60 | 2.231 | 9.332 | 2.065 | held |  | 2, 2, 2 |
| K 61 | 3.502 | 6.185 | 2.419 | held |  | 5, 5, 5 |
| K 62 | 8.113 | 12.333 | 5.319 | 0.970 | +0.659 | 5, 4, 2 |
| K 63 | 7.885 | 8.334 | 6.241 | 0.282 | −0.071 | 5, 3, 3 |
| K 64 | 1.286 | 3.141 | 7.302 | 0.422 | +0.070 | 5, 3, 3 |
| Ag 65 | 7.628 | 3.908 | −5.877 | 0.552 | −0.466 | 6, 3, 3 |
| Ag 66 | 7.851 | 6.611 | −6.093 | 0.276 | +0.201 | 5, 4, 4 |
| Ag 67 | 7.187 | 9.500 | −4.996 | 0.282 | −0.050 | 5, 5, 4 |
| Ag 68 | 9.348 | 11.296 | −4.640 | 0.190 | +0.007 | 4, 4, 4 |
| Ag 69 | 11.138 | 2.602 | −2.839 | 0.063 | +0.054 | 5, 5, 5 |
| Ag 70 | 10.134 | 11.685 | −1.940 | held |  | 4, 4, 4 |
| Ag 71 | 8.993 | 3.669 | −0.478 | held |  | 4, 4, 4 |
| Ag 72 | 11.157 | 11.802 | 0.792 | held |  | 6, 6, 6 |
| Ag 73 | 9.023 | 1.306 | 1.243 | held |  | 5, 5, 5 |
| Ag 74 | 8.251 | 4.104 | 2.089 | held |  | 5, 5, 5 |
| Ag 75 | 10.438 | 5.984 | 2.502 | held |  | 4, 4, 4 |
| Ag 76 | 4.070 | 10.762 | 4.249 | 0.111 | −0.101 | 5, 5, 4 |
| Ag 77 | 11.610 | 6.752 | 5.039 | 0.434 | −0.156 | 4, 4, 5 |
| Ag 78 | 12.139 | 10.779 | 5.789 | 1.448 | −0.867 | 4, 2, 4 |
| Hg 79 | 9.658 | 8.418 | −5.711 | 0.457 | +0.385 | 5, 4, 4 |
| Hg 80 | 10.107 | 4.846 | −5.244 | 0.373 | +0.126 | 3, 3, 3 |
| Hg 81 | 2.263 | 5.396 | −4.696 | 0.116 | +0.069 | 2, 2, 2 |
| Hg 82 | 7.767 | 6.743 | −2.930 | 0.087 | +0.080 | 4, 4, 3 |
| Hg 83 | 9.184 | 0.822 | −1.514 | held |  | 5, 5, 5 |
| Hg 84 | 2.903 | 8.370 | −1.443 | held |  | 2, 2, 2 |
| Hg 85 | 2.807 | 11.518 | −1.251 | held |  | 3, 3, 3 |
| Hg 86 | 1.426 | 1.567 | −0.272 | held |  | 1, 1, 1 |
| Hg 87 | 10.886 | 3.074 | 1.809 | held |  | 5, 5, 5 |
| Hg 88 | 2.853 | 12.631 | 2.017 | held |  | 3, 3, 3 |
| Hg 89 | 3.288 | 0.278 | 2.508 | held |  | 2, 2, 2 |
| Hg 90 | 8.894 | 1.668 | 4.442 | 0.175 | +0.157 | 4, 4, 4 |
| Hg 91 | 2.472 | 8.667 | 7.025 | 1.486 | +1.404 | 5, 3, 2 |
| Hg 92 | 3.780 | 2.573 | 5.232 | 0.851 | −0.461 | 2, 2, 2 |
| Hg 93 | 3.846 | 6.235 | 5.762 | 0.215 | −0.121 | 3, 2, 3 |
| Hg 94 | 5.083 | 10.948 | 6.936 | 1.275 | +0.073 | 1, 1, 1 |
| Tl 95 | 11.709 | 10.382 | −7.510 | 0.140 | +0.061 | 3, 2, 2 |
| Tl 96 | 4.901 | 8.911 | −6.666 | 0.462 | −0.215 | 5, 3, 3 |
| Tl 97 | 5.422 | 5.450 | −5.650 | 0.297 | +0.236 | 5, 5, 5 |
| Tl 98 | 6.907 | 12.390 | −5.402 | 0.165 | +0.108 | 5, 5, 5 |
| Tl 99 | 2.011 | 0.666 | −3.569 | 0.125 | +0.122 | 4, 4, 4 |
| Tl 100 | 6.497 | 0.677 | −3.223 | 0.038 | +0.005 | 5, 5, 5 |
| Tl 101 | 8.209 | 9.711 | −1.697 | held |  | 4, 4, 4 |
| Tl 102 | 2.009 | 5.138 | −0.314 | held |  | 3, 3, 3 |
| Tl 103 | 6.184 | 3.414 | 0.253 | held |  | 5, 5, 5 |
| Tl 104 | 6.561 | 0.148 | 1.720 | held |  | 5, 5, 5 |
| Tl 105 | 8.034 | 7.143 | 1.841 | held |  | 5, 5, 5 |
| Tl 106 | 5.714 | 8.740 | 3.703 | 0.035 | +0.015 | 4, 4, 4 |
| Tl 107 | 10.260 | 8.827 | 4.005 | 0.112 | +0.088 | 5, 5, 6 |
| Tl 108 | 9.341 | 4.770 | 5.487 | 0.190 | +0.049 | 4, 3, 3 |

These are the cut slab's bonds that have an atom within 2 Å of the outermost ones, with the same pairs of atoms after relaxing.

| Bond | Count | Mean and range as cut (Å) | Relaxed (Å) |
| --- | --- | --- | --- |
| Ag–Hg | 10 | 2.929 (2.63 to 3.06) | 3.001 (2.58 to 3.83) |
| Ag–O | 3 | 2.237 (2.17 to 2.29) | 2.155 (2.13 to 2.18) |
| Ag–Tl | 4 | 2.770 (2.70 to 2.85) | 2.842 (2.70 to 3.05) |
| Hg–O | 4 | 2.055 (1.98 to 2.19) | 2.041 (1.96 to 2.18) |
| K–O | 16 | 2.801 (2.59 to 3.03) | 2.820 (2.44 to 4.00) |
| Na–O | 7 | 2.338 (2.28 to 2.56) | 2.326 (2.27 to 2.45) |
| Tl–O | 12 | 2.315 (2.16 to 2.53) | 2.282 (2.14 to 2.46) |

The surface stress f is the face's pull on the crystal along it. VASP printed these stresses for the slab's lowest point and then for the crystal, where a negative one is tension. x and y are those of the coordinates above, in which the surface cell's edges are (10.853, 0.000) and (2.614, 13.233) Å.

```
  Direction    XX          YY          ZZ          XY          YZ          ZX
  in kB      -4.00132    -4.06153    -1.16782    -0.81584     0.09409     0.04536

  Direction    XX          YY          ZZ          XY          YZ          ZX
  in kB      -2.15428    -2.09692    -2.23238    -0.03424     0.04337    -0.02588
```

With the slab's cell of 4374.2 Å³, and the 2049.4 Å³ that its atoms fill in the crystal, f = −0.01 (σ_slab V_slab − σ_crystal V_crystal)/2A in N/m. So f_xx = −0.01 × (−4.001 × 4374.2 − (−2.154) × 2049.4)/(2 × 143.62) = 0.46 N/m, and likewise f_yy = 0.47 and f_xy = 0.12. Its principal values are 0.34 and 0.58 N/m. A positive value means that the face would shrink, and each is the mean of the slab's two sides.

At point 1, one step from the lowest, the slab's stress was:

```
  Direction    XX          YY          ZZ          XY          YZ          ZX
  in kB      -4.32833    -4.51595    -1.79156    -1.11292    -0.06861    -0.09682
```

That step changes a principal value by at most 0.11 N/m.

The error bar of this face's principal stresses, in N/m, is 0.105 for the last step. It leaves out the mesh, the thickness and the held atoms.

By Tersoff and Hamann's rule, an STM's current follows the density of the states between the Fermi level and the bias, at the tip. The tip is set to follow the density that those states have on average 2.5 Å above the outermost atom, or 8 times their largest near 5 Å if that is more. From VASP's partial densities the program returned:

| States | Window on the slab's zero (eV) | Levels in it | Density followed (e/Å³) | Lowest and highest tip (Å) | Corrugation (Å) |
| --- | --- | --- | --- | --- | --- |
| filled | −0.91 to −0.40 | 15 | 3.18e−06 | −0.01 and 3.25 | at least 3.26 |
| empty | 0.60 to 1.11 | 20 | 5.00e−05 | −1.58 and 3.49 | at least 5.07 |

The tip is kept between −2.0 and 5 Å. An image that rests on few levels depends on the k-mesh. Narrow numerical spikes, at 3 grid points, were replaced by the median around them. A crystal with a gap would have to be doped, or be a thin film on a conductor, to be imaged.

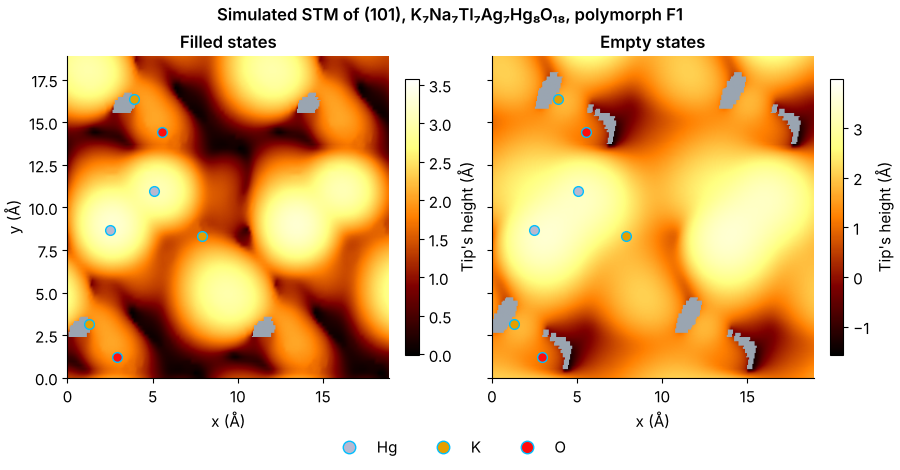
The (101) slab's upper side in a simulated constant-current STM, from its filled and empty states within 0.5 eV of the gap. Heights are from the outermost atom, and the atoms within 1.2 Å of that are marked in the left half. In the grey areas the tip came within 1.5 Å of an atom, or within 0.15 Å of its lowest allowed height, before it reached that current, and gaps of under about 1 Å between such areas are grey too.

#### The (001) face

The slab has 54 atoms in 1 repeat of the crystal, and as cut is 10.3 Å thick between its outermost atoms, with 15.6 Å of vacuum. Its surface cell is 8.854 by 10.853 Å at 82.7°, with an area of 95.33 Å², and its k-mesh is 3×2×1. The cut breaks 4 K–O bonds, 3 Ag–Hg bonds, 2 Na–O bonds, 1 Tl–O bond and 2 Ag–Tl bonds in each surface cell. For speed the projectors are applied in real space, here and in the crystal's run. Its two sides differ, so a dipole correction is applied, and the energy is the mean of the two. The 24 atoms nearest the middle are held.

The crystal itself is calculated first, in a cell with the same surface vectors and a 3×2×2 mesh, so that errors of the mesh cancel. VASP printed:

```
  FREE ENERGIE OF THE ION-ELECTRON SYSTEM (eV)
  ---------------------------------------------------
  free  energy   TOTEN  =     -1117.52274709 eV

  energy  without entropy=    -1117.52274709  energy(sigma->0) =    -1117.52274709

 POSITION                                       TOTAL-FORCE (eV/Angst)
 -----------------------------------------------------------------------------------
      5.32254     12.92142      9.42748        -0.004402      0.006160     -0.001691
      2.67005      5.70518      5.92001         0.002693      0.008529      0.002017
      8.14490     11.30480      8.22779        -0.012348     -0.000138     -0.002717
      5.85985      5.54758      3.99828        -0.000447      0.003376      0.007152
      9.83067      6.44796      8.73507         0.006824     -0.004353     -0.000442
      5.73815      3.46636      6.84218         0.000266      0.003088     -0.001588
      2.52940      9.16514      8.12880        -0.002269     -0.000769      0.001932
      1.63675      3.34127      3.35968         0.013626      0.002216      0.005276
      4.94834      3.64005      1.64884         0.007249     -0.003753     -0.003464
      9.61042      8.12520      0.34481        -0.002413      0.001809     -0.002613
      7.31699      1.13619      1.44170        -0.006330     -0.000911      0.002800
     10.83093     11.62083      6.33964        -0.010783     -0.001120      0.017178
      3.86127      7.18173     10.40427        -0.004921      0.007181     -0.006943
      4.56616      9.07179      4.88764         0.006669     -0.014032      0.009408
      6.25452      5.13000     10.23230         0.004911      0.000834     -0.000483
      3.46661      6.56977      1.93887        -0.004622     -0.004324     -0.002580
      9.03197      3.13198      8.79125         0.002923     -0.002551      0.004965
      8.54811      4.12206      5.48291        -0.011715      0.006043     -0.007146
      8.51192      5.13403      9.93567        -0.012642      0.002083      0.005899
      9.81228      4.74721      7.27591         0.000592     -0.003926     -0.007998
      2.77351      4.41250      1.74545         0.008363     -0.010119     -0.006081
      7.80892      2.44500      6.86836        -0.010239     -0.000776      0.002613
     10.38147     11.30497      8.67524         0.007151      0.002335      0.019300
      3.71222     10.25216      6.55877        -0.019470     -0.003178      0.001718
      4.01510      6.91460      4.28031        -0.000952      0.014859      0.021977
      4.09787      8.90643      1.18445         0.000198      0.003177     -0.000464
      4.27415     10.16666     10.02129         0.001586     -0.004433      0.000611
      4.18839      3.65953      4.58619        -0.002151     -0.001724      0.004727
      4.26661      5.04022      8.43348         0.000035      0.000502     -0.005360
      7.42398      3.50327      2.91985         0.004912     -0.001493     -0.001792
      7.89151     13.46660      9.58329         0.000446     -0.000592     -0.000318
      1.21095      1.77229      1.20574         0.002152     -0.002274      0.003392
      7.99150      6.56396      0.75925         0.005094     -0.001605     -0.002870
      7.58063      9.55772      9.46919         0.003795     -0.004918      0.009244
      6.33608      8.25904      5.85006         0.000729      0.002990     -0.002276
      5.36268     10.57408      3.64767        -0.005686     -0.001702      0.000678
      9.09367      7.93826      4.93431         0.000310     -0.009737     -0.000768
      8.05911      7.29210      7.70082        -0.001079      0.004299     -0.001825
      1.39942      7.30685      2.44790         0.001415      0.005850      0.002824
      3.44031     13.42948      9.10623         0.002253      0.000180     -0.007944
      1.12973      2.04380      4.83705         0.001537      0.001924     -0.016793
      8.76263      9.85873      6.70060         0.009904      0.001508      0.004822
      8.13340     11.34347      4.26319         0.002802     -0.001605     -0.003374
      9.08805      9.97826      1.02516        -0.001196     -0.002336     -0.010352
      2.22900      9.77119      3.83581        -0.003765      0.008748     -0.015922
      7.17370      8.34526      2.93305        -0.000004      0.005538     -0.011029
      2.49889      7.48283      6.94843         0.005169     -0.004741      0.002860
      6.07377      7.32558     10.02426         0.001751     -0.001972      0.001304
      9.83829      5.36150      4.27201         0.008461     -0.005920      0.003116
      5.56430      5.86548      1.79764         0.002640      0.008887     -0.001857
     10.61402      8.05128     10.04663        -0.000626     -0.003688     -0.008505
      6.10753     12.18865      7.13904         0.003023      0.004191      0.001633
      4.81588      1.41515      1.65824        -0.002597      0.000338      0.003225
      6.71900      5.37893      6.06934         0.001179     -0.007955     -0.005476
 -----------------------------------------------------------------------------------
    total drift:                               -0.010498      0.019713      0.003427
```

Its 54 atoms have −1117.5227 eV, or −20.69487 eV each, and its largest force is 0.027 eV/Å. Those leftover forces are taken off the slab's, and the work that they do is added back to its energy, so that only the face moves the atoms.

The slab's point 1:

```
       N       E                     dE             d eps       ncg     rms          rms(c)
DAV:   1    -0.111130889235E+04   -0.11113E+04   -0.10978E+01  3704   0.156E+01    0.384E+00
DAV:   2    -0.111128098251E+04    0.27910E-01   -0.90580E-01  5264   0.430E+00    0.290E+00
DAV:   3    -0.111123423003E+04    0.46752E-01   -0.18655E-01  5088   0.181E+00    0.190E+00
DAV:   4    -0.111122697906E+04    0.72510E-02   -0.40984E-02  5288   0.840E-01    0.121E+00
DAV:   5    -0.111122273190E+04    0.42472E-02   -0.18655E-02  4896   0.647E-01    0.393E-01
DAV:   6    -0.111122187662E+04    0.85528E-03   -0.44646E-03  4312   0.383E-01    0.253E-01
DAV:   7    -0.111122169307E+04    0.18356E-03   -0.12215E-03  5104   0.152E-01    0.181E-01
DAV:   8    -0.111122149578E+04    0.19729E-03   -0.45416E-04  4456   0.876E-02    0.914E-02
DAV:   9    -0.111122158702E+04   -0.91245E-04   -0.12760E-04  3344   0.515E-02    0.423E-02
DAV:  10    -0.111122170245E+04   -0.11543E-03   -0.79259E-05  2720   0.386E-02    0.185E-02
DAV:  11    -0.111122182876E+04   -0.12631E-03   -0.30086E-05  2456   0.223E-02    0.139E-02
DAV:  12    -0.111122204102E+04   -0.21226E-03   -0.53031E-05  2376   0.238E-02    0.127E-02
DAV:  13    -0.111122215823E+04   -0.11722E-03   -0.40416E-05  2576   0.192E-02    0.103E-02
DAV:  14    -0.111122232666E+04   -0.16842E-03   -0.64901E-05  2672   0.202E-02    0.678E-03
DAV:  15    -0.111122240907E+04   -0.82412E-04   -0.31826E-05  2488   0.169E-02    0.518E-03
DAV:  16    -0.111122244610E+04   -0.37027E-04   -0.11937E-05  2184   0.144E-02    0.397E-03
DAV:  17    -0.111122248462E+04   -0.38523E-04   -0.30909E-05  2344   0.148E-02    0.317E-03
DAV:  18    -0.111122250671E+04   -0.22085E-04   -0.13631E-05  2256   0.133E-02    0.250E-03
DAV:  19    -0.111122251547E+04   -0.87612E-05   -0.90390E-06  2176   0.119E-02
   1 F= -.11112225E+04 E0= -.11112225E+04  d E =-.559852E-29

  FREE ENERGIE OF THE ION-ELECTRON SYSTEM (eV)
  ---------------------------------------------------
  free  energy   TOTEN  =     -1111.22251547 eV

  energy  without entropy=    -1111.22251547  energy(sigma->0) =    -1111.22251547

 dipolmoment           0.000000      0.000000     -0.286642 electrons x Angstroem

 POSITION                                       TOTAL-FORCE (eV/Angst)
 -----------------------------------------------------------------------------------
      1.70270      3.49381      8.39755         0.009203     -0.127075      0.029212
      5.84893      5.41646      8.76808         0.015841     -0.222715      0.249833
      4.61143      8.92329      9.94261         0.063668     -0.117506      0.143636
      8.53389      4.27191     10.34911        -0.278523     -0.055975      0.199043
      2.75794      5.69106     10.84279         0.091848      0.013156      0.210309
      0.60652      0.85460     11.19979        -0.188558      0.077152      0.217635
      5.73815      3.46636     11.70233        -0.032273     -0.201963      0.134648
      2.52940      9.16514     12.98895        -0.140587      0.239632      0.398735
      6.77489      0.53857     13.08794        -0.028333      0.070977      0.411147
      0.97627      6.44796     13.59522         0.088099      0.207308      0.324599
      9.03197      3.13198     13.65140         0.275934     -0.289847      0.194842
      3.95253      2.15520     14.28762        -0.143487      0.004234      0.468139
      6.24965      5.18348     15.02868        -0.041504      0.093863      0.112597
      3.78748      7.21179     15.29551        -0.079464      0.033919      0.103667
      8.55306      0.92576     17.69743         0.027918     -0.014515      0.042158
      9.05772      4.78012     16.95689        -0.032622     -0.098083      0.007962
      6.21739      7.24686     17.23634        -0.003560      0.021325      0.132512
      4.90127     10.23408     17.43640         0.107485      0.003331      0.005051
      4.10373      6.82580      9.19858        -0.010807     -0.009457     -0.017048
      3.71222     10.25216     11.41892        -0.196407      0.271614     -0.069861
      7.80892      2.44500     11.72850         0.003961      0.102191     -0.161838
      0.95787      4.74721     12.13605         0.042255      0.075190     -0.207023
      0.15706      0.53874     13.53539        -0.187787     -0.108351     -0.505823
      8.51192      5.13403     14.79582        -0.058382     -0.158859      0.067967
      4.17075      8.11398     17.35649         0.026362     -0.046180      0.014849
      7.66086      3.71762      7.81145        -0.014443      0.018491      0.024800
      4.14925      3.63997      9.47309        -0.006491     -0.025945     -0.037591
      4.26661      5.04022     13.29362         0.066157     -0.038520     -0.222397
      6.52150      2.70037     14.44344         0.005255      0.283879     -0.030880
      4.27415     10.16666     14.88143         0.309155     -0.011490     -0.325739
      4.84075      1.60685     17.14805        -0.014919      0.018726     -0.018327
      2.72004      5.12762     16.43238        -0.012772     -0.004632     -0.027190
      6.64207      9.56654      9.51802         0.001417     -0.023764     -0.028426
      9.16293      8.18053      9.49573        -0.004280      0.013772     -0.049430
      5.67301      7.88347     11.55579         0.033631      0.064967     -0.033150
      8.05911      7.29210     12.56097         0.118359     -0.106469      0.116974
      7.58063      9.55772     14.32934        -0.031917      0.003392     -0.276441
      9.53207      9.99089     16.38529        -0.010450      0.039303      0.099631
      1.66822      0.21255     17.70180        -0.031190      0.111926     -0.059489
      7.02464      7.18704      8.13937         0.012095      0.217147     -0.121614
      2.59220      9.57428      8.65712         0.023899      0.126197     -0.060382
      7.36814      0.38336      8.64949         0.013365      0.072390     -0.022482
      1.14131      2.14579      9.77212         0.073056      0.018835     -0.112259
      8.76263      9.85873     11.56074         0.197600     -0.242621     -0.538792
      2.49889      7.48283     11.80857         0.260448     -0.085054     -0.104242
      2.07030      2.66325     13.96638        -0.166159     -0.067195      0.152688
      8.87057      2.85927     17.28261         0.042738     -0.024684     -0.016507
      1.12731      5.53988      9.12395         0.056029      0.133361     -0.126046
      6.71900      5.37893     10.92949        -0.065114     -0.407065     -0.116029
      4.73752      1.42242     11.99919         0.075380      0.037321     -0.088116
      6.07377      7.32558     14.88441        -0.051543      0.169977      0.211723
      1.75961      8.05128     14.90678        -0.243919      0.017462     -0.525453
      6.36203      5.01048     17.34818         0.150347     -0.024119     -0.007293
      7.08344      9.19159     17.84718        -0.116017     -0.048951     -0.164488
 -----------------------------------------------------------------------------------
    total drift:                                0.005611     -0.018098     -0.004977
```

The slab's point 2, which is its lowest:

```
       N       E                     dE             d eps       ncg     rms          rms(c)
DAV:   1    -0.105264846147E+04   -0.10526E+04   -0.34188E+03  4176   0.266E+02    0.108E+02
DAV:   2    -0.110804540333E+04   -0.55397E+02   -0.57665E+02  4368   0.703E+01    0.200E+01
DAV:   3    -0.111136359888E+04   -0.33182E+01   -0.36640E+01  5240   0.200E+01    0.232E+01
DAV:   4    -0.111150115506E+04   -0.13756E+00   -0.18608E+00  5112   0.465E+00    0.198E+01
DAV:   5    -0.111141800001E+04    0.83155E-01   -0.17935E-01  5136   0.157E+00    0.165E+01
DAV:   6    -0.111128748620E+04    0.13051E+00   -0.50535E-01  4568   0.393E+00    0.445E+00
DAV:   7    -0.111131530342E+04   -0.27817E-01   -0.26103E-01  4920   0.142E+00    0.150E+00
DAV:   8    -0.111131170638E+04    0.35970E-02   -0.35387E-02  5008   0.759E-01    0.145E+00
DAV:   9    -0.111131349940E+04   -0.17930E-02   -0.45604E-03  4408   0.325E-01    0.974E-01
DAV:  10    -0.111130861384E+04    0.48856E-02   -0.17746E-02  4496   0.826E-01    0.294E-01
DAV:  11    -0.111130902373E+04   -0.40990E-03   -0.56763E-03  4464   0.225E-01    0.181E-01
DAV:  12    -0.111130906042E+04   -0.36684E-04   -0.47135E-04  4448   0.898E-02    0.168E-01
DAV:  13    -0.111130912075E+04   -0.60333E-04   -0.15615E-04  3344   0.591E-02    0.165E-01
DAV:  14    -0.111130920195E+04   -0.81196E-04   -0.21003E-04  3912   0.519E-02    0.463E-02
DAV:  15    -0.111130924085E+04   -0.38901E-04   -0.57168E-05  2880   0.316E-02    0.371E-02
DAV:  16    -0.111130927689E+04   -0.36044E-04   -0.91649E-06  2056   0.150E-02    0.248E-02
DAV:  17    -0.111130935457E+04   -0.77677E-04   -0.22891E-05  2128   0.160E-02    0.120E-02
DAV:  18    -0.111130937798E+04   -0.23415E-04   -0.83427E-06  2208   0.141E-02    0.934E-03
DAV:  19    -0.111130940980E+04   -0.31819E-04   -0.68302E-06  2056   0.127E-02    0.641E-03
DAV:  20    -0.111130944415E+04   -0.34343E-04   -0.94498E-06  2160   0.126E-02    0.879E-03
DAV:  21    -0.111130947593E+04   -0.31786E-04   -0.17135E-05  2264   0.108E-02    0.873E-03
DAV:  22    -0.111130949327E+04   -0.17336E-04   -0.53245E-06  2208   0.992E-03    0.653E-03
DAV:  23    -0.111130951094E+04   -0.17673E-04   -0.57271E-06  2144   0.902E-03    0.264E-03
DAV:  24    -0.111130952415E+04   -0.13210E-04   -0.41203E-06  2184   0.878E-03
   1 F= -.11113095E+04 E0= -.11113095E+04  d E =-.126868E-96

  FREE ENERGIE OF THE ION-ELECTRON SYSTEM (eV)
  ---------------------------------------------------
  free  energy   TOTEN  =     -1111.30952415 eV

  energy  without entropy=    -1111.30952415  energy(sigma->0) =    -1111.30952415

 dipolmoment           0.000000      0.000000     -0.184296 electrons x Angstroem

 POSITION                                       TOTAL-FORCE (eV/Angst)
 -----------------------------------------------------------------------------------
      1.71552      3.49691      8.41083         0.015647      0.045911     -0.021329
      5.88033      5.41880      8.83903         0.019364      0.053329     -0.101372
      4.61708      8.88039     10.00204         0.014562      0.016318     -0.045830
      8.52297      4.26653     10.38220         0.074165     -0.009310     -0.100141
      2.78071      5.66950     10.89926        -0.027833      0.024083     -0.064366
      0.60652      0.85460     11.19979        -0.177099      0.103636      0.149329
      5.73815      3.46636     11.70233        -0.084438     -0.291549      0.181548
      2.52940      9.16514     12.98895        -0.178772      0.248249      0.290428
      6.77489      0.53857     13.08794         0.006611      0.011396      0.360790
      0.97627      6.44796     13.59522         0.100555      0.210036      0.316643
      9.03197      3.13198     13.65140         0.282597     -0.315202      0.191035
      3.95253      2.15520     14.28762        -0.120056      0.015897      0.465545
      6.23174      5.19298     15.09107         0.006166     -0.017305     -0.017934
      3.79497      7.25621     15.34549        -0.011905      0.008722     -0.013130
      8.63000      0.91713     17.76643         0.017548     -0.000052     -0.006782
      9.10812      4.75068     16.93179         0.005318      0.015315     -0.010245
      6.24057      7.25569     17.28516        -0.005465     -0.012750     -0.015307
      4.96221     10.25373     17.40612        -0.019208      0.009771     -0.024449
      4.11811      6.81461      9.21792         0.006863      0.024949      0.057484
      3.71222     10.25216     11.41892        -0.209509      0.264093     -0.048151
      7.80892      2.44500     11.72850         0.007437      0.117970     -0.140546
      0.95787      4.74721     12.13605         0.047959      0.060984     -0.123405
      0.15706      0.53874     13.53539        -0.176913     -0.115195     -0.477211
      8.51192      5.13403     14.79582        -0.082310     -0.168528      0.056683
      4.20058      8.11649     17.41036        -0.005275     -0.010606      0.006016
      7.67833      3.78689      7.82715        -0.003984      0.012025      0.023413
      4.18030      3.60142      9.43414         0.008136      0.003445      0.028783
      4.26661      5.04022     13.29362         0.101770     -0.050214     -0.232699
      6.52150      2.70037     14.44344         0.034725      0.335645     -0.029253
      4.27415     10.16666     14.88143         0.276890     -0.054085     -0.356435
      4.79803      1.68171     17.08970        -0.001179      0.006108      0.007334
      2.76526      5.13538     16.39681         0.012920     -0.000753      0.007094
      6.63484      9.55454      9.55825        -0.027458      0.023786      0.024258
      9.15612      8.20165      9.45921         0.017006     -0.005353     -0.006515
      5.68678      7.88750     11.60079         0.006668     -0.017060      0.028733
      8.05911      7.29210     12.56097         0.200390     -0.200179      0.186141
      7.58063      9.55772     14.32934         0.006144      0.007859     -0.196011
      9.56840      9.99812     16.42574        -0.003101      0.008155      0.003569
      1.73506      0.23481     17.69827        -0.000364      0.024022     -0.001533
      6.98194      7.28481      8.00807        -0.013182     -0.092589      0.084389
      2.58218      9.68605      8.61807         0.008241     -0.015510      0.007515
      7.29059      0.49552      8.69175         0.005335     -0.023888     -0.003670
      1.15377      2.14588      9.77339        -0.015221      0.001985      0.023293
      8.76263      9.85873     11.56074         0.190548     -0.216512     -0.613600
      2.49889      7.48283     11.80857         0.294655     -0.044359      0.004938
      2.07030      2.66325     13.96638        -0.213213     -0.054833      0.145971
      8.93884      2.83555     17.29562         0.021093     -0.023698      0.008858
      1.15149      5.55718      9.14710        -0.040862     -0.054316      0.070934
      6.71900      5.37893     10.92949        -0.063591     -0.195338      0.017224
      4.73752      1.42242     11.99919         0.074258      0.080618     -0.089625
      6.07377      7.32558     14.88441        -0.140818      0.082793      0.374731
      1.75961      8.05128     14.90678        -0.293209      0.156266     -0.406324
      6.48747      5.02075     17.40451         0.008019      0.000591      0.016938
      7.09279      9.24228     17.64718         0.043374      0.015226      0.006245
 -----------------------------------------------------------------------------------
    total drift:                               -0.009112     -0.003911      0.024404
```

The whole job in r²SCAN+rVV10, with the crystal's run, took 126 minutes on a machine with 16 CPU cores. For each point the relaxation's driver returned the following. Its force is the largest on a free atom, after the crystal's are taken off.

| Point | Energy (eV) | Work added back (eV) | Largest force (eV/Å) | Surface energy (J/m²) | Expected further fall (J/m²) | Electronic cycles |
| --- | --- | --- | --- | --- | --- | --- |
| 1 | −1111.2225 | −0.0065 | 0.343 | 0.5289 | 0.0088 | 19 |
| 2 | −1111.3095 | −0.0050 | 0.127 | 0.5217 | 0.0012 | 24 |

At the lowest point, γ = (E_slab + W − N e_crystal)/2A = (−1111.3095 + (−0.0050) − 54 × (−20.69487))/(2 × 95.33) = 0.03256 eV/Å², or 0.522 J/m². PET-MAD gave 0.527. The largest force on a held atom is 0.68 eV/Å. The relaxation ends here, since a further step is expected to gain under 0.004 J/m².

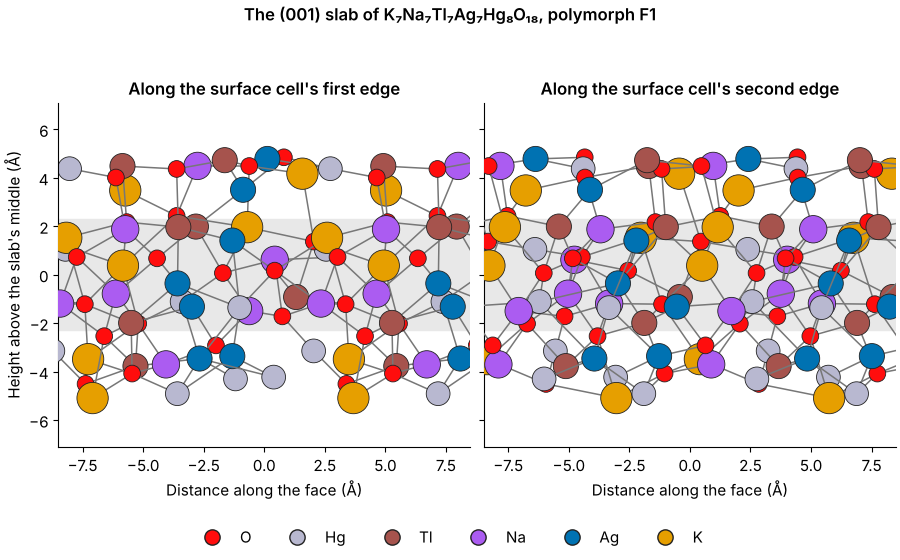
The (001) slab at its lowest point in DFT, seen edge on from two directions, with vacuum above and below. The grey band spans the atoms that were held where the crystal has them.

To test the thickness, the same cut is relaxed in PET-MAD with more repeats and a deeper skin of free atoms, in the cut's own symmetry. It returned:

| Atoms | Thickness (Å) | Energy (eV) | Crystal's energy per atom (eV) | γ (J/m²) |
| --- | --- | --- | --- | --- |
| 54 | 10.28 | −207.1300 | −3.951963 | 0.5274 |
| 108 | 21.03 | −421.0169 | −3.951963 | 0.4870 |
| 162 | 31.78 | −634.5493 | −3.951963 | 0.4764 |

To test the mesh, the first point is run again on 4×3×1, with the crystal on 4×3×3. The crystal's energy and then the slab's:

```
  FREE ENERGIE OF THE ION-ELECTRON SYSTEM (eV)
  ---------------------------------------------------
  free  energy   TOTEN  =     -1117.52669007 eV

  energy  without entropy=    -1117.52669007  energy(sigma->0) =    -1117.52669007

  FREE ENERGIE OF THE ION-ELECTRON SYSTEM (eV)
  ---------------------------------------------------
  free  energy   TOTEN  =     -1111.22175503 eV

  energy  without entropy=    -1111.22175503  energy(sigma->0) =    -1111.22175503
```

With −0.0054 eV of work added back, they give 0.5294 J/m² against 0.5289, a change of +0.0005.

Once relaxed it has O, Ag, Tl, Na and Hg outermost on top and K, Hg and O below. The atom that moved most is O 15, by 2.14 Å. The atoms are numbered in the order of VASP's output. In the table x and y lie in the face and z is the height above the slab's middle, all in Å. The move is from the atom's place in the crystal, and a positive outward move is away from the middle. Neighbours are counted out to the bonds' cutoffs.

| Atom | x | y | z | Move | Outward | Neighbours in the crystal, as cut and relaxed |
| --- | --- | --- | --- | --- | --- | --- |
| O 1 | 1.716 | 3.497 | −4.508 | 0.259 | −0.191 | 6, 4, 4 |
| O 2 | 5.880 | 5.419 | −4.080 | 0.132 | +0.019 | 5, 4, 5 |
| O 3 | 4.617 | 8.880 | −2.917 | 0.322 | −0.254 | 4, 4, 4 |
| O 4 | 8.523 | 4.267 | −2.536 | 0.152 | −0.039 | 5, 5, 5 |
| O 5 | 2.781 | 5.670 | −2.019 | 0.166 | −0.119 | 6, 6, 6 |
| O 6 | 0.607 | 0.855 | −1.719 | held |  | 4, 4, 4 |
| O 7 | 5.738 | 3.466 | −1.216 | held |  | 6, 6, 6 |
| O 8 | 2.529 | 9.165 | 0.070 | held |  | 5, 5, 5 |
| O 9 | 6.775 | 0.539 | 0.169 | held |  | 6, 6, 6 |
| O 10 | 0.976 | 6.448 | 0.677 | held |  | 4, 4, 4 |
| O 11 | 9.032 | 3.132 | 0.733 | held |  | 6, 6, 6 |
| O 12 | 3.953 | 2.155 | 1.369 | held |  | 6, 6, 6 |
| O 13 | 6.232 | 5.193 | 2.173 | 0.067 | −0.001 | 5, 5, 5 |
| O 14 | 3.795 | 7.256 | 2.427 | 0.129 | +0.081 | 6, 6, 6 |
| O 15 | −0.224 | 0.917 | 4.848 | 2.140 | +1.812 | 5, 5, 3 |
| O 16 | 9.108 | 4.751 | 4.013 | 0.293 | −0.119 | 5, 4, 4 |
| O 17 | 6.241 | 7.256 | 4.367 | 0.242 | +0.027 | 6, 4, 4 |
| O 18 | 4.962 | 10.254 | 4.488 | 0.186 | −0.142 | 6, 5, 5 |
| Na 19 | 4.118 | 6.815 | −3.701 | 0.163 | −0.077 | 4, 3, 3 |
| Na 20 | 3.712 | 10.252 | −1.500 | held |  | 3, 3, 3 |
| Na 21 | 7.809 | 2.445 | −1.190 | held |  | 5, 5, 5 |
| Na 22 | 0.958 | 4.747 | −0.783 | held |  | 4, 4, 4 |
| Na 23 | 0.157 | 0.539 | 0.617 | held |  | 5, 5, 4 |
| Na 24 | 8.512 | 5.134 | 1.877 | held |  | 4, 4, 4 |
| Na 25 | 4.201 | 8.116 | 4.492 | 0.178 | +0.056 | 4, 3, 3 |
| K 26 | 7.678 | 3.787 | −5.091 | 0.384 | −0.047 | 5, 3, 3 |
| K 27 | 4.180 | 3.601 | −3.484 | 0.060 | +0.012 | 5, 4, 4 |
| K 28 | 4.267 | 5.040 | 0.375 | held |  | 5, 5, 5 |
| K 29 | 6.521 | 2.700 | 1.525 | held |  | 5, 5, 5 |
| K 30 | 4.274 | 10.167 | 1.963 | held |  | 5, 5, 4 |
| K 31 | 4.798 | 1.682 | 4.171 | 0.619 | +0.296 | 2, 2, 2 |
| K 32 | 2.765 | 5.135 | 3.478 | 0.466 | −0.418 | 3, 2, 2 |
| Ag 33 | 6.635 | 9.555 | −3.360 | 1.939 | −1.050 | 5, 4, 4 |
| Ag 34 | 9.156 | 8.202 | −3.459 | 0.431 | +0.335 | 5, 5, 6 |
| Ag 35 | 5.687 | 7.888 | −1.318 | 1.163 | −0.891 | 4, 4, 3 |
| Ag 36 | 8.059 | 7.292 | −0.358 | held |  | 5, 5, 5 |
| Ag 37 | 7.581 | 9.558 | 1.411 | held |  | 4, 4, 3 |
| Ag 38 | 9.568 | 9.998 | 3.507 | 0.153 | +0.057 | 4, 3, 3 |
| Ag 39 | 1.735 | 0.235 | 4.780 | 0.420 | −0.359 | 6, 3, 3 |
| Hg 40 | 6.982 | 7.285 | −4.910 | 1.099 | −0.215 | 5, 3, 3 |
| Hg 41 | 2.582 | 9.686 | −4.300 | 0.372 | +0.078 | 3, 2, 1 |
| Hg 42 | 7.291 | 0.496 | −4.227 | 0.686 | +0.432 | 1, 1, 2 |
| Hg 43 | 1.154 | 2.146 | −3.145 | 0.130 | −0.076 | 2, 2, 2 |
| Hg 44 | 8.763 | 9.859 | −1.358 | held |  | 5, 5, 5 |
| Hg 45 | 2.499 | 7.483 | −1.110 | held |  | 4, 4, 5 |
| Hg 46 | 2.070 | 2.663 | 1.048 | held |  | 2, 2, 2 |
| Hg 47 | 0.084 | 2.836 | 4.377 | 0.731 | +0.661 | 3, 3, 3 |
| Tl 48 | 1.151 | 5.557 | −3.771 | 0.258 | −0.015 | 5, 4, 4 |
| Tl 49 | 6.719 | 5.379 | −1.989 | held |  | 5, 5, 5 |
| Tl 50 | 4.738 | 1.422 | −0.919 | held |  | 3, 3, 3 |
| Tl 51 | 6.074 | 7.326 | 1.966 | held |  | 5, 5, 5 |
| Tl 52 | 1.760 | 8.051 | 1.988 | held |  | 4, 4, 4 |
| Tl 53 | 6.487 | 5.021 | 4.486 | 0.202 | +0.137 | 4, 3, 3 |
| Tl 54 | 7.093 | 9.242 | 4.729 | 0.307 | +0.240 | 5, 4, 3 |

These are the cut slab's bonds that have an atom within 2 Å of the outermost ones, with the same pairs of atoms after relaxing.

| Bond | Count | Mean and range as cut (Å) | Relaxed (Å) |
| --- | --- | --- | --- |
| Ag–Hg | 9 | 2.982 (2.63 to 3.24) | 3.146 (2.71 to 4.16) |
| Ag–O | 4 | 2.248 (2.10 to 2.35) | 2.117 (2.02 to 2.20) |
| Ag–Tl | 4 | 2.845 (2.73 to 3.12) | 2.927 (2.68 to 3.37) |
| Hg–O | 4 | 2.017 (1.99 to 2.04) | 1.989 (1.96 to 2.00) |
| K–O | 13 | 2.761 (2.54 to 3.10) | 2.847 (2.52 to 4.52) |
| Na–O | 8 | 2.351 (2.27 to 2.56) | 2.532 (2.22 to 4.27) |
| Tl–O | 10 | 2.298 (2.16 to 2.53) | 2.346 (2.19 to 2.68) |

No surface stress is taken from this slab, since a held atom is under more than 0.5 eV/Å or has lost a neighbour.

By Tersoff and Hamann's rule, an STM's current follows the density of the states between the Fermi level and the bias, at the tip. The tip is set to follow the density that those states have on average 2.5 Å above the outermost atom, or 8 times their largest near 5 Å if that is more. From VASP's partial densities the program returned:

| States | Window on the slab's zero (eV) | Levels in it | Density followed (e/Å³) | Lowest and highest tip (Å) | Corrugation (Å) |
| --- | --- | --- | --- | --- | --- |
| filled | −1.60 to −1.09 | 11 | 1.71e−05 | −0.59 and 3.14 | at least 3.73 |
| empty | −0.13 to 0.38 | 8 | 1.87e−04 | −1.25 and 3.62 | at least 4.87 |

The tip is kept between −2.0 and 5 Å. An image that rests on few levels depends on the k-mesh. A crystal with a gap would have to be doped, or be a thin film on a conductor, to be imaged.

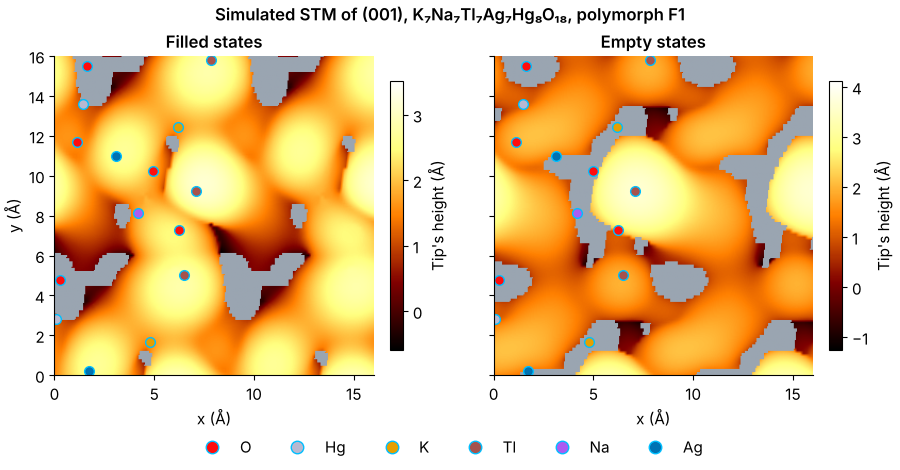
The (001) slab's upper side in a simulated constant-current STM, from its filled and empty states within 0.5 eV of the gap. Heights are from the outermost atom, and the atoms within 1.2 Å of that are marked in the left half. In the grey areas the tip came within 1.5 Å of an atom, or within 0.15 Å of its lowest allowed height, before it reached that current, and gaps of under about 1 Å between such areas are grey too.

#### The (010) face

The slab has 54 atoms in 1 repeat of the crystal, and as cut is 10.1 Å thick between its outermost atoms, with 15.6 Å of vacuum. Its surface cell is 8.854 by 11.428 Å at 97.7°, with an area of 100.28 Å², and its k-mesh is 3×2×1. The cut breaks 4 Na–O bonds, 1 Hg–O bond, 2 Ag–Hg bonds, 3 K–O bonds, 1 Tl–O bond and 1 Ag–Tl bond in each surface cell. For speed the projectors are applied in real space, here and in the crystal's run. Its two sides differ, so a dipole correction is applied, and the energy is the mean of the two. The 21 atoms nearest the middle are held.

The crystal itself is calculated first, in a cell with the same surface vectors and a 3×2×3 mesh, so that errors of the mesh cancel. VASP printed:

```
  FREE ENERGIE OF THE ION-ELECTRON SYSTEM (eV)
  ---------------------------------------------------
  free  energy   TOTEN  =     -1117.52446151 eV

  energy  without entropy=    -1117.52446151  energy(sigma->0) =    -1117.52446151

 POSITION                                       TOTAL-FORCE (eV/Angst)
 -----------------------------------------------------------------------------------
      2.26727      7.32550      0.78183        -0.003985     -0.000674      0.005800
      0.98479      9.53618      5.25593         0.004059     -0.005490      0.007342
      6.45965      5.58201      9.84354        -0.013219      0.000159      0.003332
      5.70223      0.08409      5.71169        -0.000354     -0.008155     -0.002062
      8.14542      6.63045      5.07416         0.006377      0.001168     -0.002974
      4.05289      9.36617      2.84060         0.000003     -0.000659      0.004423
      0.84414      6.34995      7.84398        -0.002343     -0.000527     -0.002822
      1.47912      1.38515      3.81885         0.010434     -0.008760      0.000725
      4.79072      2.91478      4.64134         0.007653      0.003731      0.000551
      0.59840      2.73961      9.30893        -0.003375      0.001062      0.003235
      7.15937      3.90008      2.33019        -0.006139     -0.001001     -0.000672
     -1.07874     10.66583      0.52010        -0.012031     -0.016969     -0.007505
      2.17602      4.81509      5.24478        -0.004626      0.002653      0.008827
      4.40854     -1.87013      8.77635         0.008248     -0.004677     -0.017494
      4.56926      5.62459      3.35167         0.005696      0.001430      0.002276
      3.30899      1.71666      7.33055        -0.004067      0.002736     -0.004176
      7.34672      7.62166      1.90930         0.002846     -0.004604     -0.004772
      8.39049     -0.87593      3.89108        -0.012980      0.003262      0.005117
      6.82666      5.90485      3.44894         0.004762      0.016858      0.009450
     -0.72738      8.55106      3.91962        -0.002488      0.013040     -0.000605
      2.61588      2.57977      5.34403         0.010618      0.001739     -0.010332
      6.12366      9.66306      1.86299        -0.012340      0.002185      0.006152
      8.69622      5.15729      9.70276        -0.007224     -0.016580     -0.004583
      2.02696      7.49765      9.37023        -0.019077      0.000370     -0.001930
      3.85748     -0.61420      6.92028         0.002950     -0.018281      0.010348
      3.94025      1.69664      9.78590         0.001784     -0.001396      0.003407
      2.58889      4.23833      8.19840         0.000836     -0.000043     -0.004317
      4.03077      0.12083      3.73457        -0.001311     -0.004427     -0.003438
      2.58136      7.36013      3.83309         0.000005      0.004880      0.001250
      7.26636      1.75156      4.11115         0.003722      0.000802     -0.001189
      4.83624      7.00589      1.25016         0.000930     -0.001653     -0.000999
      1.05333      3.92367      3.00824         0.000592     -0.002364     -0.003768
      7.83388      2.83807      7.69662         0.004824      0.002163     -0.002618
      5.89537      4.95413      7.79436         0.004991     -0.006231     -0.008346
      6.17845     -2.52753      7.70181         0.001888     -0.002648     -0.000940
      3.83504      2.22484      0.37460        -0.003535     -0.000896      0.000773
      8.93605     -1.55735      7.68583         0.000389      0.002608     -0.009665
      6.37386      7.34615      6.20111        -0.001111     -0.001359      0.006274
      1.24180      1.00137      7.86976         0.001955     -0.004968      0.006311
      0.38505      7.47036      1.36521         0.002251      0.005980      0.001065
      0.97210      0.39169      2.12207         0.001742      0.017494      0.004465
      7.07738      7.48697      8.95215         0.010078     -0.004490     -0.000330
      6.60576      1.39830      0.91094         0.001081      0.003679     -0.000636
      7.56042      4.90153      0.63521        -0.000722      0.010936      0.000301
      2.07138     -1.09215      9.77146        -0.002367      0.009157      0.012669
      7.01607      0.21382      8.70249        -0.000807      0.007886      0.009391
      0.81363      8.00016      6.61913         0.003329     -0.001924     -0.005442
      4.38852      5.13044      5.50101         0.002824      0.000001     -0.002892
      0.82627     -0.11710      5.44886         0.007972     -0.000891     -0.006847
      5.40668      2.07256      6.70660         0.003540     -0.004664      0.005226
      0.07436      4.88062      6.18272        -0.000586      0.008350      0.000319
      3.05226      9.72826      0.80721        -0.000567     -0.004504      0.002100
      4.65826      3.60670      2.52674        -0.003763     -0.004592     -0.002101
      5.03374      9.49721      4.89925         0.000638      0.009103     -0.007675
 -----------------------------------------------------------------------------------
    total drift:                               -0.013856      0.021656      0.037697
```

Its 54 atoms have −1117.5245 eV, or −20.69490 eV each, and its largest force is 0.022 eV/Å. Those leftover forces are taken off the slab's, and the work that they do is added back to its energy, so that only the face moves the atoms.

The slab's point 1:

```
       N       E                     dE             d eps       ncg     rms          rms(c)
DAV:   1    -0.111033595557E+04   -0.11103E+04   -0.12357E-04  3176   0.560E-02    0.204E-02
DAV:   2    -0.111033596377E+04   -0.81921E-05   -0.22559E-05  2296   0.303E-02    0.159E-02
DAV:   3    -0.111033599373E+04   -0.29967E-04   -0.15702E-05  2056   0.233E-02    0.849E-03
DAV:   4    -0.111033601601E+04   -0.22275E-04   -0.15601E-05  2216   0.181E-02    0.543E-03
DAV:   5    -0.111033602960E+04   -0.13595E-04   -0.11214E-05  2136   0.161E-02
   1 F= -.11103360E+04 E0= -.11103360E+04  d E =-.197597E-54

  FREE ENERGIE OF THE ION-ELECTRON SYSTEM (eV)
  ---------------------------------------------------
  free  energy   TOTEN  =     -1110.33602960 eV

  energy  without entropy=    -1110.33602960  energy(sigma->0) =    -1110.33602960

 dipolmoment           0.000000      0.000000     -0.181087 electrons x Angstroem

 POSITION                                       TOTAL-FORCE (eV/Angst)
 -----------------------------------------------------------------------------------
     -0.44421      9.84332      8.34570        -0.020078      0.038940      0.039305
      1.74850      7.53778      8.45403        -0.161449      0.064666     -0.040225
      6.77882      6.87128      7.41910         0.096800     -0.018101     -0.025901
      7.35559      3.63408      9.64476        -0.024073      0.124421     -0.210868
      4.08725      9.38156     10.18408        -0.038958      0.024459     -0.152376
      4.67116      5.66460     10.60390        -0.008422     -0.050639     -0.096694
      1.47912      1.38515     11.07875        -0.029576      0.232225     -0.076470
      6.86285     10.44971     11.15099        -0.026376     -0.198738     -0.017147
      4.79072      2.91478     11.90124         0.046316      0.126906     -0.002670
     -0.70899      6.63045     12.33406        -0.153793      0.264478     -0.298865
      2.17602      4.81509     12.50469        -0.052277      0.051724      0.031681
      0.98479      9.53618     12.51583        -0.212025     -0.095606      0.087881
      5.70223      0.08409     12.97159        -0.087029     -0.053866     -0.102460
      3.30899      1.71666     14.59045        -0.146439     -0.113422      0.270560
      0.93060      6.47704     15.25036        -0.100965      0.031730      0.005750
      3.05640      9.74420     16.13348         0.156699     -0.042728     -0.099712
      0.53679      2.81657     16.53998         0.003108     -0.018091     -0.064164
      6.54119      5.73796     16.89731        -0.048610     -0.067784      0.028328
      6.02163      9.85916      9.07961         0.033733     -0.052357      0.015341
      6.78802      5.23170     11.23227         0.021863     -0.025997      0.023206
     -0.72738      8.55106     11.17953         0.248351     -0.073589     -0.207128
      2.61588      2.57977     12.60393         0.069243      0.049333     -0.096164
      2.32985     10.71144     14.18019        -0.014428      0.156518     -0.184393
      1.80611      8.06533     16.66826        -0.024157     -0.026898      0.033405
     -0.24655      5.03640     16.77510         0.006404     -0.002658     -0.007913
      4.28640      7.12267      8.45877         0.050898      0.026080      0.050787
      1.13440      3.97334     10.12466         0.009121     -0.036670      0.006640
      4.03077      0.12083     10.99447         0.356279     -0.040170      0.154788
      2.58136      7.36013     11.09299        -0.211256      0.093440     -0.005662
      7.26636      1.75156     11.37105        -0.022171     -0.273009     -0.002507
      2.60331      4.24478     15.49116        -0.012467     -0.059526     -0.019075
      3.70256      0.78609     17.02887         0.009975     -0.018324      0.014487
      6.37386      7.34615     13.46101        -0.092213      0.119011     -0.112704
      7.02611     10.06342     14.99556        -0.039165      0.060011      0.032017
      7.72046      2.92001     14.96136         0.054147     -0.103061      0.064329
      4.40431      8.69932     14.73622        -0.011951      0.053635      0.046313
      5.83416      5.03413     15.03252         0.044493      0.081628     -0.011877
      1.14243      1.25937     14.98286         0.020475      0.031915      0.058760
      4.93160     10.48068     16.84875        -0.096594     -0.024658     -0.016050
      7.01218      5.09777      8.36052        -0.039354     -0.069135      0.182989
      7.11929      1.36712      7.94518         0.002478      0.057553      0.009563
     -0.13703      7.37041      7.87053         0.009358     -0.059631      0.101925
      1.19109      0.11627      9.52041         0.020812     -0.027505      0.138722
      0.81363      8.00016     13.87904         0.071227      0.085561      0.111662
      8.10372      1.14515     17.26540         0.119444      0.002204     -0.035775
      6.62888      7.73535     16.31019         0.161547      0.061075      0.016099
     -0.53462      9.89428     17.82557        -0.009053      0.063882     -0.084338
      2.06054      9.80126      7.97262         0.113254      0.018275      0.028243
      4.46409      3.54379      9.72251         0.155691     -0.027656      0.091969
      5.03374      9.49721     12.15915        -0.216724      0.097237     -0.225025
     -0.70137     11.20854     12.70876        -0.056146     -0.143173      0.462642
      4.38852      5.13044     12.76092        -0.543965     -0.069961     -0.270392
      0.07436      4.88062     13.44262         0.559009      0.060247      0.158429
      5.40668      2.07256     13.96650         0.058985     -0.284200      0.200736
 -----------------------------------------------------------------------------------
    total drift:                                0.018721     -0.009831      0.032394
```

The slab's point 2, which is its lowest:

```
       N       E                     dE             d eps       ncg     rms          rms(c)
DAV:   1    -0.111041372494E+04   -0.11104E+04   -0.86216E-05  3016   0.640E-02    0.944E-02
DAV:   2    -0.111041375308E+04   -0.28144E-04   -0.45245E-05  2824   0.326E-02    0.730E-02
DAV:   3    -0.111041383798E+04   -0.84893E-04   -0.78222E-05  2792   0.434E-02    0.200E-02
DAV:   4    -0.111041387667E+04   -0.38692E-04   -0.38312E-05  2640   0.246E-02    0.101E-02
DAV:   5    -0.111041389526E+04   -0.18588E-04   -0.87236E-06  2120   0.177E-02    0.763E-03
DAV:   6    -0.111041393753E+04   -0.42277E-04   -0.19031E-05  2296   0.159E-02    0.478E-03
DAV:   7    -0.111041395804E+04   -0.20509E-04   -0.71114E-06  2208   0.121E-02    0.376E-03
DAV:   8    -0.111041398234E+04   -0.24297E-04   -0.10606E-05  2136   0.108E-02    0.287E-03
DAV:   9    -0.111041400523E+04   -0.22894E-04   -0.86965E-06  2232   0.103E-02    0.174E-03
DAV:  10    -0.111041401667E+04   -0.11439E-04   -0.81816E-06  2224   0.915E-03
   1 F= -.11104140E+04 E0= -.11104140E+04  d E =-.263875E-62

  FREE ENERGIE OF THE ION-ELECTRON SYSTEM (eV)
  ---------------------------------------------------
  free  energy   TOTEN  =     -1110.41401667 eV

  energy  without entropy=    -1110.41401667  energy(sigma->0) =    -1110.41401667

 dipolmoment           0.000000      0.000000     -0.284439 electrons x Angstroem

 POSITION                                       TOTAL-FORCE (eV/Angst)
 -----------------------------------------------------------------------------------
     -0.46307      9.79080      8.41668         0.010782     -0.004426      0.014074
      1.82613      7.56353      8.48155        -0.007931     -0.014830      0.033521
      6.86264      6.89493      7.44682        -0.000955      0.028588      0.009904
      7.38657      3.64123      9.64151         0.000431     -0.007543      0.029382
      4.06730      9.40655     10.12078         0.025689     -0.001231      0.067724
      4.69458      5.63940     10.59687         0.005844      0.008587      0.030771
      1.47912      1.38515     11.07875         0.029610      0.202615      0.013712
      6.86285     10.44971     11.15099        -0.165308     -0.238725      0.129861
      4.79072      2.91478     11.90124         0.100511      0.081674      0.156345
     -0.70899      6.63045     12.33406        -0.144960      0.276374     -0.256026
      2.17602      4.81509     12.50469        -0.024447      0.062247      0.075490
      0.98479      9.53618     12.51583        -0.180282     -0.107400      0.110643
      5.70223      0.08409     12.97159        -0.066130     -0.115983     -0.121422
      3.30899      1.71666     14.59045        -0.085762     -0.104983      0.264371
      0.89532      6.48941     15.26256        -0.003775      0.001462      0.009770
      3.09927      9.74022     16.13002         0.016010     -0.016306     -0.025819
      0.55962      2.82538     16.52822        -0.000264     -0.008254      0.004997
      6.56669      5.75073     16.89690         0.002642      0.019769     -0.001903
      6.06533      9.82847      9.06934        -0.005880      0.009985     -0.001874
      6.80765      5.19841     11.26245         0.006171      0.003028     -0.029310
     -0.72738      8.55106     11.17953         0.255394     -0.080031     -0.260716
      2.61588      2.57977     12.60393         0.076908      0.040493     -0.118156
      2.32985     10.71144     14.18019         0.002561      0.120915     -0.160772
      1.84418      8.05336     16.66923        -0.011075     -0.006864     -0.011733
     -0.22846      5.03267     16.77969        -0.021132      0.000317     -0.011753
      4.36127      7.09225      8.48085        -0.001929     -0.000046     -0.010749
      1.19030      3.91663     10.10857        -0.004501      0.001404     -0.017518
      4.03077      0.12083     10.99447         0.366513      0.066720      0.264613
      2.58136      7.36013     11.09299        -0.184092      0.050380     -0.018107
      7.26636      1.75156     11.37105         0.027438     -0.301992     -0.034678
      2.60741      4.22445     15.47434        -0.003653     -0.002533     -0.004853
      3.75540      0.81557     17.02856        -0.002105     -0.006336      0.007918
      6.37386      7.34615     13.46101        -0.060406      0.134993     -0.160406
      7.00691     10.11595     15.00594        -0.005821      0.002577     -0.004786
      7.72525      2.89901     14.97376         0.011215     -0.008441     -0.020892
      4.44596      8.71764     14.75340         0.015302     -0.010034      0.032268
      5.85611      5.06826     15.03024         0.006219      0.013953     -0.019080
      1.16196      1.25442     14.98903         0.002898     -0.004069     -0.012402
      4.93249     10.51294     16.87292        -0.001107      0.005454     -0.011200
      7.07108      5.13432      8.40017         0.014415      0.011057     -0.024527
      7.16703      1.39208      7.94538         0.003546     -0.001157      0.013610
     -0.06019      7.40012      7.91533         0.027628     -0.008509     -0.002824
      1.22072      0.07717      9.54603        -0.008733      0.007276      0.017072
      0.81363      8.00016     13.87904         0.029746      0.129402      0.108283
      8.14934      1.15030     17.27014         0.017542     -0.003351     -0.003127
      6.75086      7.74703     16.29165         0.009826      0.006123     -0.010767
     -0.45613      9.98309     17.68443         0.021701      0.007689      0.002567
      2.26054      9.80763      8.12840         0.084748      0.013064     -0.003877
      4.56013      3.51439      9.71251         0.009431     -0.026390     -0.031802
      5.03374      9.49721     12.15915        -0.262304      0.188481     -0.465709
     -0.70137     11.20854     12.70876        -0.054419     -0.103377      0.451330
      4.38852      5.13044     12.76092        -0.516246     -0.086509     -0.333885
      0.07436      4.88062     13.44262         0.535019      0.023797      0.170991
      5.40668      2.07256     13.96650         0.107475     -0.249106      0.171455
 -----------------------------------------------------------------------------------
    total drift:                               -0.022800      0.012748     -0.051878
```

The whole job in r²SCAN+rVV10, with the crystal's run, took 142 minutes on a machine with 16 CPU cores. For each point the relaxation's driver returned the following. Its force is the largest on a free atom, after the crystal's are taken off.

| Point | Energy (eV) | Work added back (eV) | Largest force (eV/Å) | Surface energy (J/m²) | Expected further fall (J/m²) | Electronic cycles |
| --- | --- | --- | --- | --- | --- | --- |
| 1 | −1110.3360 | −0.0032 | 0.246 | 0.5740 | 0.0058 | 5 |
| 2 | −1110.4140 | −0.0037 | 0.086 | 0.5677 | 0.0013 | 10 |

At the lowest point, γ = (E_slab + W − N e_crystal)/2A = (−1110.4140 + (−0.0037) − 54 × (−20.69490))/(2 × 100.28) = 0.03543 eV/Å², or 0.568 J/m². PET-MAD gave 0.570. The largest force on a held atom is 0.62 eV/Å. The relaxation ends here, since a further step is expected to gain under 0.004 J/m².

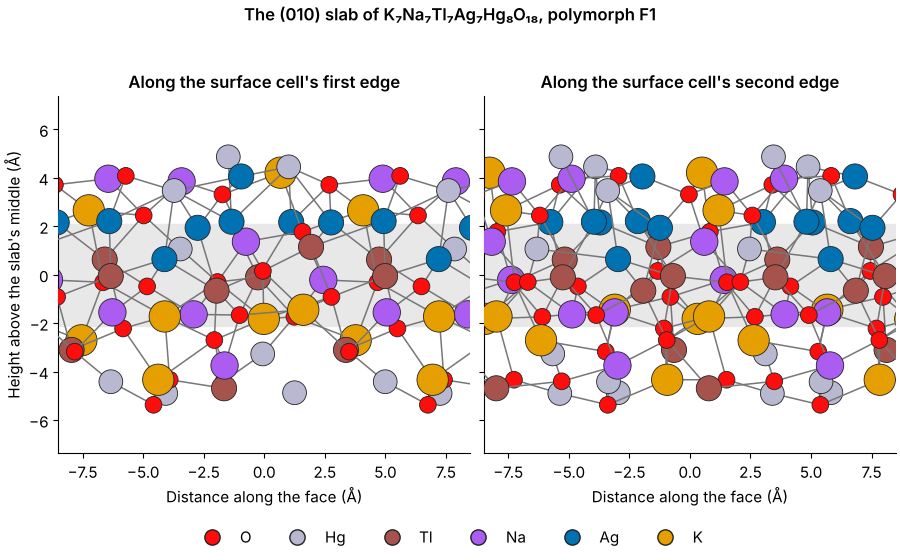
The (010) slab at its lowest point in DFT, seen edge on from two directions, with vacuum above and below. The grey band spans the atoms that were held where the crystal has them.

To test the thickness, the same cut is relaxed in PET-MAD with more repeats and a deeper skin of free atoms, in the cut's own symmetry. It returned:

| Atoms | Thickness (Å) | Energy (eV) | Crystal's energy per atom (eV) | γ (J/m²) |
| --- | --- | --- | --- | --- |
| 54 | 10.07 | −206.2792 | −3.951782 | 0.5685 |
| 108 | 20.29 | −419.4945 | −3.951782 | 0.5830 |
| 162 | 30.51 | −633.0084 | −3.951782 | 0.5736 |

Once relaxed it has Hg outermost on top and O and Hg below. The atom that moved most is Hg 45, by 1.97 Å. The atoms are numbered in the order of VASP's output. In the table x and y lie in the face and z is the height above the slab's middle, all in Å. The move is from the atom's place in the crystal, and a positive outward move is away from the middle. Neighbours are counted out to the bonds' cutoffs.

| Atom | x | y | z | Move | Outward | Neighbours in the crystal, as cut and relaxed |
| --- | --- | --- | --- | --- | --- | --- |
| O 1 | −0.463 | 9.791 | −4.400 | 1.245 | −0.637 | 4, 2, 3 |
| O 2 | 1.826 | 7.564 | −4.335 | 0.667 | −0.440 | 6, 4, 4 |
| O 3 | 6.863 | 6.895 | −5.370 | 1.931 | +1.722 | 6, 5, 3 |
| O 4 | 7.387 | 3.641 | −3.175 | 0.348 | −0.051 | 5, 5, 4 |
| O 5 | 4.067 | 9.407 | −2.696 | 0.047 | −0.020 | 6, 6, 6 |
| O 6 | 4.695 | 5.639 | −2.219 | 0.127 | +0.015 | 5, 5, 5 |
| O 7 | 1.479 | 1.385 | −1.738 | held |  | 6, 6, 6 |
| O 8 | 6.863 | 10.450 | −1.665 | held |  | 5, 5, 5 |
| O 9 | 4.791 | 2.915 | −0.915 | held |  | 6, 6, 6 |
| O 10 | −0.709 | 6.630 | −0.482 | held |  | 4, 4, 4 |
| O 11 | 2.176 | 4.815 | −0.312 | held |  | 6, 6, 6 |
| O 12 | 0.985 | 9.536 | −0.300 | held |  | 6, 6, 6 |
| O 13 | 5.702 | 0.084 | 0.155 | held |  | 5, 5, 5 |
| O 14 | 3.309 | 1.717 | 1.774 | held |  | 6, 6, 6 |
| O 15 | 0.895 | 6.489 | 2.446 | 0.217 | +0.159 | 5, 5, 5 |
| O 16 | 3.099 | 9.740 | 3.314 | 0.371 | +0.094 | 4, 4, 5 |
| O 17 | 0.560 | 2.825 | 3.712 | 0.103 | −0.041 | 5, 4, 5 |
| O 18 | 6.567 | 5.751 | 4.081 | 0.287 | −0.207 | 6, 3, 3 |
| Na 19 | 6.065 | 9.828 | −3.747 | 0.183 | +0.054 | 5, 4, 3 |
| Na 20 | 6.808 | 5.198 | −1.554 | 0.898 | −0.554 | 4, 4, 3 |
| Na 21 | −0.727 | 8.551 | −1.637 | held |  | 4, 4, 3 |
| Na 22 | 2.616 | 2.580 | −0.212 | held |  | 4, 4, 4 |
| Na 23 | 2.330 | 10.711 | 1.364 | held |  | 4, 4, 4 |
| Na 24 | 1.844 | 8.053 | 3.853 | 0.586 | +0.039 | 3, 2, 2 |
| Na 25 | −0.228 | 5.033 | 3.963 | 0.232 | −0.183 | 5, 3, 3 |
| K 26 | 4.361 | 7.092 | −4.335 | 0.484 | +0.029 | 5, 4, 4 |
| K 27 | 1.190 | 3.917 | −2.708 | 0.210 | +0.160 | 3, 3, 3 |
| K 28 | 4.031 | 0.121 | −1.822 | held |  | 5, 5, 5 |
| K 29 | 2.581 | 7.360 | −1.723 | held |  | 5, 5, 5 |
| K 30 | 7.266 | 1.752 | −1.445 | held |  | 5, 5, 5 |
| K 31 | 2.607 | 4.224 | 2.658 | 0.028 | +0.016 | 5, 4, 4 |
| K 32 | 3.755 | 0.816 | 4.212 | 0.900 | −0.017 | 2, 1, 2 |
| Ag 33 | 6.374 | 7.346 | 0.645 | held |  | 5, 5, 5 |
| Ag 34 | 7.007 | 10.116 | 2.190 | 0.535 | +0.060 | 5, 5, 4 |
| Ag 35 | 7.725 | 2.899 | 2.157 | 0.126 | +0.017 | 4, 4, 4 |
| Ag 36 | 4.446 | 8.718 | 1.937 | 0.303 | −0.208 | 4, 4, 3 |
| Ag 37 | 5.856 | 5.068 | 2.214 | 0.123 | −0.024 | 4, 4, 4 |
| Ag 38 | 1.162 | 1.254 | 2.173 | 0.300 | −0.141 | 6, 5, 4 |
| Ag 39 | 4.932 | 10.513 | 4.057 | 1.631 | −0.980 | 5, 3, 3 |
| Hg 40 | 7.071 | 5.134 | −4.416 | 0.741 | −0.505 | 3, 1, 2 |
| Hg 41 | 7.167 | 1.392 | −4.871 | 0.605 | +0.225 | 1, 0, 0 |
| Hg 42 | −0.060 | 7.400 | −4.901 | 0.841 | +0.710 | 2, 2, 2 |
| Hg 43 | 1.221 | 0.077 | −3.270 | 0.433 | −0.164 | 2, 2, 2 |
| Hg 44 | 0.814 | 8.000 | 1.063 | held |  | 4, 4, 3 |
| Hg 45 | 8.149 | 1.150 | 4.454 | 1.968 | +1.308 | 5, 5, 5 |
| Hg 46 | 6.751 | 7.747 | 3.475 | 0.425 | +0.080 | 5, 5, 6 |
| Hg 47 | −0.456 | 9.983 | 4.868 | 1.220 | +0.653 | 3, 3, 1 |
| Tl 48 | 2.261 | 9.808 | −4.688 | 0.798 | −0.061 | 3, 2, 3 |
| Tl 49 | 4.560 | 3.514 | −3.104 | 0.154 | +0.074 | 4, 3, 2 |
| Tl 50 | 5.034 | 9.497 | −0.657 | held |  | 5, 5, 5 |
| Tl 51 | −0.701 | 11.209 | −0.108 | held |  | 5, 5, 5 |
| Tl 52 | 4.389 | 5.130 | −0.055 | held |  | 5, 5, 5 |
| Tl 53 | 0.074 | 4.881 | 0.626 | held |  | 4, 4, 4 |
| Tl 54 | 5.407 | 2.073 | 1.150 | held |  | 5, 5, 5 |

These are the cut slab's bonds that have an atom within 2 Å of the outermost ones, with the same pairs of atoms after relaxing.

| Bond | Count | Mean and range as cut (Å) | Relaxed (Å) |
| --- | --- | --- | --- |
| Ag–Hg | 12 | 2.971 (2.63 to 3.29) | 3.388 (2.62 to 5.48) |
| Ag–O | 5 | 2.225 (2.10 to 2.35) | 2.198 (2.11 to 2.30) |
| Hg–O | 5 | 2.028 (1.98 to 2.19) | 2.013 (1.97 to 2.09) |
| K–O | 7 | 2.730 (2.53 to 3.07) | 2.684 (2.58 to 2.85) |
| Na–O | 12 | 2.341 (2.22 to 2.56) | 2.720 (2.17 to 4.27) |
| Tl–O | 2 | 2.411 (2.30 to 2.53) | 2.516 (2.31 to 2.72) |

No surface stress is taken from this slab, since a held atom is under more than 0.5 eV/Å or has lost a neighbour.

By Tersoff and Hamann's rule, an STM's current follows the density of the states between the Fermi level and the bias, at the tip. The tip is set to follow the density that those states have on average 2.5 Å above the outermost atom, or 8 times their largest near 5 Å if that is more. From VASP's partial densities the program returned:

| States | Window on the slab's zero (eV) | Levels in it | Density followed (e/Å³) | Lowest and highest tip (Å) | Corrugation (Å) |
| --- | --- | --- | --- | --- | --- |
| filled | −1.63 to −1.12 | 9 | 7.36e−05 | −1.80 and 3.46 | at least 5.26 |
| empty | 0.01 to 0.52 | 11 | 5.47e−04 | 0.21 and 3.36 | 3.15 |

The tip is kept between −2.0 and 5 Å. An image that rests on few levels depends on the k-mesh. A crystal with a gap would have to be doped, or be a thin film on a conductor, to be imaged.

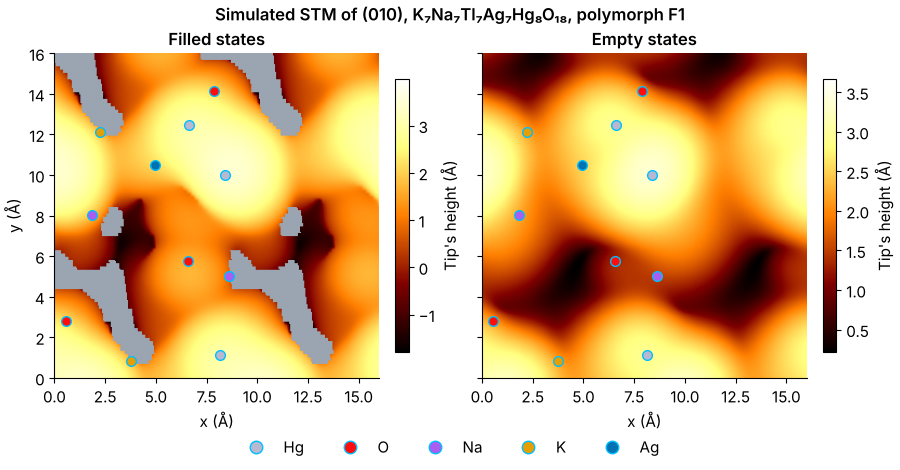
The (010) slab's upper side in a simulated constant-current STM, from its filled and empty states within 0.5 eV of the gap. Heights are from the outermost atom, and the atoms within 1.2 Å of that are marked up to x = 9 Å. In the grey areas the tip came within 1.5 Å of an atom, or within 0.15 Å of its lowest allowed height, before it reached that current, and gaps of under about 1 Å between such areas are grey too.

### What the slabs give

| Face | DFT (J/m²) | PET-MAD (J/m²) | Ratio | 2γ in DFT (meV/Å²) |
| --- | --- | --- | --- | --- |
| (101) | 0.494 | 0.497 | 0.99 | 61.6 |
| (001) | 0.522 | 0.527 | 0.99 | 65.1 |
| (010) | 0.568 | 0.570 | 1.00 | 70.9 |

The errors of (101) in J/m² are 0.001 for further relaxation, 0.011 for the thickness, 0.029 for a rearrangement that molecules set off and 0.000 for the mesh, which combine as √(0.001² + 0.011² + 0.029² + 0.000²) = 0.031. The errors of (001) in J/m² are 0.001 for further relaxation, 0.051 for the thickness and 0.000 for the mesh, which combine as √(0.001² + 0.051² + 0.000²) = 0.051. The errors of (010) in J/m² are 0.001 for further relaxation, 0.014 for the thickness and 0.000 for the mesh, which combine as √(0.001² + 0.014² + 0.000²) = 0.014. The mesh's was found on (001), and is taken for every face. The error bars cover further relaxation, the thickness and the mesh, and on (101) alone a rearrangement that molecules set off. They don't cover the functional's own error.

The least work that parts the crystal along (101) is that of making two faces, 2γ = 0.988 J/m². A real crack takes more.

### Result

Of the 3 faces calculated in r²SCAN+rVV10, the lowest is (101) at 0.49 ± 0.03 J/m², with K and Hg outermost on top and Tl and K below. Its cut breaks 3 Tl–O bonds, 10 K–O bonds, 1 Ag–Tl bond, 4 Ag–Hg bonds and 1 Ag–O bond in each surface cell. Making two such faces takes 2γ = 0.99 J/m², or 62 meV/Å². Next come (001) at 0.52 ± 0.05 and (010) at 0.57 ± 0.01 J/m². Within the error bars (101) ties with (001). PET-MAD gives 0.50, 0.53 and 0.57 for these. The error bars cover further relaxation, the thickness and the mesh, and on (101) alone a rearrangement that molecules set off. They don't cover the functional's own error. In PET-MAD the 10 faces run from 0.50 to 0.61 J/m².

By PET-MAD's energies the equilibrium crystal has the most area on (101) (15% of its area), (011) (14%) and (100) (14%), with a mean of 0.55 J/m².

### Limits

The faces are clean, in vacuum and at 0 K, and have the crystal's own composition. A rearrangement that one shake missed, a reconstruction in a larger cell, another termination or adsorbed molecules could lower them. The two sides of (101) differ, so its energy is their mean. The two sides of (001) differ, so its energy is their mean. The two sides of (010) differ, so its energy is their mean. In PET-MAD an atom moves over 2 Å on (011), (1 0 −1) and (1 −1 0), which may be a reaction. DFT didn't check that, and the ranking depends on it. Spin–orbit coupling is left out, though it is strong in Hg and Tl.

Further known sources of error: the slab's atoms that were held still.

## Band edges against the vacuum of K₇Na₇Tl₇Ag₇Hg₈O₁₈, polymorph F1

### Set-up

The slabs are cut from polymorph F1, in its state F1-1, as DFT relaxed it. The slabs are those of the surface energies, with the same indices.

A crystal's levels have no zero of their own, so a slab ties them to the vacuum. A thin slab's own levels are moved by its faces and by confinement, so the crystal's edges are carried into it instead, by the potential at the cores of the atoms in its middle. The ionisation energy runs from the valence top to the vacuum, and the electron affinity from the conduction bottom. Both depend on the face, through its dipole.

### The crystal

In r²SCAN+rVV10 on a 3×3×2 mesh, VASP printed the potential at each atom's core, and the levels at the k-points of the two edges:

```
 average (electrostatic) potential at core
       1-120.2170       2-120.0929       3-120.0674       4-119.1068       5-119.4447
       6-119.0430       7-119.9405       8-120.4719       9-119.5989      10-120.7898
      11-120.2845      12-119.9107      13-119.1175      14-119.8218      15-119.5469
      16-119.2343      17-119.9089      18-119.6848      19 -49.1504      20 -49.4427
      21 -49.2480      22 -49.1561      23 -49.9804      24 -49.4105      25 -49.2879
      26 -83.2384      27 -82.9349      28 -82.4705      29 -82.5842      30 -82.7841
      31 -82.3819      32 -83.4038      33 -96.2059      34 -96.0726      35 -95.8767
      36 -96.2600      37 -96.6767      38 -96.1183      39 -96.0521      40 -98.2412
      41 -97.8171      42 -97.4344      43 -97.2507      44 -98.1008      45 -97.4186
      46 -97.5873      47 -97.4758      48 -54.9624      49 -55.4138      50 -54.9774
      51 -54.7360      52 -54.9110      53 -55.2122      54 -54.8011

 k-point    10 :      -0.3333    0.3333    0.5000
  band No.  band energies     occupation 
    307       2.5739      2.00000
    308       2.8790      2.00000
    309       3.2536      2.00000
    310       4.3938      0.00000
    311       4.5649      0.00000
    312       4.6558      0.00000

 k-point     2 :       0.3333    0.0000    0.0000
  band No.  band energies     occupation 
    307       2.6424      2.00000
    308       2.9755      2.00000
    309       3.1559      2.00000
    310       4.1868      0.00000
    311       4.3611      0.00000
    312       4.7341      0.00000
```

The highest filled level is 3.254 eV and the lowest empty one 4.187, on the crystal's own zero. The band structure of this state, which has more k-points and is given with its DFT results, found its top 0.000 eV above the mesh's, so at 3.254 eV, and a gap of 0.933.

### The (101) face

The slab has 108 atoms in 2 repeats of the crystal, and as cut is 14.9 Å thick. No thicker one was run in DFT.

This is VASP's electrostatic energy of an electron, averaged over planes, on the slab's own zero. Each pair is a height above the slab's middle in Å and the energy in eV.

```
−14.73 3.037; −14.23 3.037; −13.73 3.037; −13.23 3.037; −12.73 3.038; −12.23 3.038; −11.73 3.038; −11.23 3.039; −10.73 3.039; −10.23 3.036; −9.73 3.027; −9.23 2.989; −8.73 2.843; −8.23 2.318; −7.73 1.118; −7.23 −0.341; −6.73 −1.772; −6.23 −2.226; −5.73 −4.694; −5.23 −6.840; −4.73 −5.449; −4.23 −1.859; −3.73 −1.203; −3.23 −3.594; −2.73 −3.859; −2.23 −2.966; −1.73 −3.443; −1.23 −3.817; −0.73 −3.512; −0.23 −3.717; 0.27 −4.099; 0.77 −1.744; 1.27 −2.650; 1.77 −6.244; 2.27 −7.300; 2.77 −2.486; 3.27 −0.597; 3.77 −2.513; 4.27 −3.516; 4.77 −2.986; 5.27 −4.272; 5.77 −3.309; 6.27 −1.589; 6.77 −0.273; 7.27 0.169; 7.77 1.973; 8.27 2.987; 8.77 3.192; 9.27 3.239; 9.77 3.250; 10.27 3.253; 10.77 3.254; 11.27 3.254; 11.77 3.254; 12.27 3.254; 12.77 3.254; 13.27 3.254; 13.77 3.254; 14.27 3.254; 14.77 3.254
```

The vacuum level, read 1.5 Å from the cell's edge, is 3.037 eV below the slab and 3.254 above it. It changes by 0.000 eV over the next 0.7 Å inward.

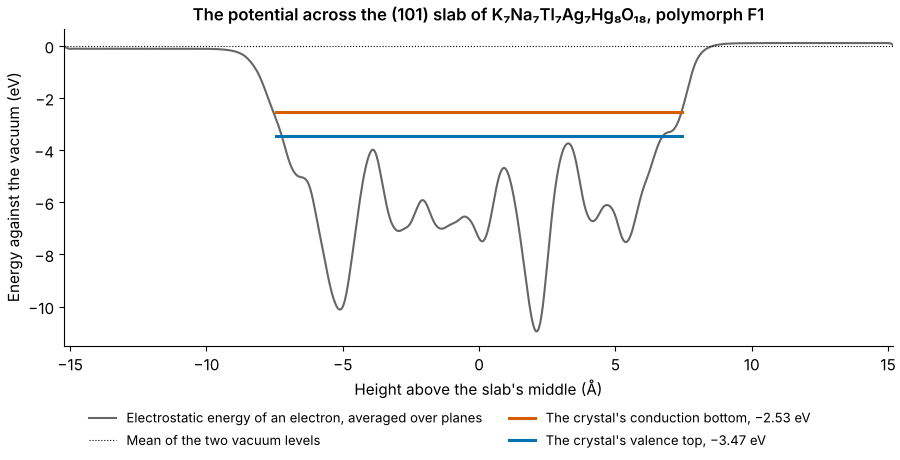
The potential across the (101) slab in r²SCAN+rVV10, with the crystal's band edges placed on it. The step at the cell's edge is the dipole correction.

VASP printed the potential at each atom's core, and the levels at the k-points of the slab's highest filled one and its lowest empty one:

```
 average (electrostatic) potential at core
       1-123.0776       2-122.1620       3-123.4179       4-124.2345       5-123.8595
       6-122.9884       7-122.9511       8-123.9608       9-123.1654      10-123.6504
      11-123.6049      12-123.1089      13-123.3076      14-123.5766      15-122.7751
      16-123.7737      17-124.3781      18-122.6352      19-122.6809      20-123.8429
      21-123.2220      22-123.9764      23-123.6622      24-122.7207      25-122.9663
      26-123.4572      27-123.0645      28-122.9174      29-123.6032      30-122.9980
      31-123.4351      32-123.5638      33-122.7714      34-123.4821      35-123.8463
      36-122.7782      37 -52.9041      38 -53.1681      39 -53.0485      40 -52.7865
      41 -52.7319      42 -53.8691      43 -53.2143      44 -52.7470      45 -52.6933
      46 -52.7928      47 -52.5223      48 -53.1050      49 -53.4012      50 -52.6647
      51 -86.8312      52 -87.3561      53 -87.7287      54 -86.3466      55 -86.0223
      56 -86.3869      57 -86.2353      58 -86.5221      59 -86.9438      60 -86.8013
      61 -85.9324      62 -86.7395      63 -87.0306      64 -87.0070      65 -99.8397
      66-100.0576      67 -99.6237      68 -99.7016      69 -99.7885      70 -99.8493
      71 -99.4755      72 -99.6517      73-100.2029      74 -99.6871      75 -99.6792
      76 -99.8027      77 -99.7425      78 -99.0210      79-101.1028      80-101.0218
      81-101.6326      82-101.0832      83-101.1956      84-101.9187      85-101.7247
      86-100.7710      87-101.0386      88-100.8918      89-101.3047      90-100.9184
      91-100.8796      92-101.0299      93-101.2639      94-100.7995      95 -58.9826
      96 -58.8444      97 -59.0157      98 -58.4048      99 -58.7648     100 -58.6661
     101 -58.3857     102 -58.5366     103 -58.3988     104 -58.9821     105 -58.4212
     106 -58.6073     107 -58.4286     108 -58.6574

 k-point     2 :       0.5000    0.0000    0.0000
  band No.  band energies     occupation 
    616      -0.7684      2.00000
    617      -0.6852      2.00000
    618      -0.4091      2.00000
    619       0.8334      0.00000
    620       0.8682      0.00000
    621       0.9527      0.00000

 k-point     3 :       0.0000    0.5000    0.0000
  band No.  band energies     occupation 
    616      -0.8486      2.00000
    617      -0.6023      2.00000
    618      -0.5301      2.00000
    619       0.6075      0.00000
    620       0.7041      0.00000
    621       0.8195      0.00000
```

The potential at each atom's core, in eV, is compared with that at the same site of the crystal. The atoms marked as inner give the shift between the two zeros, and the others show how far the face's influence reaches.

| Atom | Height (Å) | In the slab | In the crystal | Shift | Inner |
| --- | --- | --- | --- | --- | --- |
| Tl 95 | −7.51 | −58.983 | −54.911 | −4.072 |  |
| K 51 | −7.44 | −86.831 | −82.584 | −4.247 |  |
| K 52 | −6.83 | −87.356 | −83.404 | −3.952 |  |
| O 1 | −6.80 | −123.078 | −119.043 | −4.035 |  |
| O 2 | −6.72 | −122.162 | −119.118 | −3.044 |  |
| Tl 96 | −6.67 | −58.844 | −54.801 | −4.043 |  |
| Ag 66 | −6.09 | −100.058 | −96.677 | −3.381 |  |
| Ag 65 | −5.88 | −99.840 | −96.052 | −3.788 |  |
| Hg 79 | −5.71 | −101.103 | −97.434 | −3.668 |  |
| Tl 97 | −5.65 | −59.016 | −55.414 | −3.602 |  |
| O 3 | −5.62 | −123.418 | −119.685 | −3.733 |  |
| Na 37 | −5.48 | −52.904 | −49.248 | −3.656 |  |
| Tl 98 | −5.40 | −58.405 | −54.962 | −3.442 |  |
| Na 38 | −5.28 | −53.168 | −49.156 | −4.012 |  |
| Hg 80 | −5.24 | −101.022 | −97.419 | −3.603 |  |
| O 4 | −5.18 | −124.234 | −120.472 | −3.763 |  |
| O 5 | −5.17 | −123.859 | −120.067 | −3.792 |  |
| K 53 | −5.14 | −87.729 | −83.238 | −4.490 |  |
| Ag 67 | −5.00 | −99.624 | −96.118 | −3.505 |  |
| O 6 | −4.83 | −122.988 | −119.234 | −3.754 |  |
| O 7 | −4.79 | −122.951 | −119.547 | −3.404 |  |
| Hg 81 | −4.70 | −101.633 | −97.817 | −3.816 |  |
| Ag 68 | −4.64 | −99.702 | −96.073 | −3.629 |  |
| K 54 | −4.49 | −86.347 | −82.382 | −3.965 |  |
| O 8 | −4.29 | −123.961 | −119.911 | −4.050 |  |
| O 9 | −3.61 | −123.165 | −119.599 | −3.567 |  |
| Na 39 | −3.59 | −53.048 | −49.443 | −3.606 |  |
| Tl 99 | −3.57 | −58.765 | −55.212 | −3.553 |  |
| O 11 | −3.29 | −123.605 | −120.093 | −3.512 |  |
| O 10 | −3.24 | −123.650 | −119.909 | −3.742 |  |
| Tl 100 | −3.22 | −58.666 | −54.977 | −3.689 |  |
| Na 42 | −3.13 | −53.869 | −49.980 | −3.889 |  |
| Na 40 | −3.12 | −52.786 | −49.150 | −3.636 |  |
| Na 41 | −3.01 | −52.732 | −49.288 | −3.444 |  |
| O 12 | −2.94 | −123.109 | −119.445 | −3.664 |  |
| Hg 82 | −2.93 | −101.083 | −97.476 | −3.607 |  |
| Ag 69 | −2.84 | −99.788 | −96.260 | −3.528 |  |
| O 13 | −2.55 | −123.308 | −119.822 | −3.486 | yes |
| K 55 | −2.47 | −86.022 | −82.471 | −3.552 | yes |
| Na 43 | −2.38 | −53.214 | −49.410 | −3.804 | yes |
| O 14 | −2.31 | −123.577 | −119.941 | −3.636 | yes |
| Ag 70 | −1.94 | −99.849 | −96.206 | −3.643 | yes |
| Tl 101 | −1.70 | −58.386 | −54.736 | −3.650 | yes |
| O 15 | −1.66 | −122.775 | −119.107 | −3.668 | yes |
| O 16 | −1.53 | −123.774 | −120.284 | −3.489 | yes |
| Hg 83 | −1.51 | −101.196 | −97.587 | −3.608 | yes |
| Hg 84 | −1.44 | −101.919 | −98.241 | −3.677 | yes |
| Hg 85 | −1.25 | −101.725 | −98.101 | −3.624 | yes |
| O 17 | −1.04 | −124.378 | −120.790 | −3.588 | yes |
| K 56 | −0.82 | −86.387 | −82.784 | −3.603 | yes |
| Ag 71 | −0.48 | −99.475 | −95.877 | −3.599 | yes |
| Tl 102 | −0.31 | −58.537 | −54.911 | −3.626 | yes |
| K 57 | −0.31 | −86.235 | −82.584 | −3.651 | yes |
| Hg 86 | −0.27 | −100.771 | −97.251 | −3.520 | yes |
| K 58 | 0.10 | −86.522 | −82.935 | −3.587 | yes |
| O 18 | 0.11 | −122.635 | −119.043 | −3.592 | yes |
| Tl 103 | 0.25 | −58.399 | −54.801 | −3.598 | yes |
| O 19 | 0.29 | −122.681 | −119.118 | −3.563 | yes |
| O 20 | 0.31 | −123.843 | −120.217 | −3.626 | yes |
| K 59 | 0.48 | −86.944 | −83.404 | −3.540 | yes |
| Ag 72 | 0.79 | −99.652 | −96.052 | −3.600 | yes |
| Ag 73 | 1.24 | −100.203 | −96.677 | −3.526 | yes |
| O 21 | 1.51 | −123.222 | −119.685 | −3.537 | yes |
| Tl 104 | 1.72 | −58.982 | −55.414 | −3.568 | yes |
| Na 44 | 1.79 | −52.747 | −49.248 | −3.499 | yes |
| Hg 87 | 1.81 | −101.039 | −97.434 | −3.604 | yes |
| Tl 105 | 1.84 | −58.421 | −54.962 | −3.459 | yes |
| Na 45 | 1.90 | −52.693 | −49.156 | −3.537 | yes |
| O 22 | 1.92 | −123.976 | −120.472 | −3.504 | yes |
| Hg 88 | 2.02 | −100.892 | −97.419 | −3.473 | yes |
| O 23 | 2.05 | −123.662 | −120.067 | −3.595 | yes |
| K 60 | 2.07 | −86.801 | −83.238 | −3.563 | yes |
| Ag 74 | 2.09 | −99.687 | −96.118 | −3.569 | yes |
| O 24 | 2.24 | −122.721 | −119.234 | −3.486 | yes |
| O 25 | 2.33 | −122.966 | −119.547 | −3.419 | yes |
| K 61 | 2.42 | −85.932 | −82.382 | −3.550 | yes |
| Ag 75 | 2.50 | −99.679 | −96.073 | −3.607 | yes |
| Hg 89 | 2.51 | −101.305 | −97.817 | −3.488 | yes |
| O 26 | 3.02 | −123.457 | −119.911 | −3.546 |  |
| Na 46 | 3.52 | −52.793 | −49.443 | −3.350 |  |
| O 27 | 3.60 | −123.064 | −119.599 | −3.466 |  |
| Tl 106 | 3.70 | −58.607 | −55.212 | −3.395 |  |
| Na 48 | 3.73 | −53.105 | −49.288 | −3.817 |  |
| O 29 | 3.96 | −123.603 | −120.093 | −3.510 |  |
| O 28 | 3.98 | −122.917 | −119.909 | −3.008 |  |
| Tl 107 | 4.00 | −58.429 | −54.977 | −3.451 |  |
| Na 47 | 4.07 | −52.522 | −49.150 | −3.372 |  |
| Na 49 | 4.15 | −53.401 | −49.980 | −3.421 |  |
| O 30 | 4.17 | −122.998 | −119.445 | −3.553 |  |
| Ag 76 | 4.25 | −99.803 | −96.260 | −3.543 |  |
| Hg 90 | 4.44 | −100.918 | −97.476 | −3.443 |  |
| O 31 | 4.52 | −123.435 | −119.822 | −3.613 |  |
| Na 50 | 4.97 | −52.665 | −49.410 | −3.254 |  |
| Ag 77 | 5.04 | −99.743 | −96.206 | −3.537 |  |
| O 32 | 5.16 | −123.564 | −119.941 | −3.623 |  |
| Hg 92 | 5.23 | −101.030 | −98.241 | −2.789 |  |
| K 62 | 5.32 | −86.740 | −82.471 | −4.269 |  |
| O 33 | 5.46 | −122.771 | −119.107 | −3.665 |  |
| Tl 108 | 5.49 | −58.657 | −54.736 | −3.921 |  |
| O 34 | 5.52 | −123.482 | −120.284 | −3.198 |  |
| Hg 93 | 5.76 | −101.264 | −98.101 | −3.163 |  |
| Ag 78 | 5.79 | −99.021 | −95.877 | −3.144 |  |
| O 35 | 5.95 | −123.846 | −120.790 | −3.056 |  |
| K 63 | 6.24 | −87.031 | −82.784 | −4.247 |  |
| O 36 | 6.34 | −122.778 | −120.217 | −2.561 |  |
| Hg 94 | 6.94 | −100.799 | −97.251 | −3.549 |  |
| Hg 91 | 7.03 | −100.880 | −97.587 | −3.292 |  |
| K 64 | 7.30 | −87.007 | −82.935 | −4.072 |  |

The 41 inner atoms' mean shift is −3.574 eV, with a scatter of 0.060 about a slope that, if it went on, would drop 0.17 eV from the middle to a side.

So the crystal's valence top lies at 3.254 + (−3.574) = −0.320 eV on the slab's zero. The ionisation energy is 3.146 − (−0.320) = 3.465 eV, as the mean of 3.36 below and 3.57 above. The electron affinity is that less the gap, 3.465 − 0.933 = 2.532 eV.

At each point of the relaxation the driver returned the mean vacuum level and the held cores' mean potential, in eV.

| Point | Vacuum | Cores | Difference |
| --- | --- | --- | --- |
| 1 | 3.124 | −96.722 | 99.846 |
| 2 | 3.145 | −96.759 | 99.904 |

For both energies the error in eV is 0.060 for the inner cores' scatter, 0.173 for the field inside, 0.058 for the last step of the relaxation and 0.001 for the mesh, which combine as √(0.060² + 0.173² + 0.058² + 0.001²) = 0.192, with the mesh's taken from (001). The slab's highest filled level lies 0.09 eV below the crystal's valence top. Within the atoms' spheres it is 45% O p, 16% Ag d and 13% Tl s, with 9% on the 31% of the atoms that lie within 2.5 Å of the outermost. The slab's lowest empty level lies 0.01 eV below the crystal's conduction bottom. Within the atoms' spheres it is 29% O p, 13% Hg p and 10% Tl s, with 15% on the 31% of the atoms that lie within 2.5 Å of the outermost.

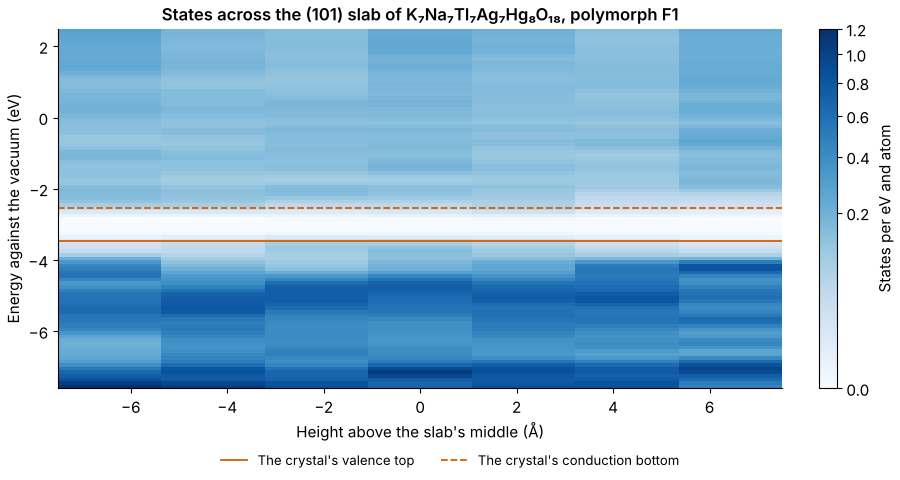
The density of states in slices across the (101) slab in r²SCAN+rVV10, counting only what lies within the atoms' spheres, with each atom shared between its two nearest slices. It comes from a 2×2×1 mesh with each level broadened by a Gaussian of 0.1 eV, so edges are blurred and a wide band can show false dips. The colour scale is stretched at its low end, so that faint states show.

These are the states per eV and atom near the edges, by slices of height in Å. Energies are in eV from the crystal's valence top.

| Energy | −7.5 to −5.4 | −5.4 to −3.2 | −3.2 to −1.1 | −1.1 to 1.1 | 1.1 to 3.2 | 3.2 to 5.4 | 5.4 to 7.5 |
| --- | --- | --- | --- | --- | --- | --- | --- |
| −2.49 | 0.441 | 0.521 | 0.396 | 0.378 | 0.493 | 0.426 | 0.359 |
| −2.29 | 0.508 | 0.492 | 0.410 | 0.378 | 0.526 | 0.551 | 0.600 |
| −2.09 | 0.561 | 0.644 | 0.476 | 0.490 | 0.587 | 0.537 | 0.533 |
| −1.89 | 0.630 | 0.801 | 0.616 | 0.556 | 0.567 | 0.581 | 0.405 |
| −1.69 | 0.562 | 0.754 | 0.726 | 0.610 | 0.711 | 0.797 | 0.544 |
| −1.49 | 0.552 | 0.692 | 0.735 | 0.662 | 0.719 | 0.735 | 0.573 |
| −1.29 | 0.376 | 0.466 | 0.718 | 0.747 | 0.644 | 0.607 | 0.477 |
| −1.09 | 0.438 | 0.349 | 0.454 | 0.570 | 0.456 | 0.534 | 0.361 |
| −0.89 | 0.554 | 0.258 | 0.222 | 0.292 | 0.281 | 0.539 | 0.652 |
| −0.69 | 0.439 | 0.166 | 0.115 | 0.190 | 0.255 | 0.499 | 0.805 |
| −0.49 | 0.208 | 0.094 | 0.085 | 0.133 | 0.144 | 0.171 | 0.187 |
| −0.29 | 0.036 | 0.048 | 0.099 | 0.148 | 0.102 | 0.059 | 0.038 |
| −0.09 | 0.018 | 0.038 | 0.087 | 0.085 | 0.063 | 0.026 | 0.012 |
| 0.11 | 0.001 | 0.003 | 0.007 | 0.007 | 0.005 | 0.002 | 0.001 |
| 0.31 | 0.000 | 0.000 | 0.000 | 0.000 | 0.000 | 0.000 | 0.000 |
| 0.51 | 0.000 | 0.000 | 0.000 | 0.000 | 0.000 | 0.000 | 0.000 |
| 0.71 | 0.001 | 0.001 | 0.001 | 0.002 | 0.003 | 0.001 | 0.000 |
| 0.91 | 0.039 | 0.040 | 0.024 | 0.032 | 0.056 | 0.020 | 0.013 |
| 1.11 | 0.127 | 0.112 | 0.076 | 0.074 | 0.080 | 0.039 | 0.034 |
| 1.31 | 0.159 | 0.133 | 0.145 | 0.132 | 0.108 | 0.059 | 0.063 |
| 1.51 | 0.149 | 0.124 | 0.147 | 0.136 | 0.125 | 0.103 | 0.150 |
| 1.71 | 0.115 | 0.093 | 0.087 | 0.091 | 0.106 | 0.106 | 0.168 |
| 1.91 | 0.135 | 0.116 | 0.120 | 0.138 | 0.124 | 0.109 | 0.153 |
| 2.11 | 0.132 | 0.133 | 0.144 | 0.186 | 0.143 | 0.124 | 0.169 |
| 2.31 | 0.173 | 0.150 | 0.141 | 0.155 | 0.116 | 0.109 | 0.151 |
| 2.51 | 0.170 | 0.140 | 0.151 | 0.155 | 0.115 | 0.112 | 0.154 |
| 2.71 | 0.118 | 0.117 | 0.145 | 0.160 | 0.143 | 0.163 | 0.234 |
| 2.91 | 0.117 | 0.129 | 0.148 | 0.149 | 0.139 | 0.142 | 0.226 |
| 3.11 | 0.145 | 0.150 | 0.164 | 0.170 | 0.156 | 0.145 | 0.212 |
| 3.31 | 0.147 | 0.128 | 0.136 | 0.135 | 0.126 | 0.119 | 0.143 |

### The (001) face

The slab has 54 atoms in 1 repeat of the crystal, and as cut is 10.3 Å thick. No thicker one was run in DFT.

This is VASP's electrostatic energy of an electron, averaged over planes, on the slab's own zero. Each pair is a height above the slab's middle in Å and the energy in eV.

```
−12.42 3.236; −11.92 3.236; −11.42 3.236; −10.92 3.236; −10.42 3.236; −9.92 3.236; −9.42 3.236; −8.92 3.236; −8.42 3.236; −7.92 3.234; −7.42 3.226; −6.92 3.197; −6.42 3.084; −5.92 2.577; −5.42 0.454; −4.92 −2.494; −4.42 −5.012; −3.92 −6.173; −3.42 −5.962; −2.92 −3.676; −2.42 −1.249; −1.92 −3.155; −1.42 −6.212; −0.92 −5.306; −0.42 −2.475; 0.08 −3.121; 0.58 −4.030; 1.08 −4.947; 1.58 −6.245; 2.08 −5.056; 2.58 −2.071; 3.08 −1.014; 3.58 −3.279; 4.08 −6.784; 4.58 −7.179; 5.08 −2.693; 5.58 1.204; 6.08 2.478; 6.58 2.785; 7.08 2.863; 7.58 2.883; 8.08 2.888; 8.58 2.889; 9.08 2.889; 9.58 2.889; 10.08 2.889; 10.58 2.889; 11.08 2.888; 11.58 2.888; 12.08 2.888; 12.58 2.888
```

The vacuum level, read 1.5 Å from the cell's edge, is 3.236 eV below the slab and 2.888 above it. It changes by 0.001 eV over the next 0.7 Å inward.

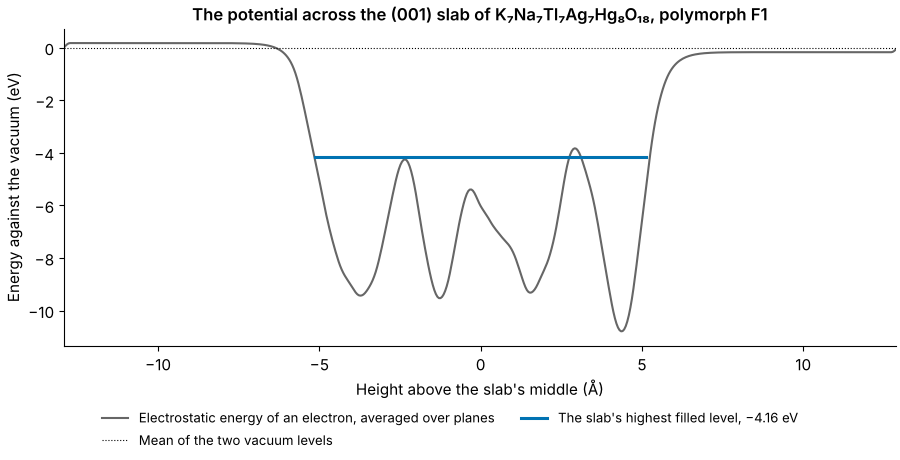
The potential across the (001) slab in r²SCAN+rVV10, with the slab's own highest filled level. The step at the cell's edge is the dipole correction.

VASP printed the potential at each atom's core, and the levels at the k-points of the slab's highest filled one and its lowest empty one:

```
 average (electrostatic) potential at core
       1-123.9787       2-123.2788       3-123.7288       4-123.4206       5-124.0691
       6-123.8520       7-123.1712       8-124.2399       9-124.4241      10-123.9178
      11-124.4225      12-124.7777      13-123.5783      14-123.6746      15-125.4061
      16-124.2570      17-123.9517      18-123.9396      19 -53.9507      20 -53.4776
      21 -53.4204      22 -53.5904      23 -54.7438      24 -53.3032      25 -54.3740
      26 -87.3094      27 -86.5761      28 -86.8691      29 -86.8837      30 -87.4820
      31 -88.3576      32 -88.0290      33-100.0872      34-100.4300      35-100.2184
      36-100.3404      37-100.5538      38-100.6529      39-100.5226      40-100.9741
      41-100.9834      42-101.4773      43-101.6488      44-101.6128      45-101.5736
      46-102.8980      47-102.3886      48 -59.0044      49 -58.9007      50 -59.2245
      51 -59.4011      52 -59.3035      53 -59.0332      54 -59.5595

 k-point     4 :       0.3333    0.5000    0.0000
  band No.  band energies     occupation 
    307      -1.5324      2.00000
    308      -1.3208      2.00000
    309      -1.0958      2.00000
    310       0.0708      0.00000
    311       0.3278      0.00000
    312       0.4599      0.00000

 k-point     3 :       0.0000    0.5000    0.0000
  band No.  band energies     occupation 
    307      -1.5701      2.00000
    308      -1.2899      2.00000
    309      -1.1112      2.00000
    310      -0.1248      0.00000
    311       0.2937      0.00000
    312       0.4601      0.00000
```

The potential at each atom's core, in eV, is compared with that at the same site of the crystal. The atoms marked as inner give the shift between the two zeros, and the others show how far the face's influence reaches.

| Atom | Height (Å) | In the slab | In the crystal | Shift | Inner |
| --- | --- | --- | --- | --- | --- |
| K 26 | −5.09 | −87.309 | −82.784 | −4.525 |  |
| Hg 40 | −4.91 | −100.974 | −97.587 | −3.387 |  |
| O 1 | −4.51 | −123.979 | −120.472 | −3.507 |  |
| Hg 41 | −4.30 | −100.983 | −97.419 | −3.565 |  |
| Hg 42 | −4.23 | −101.477 | −97.251 | −4.227 |  |
| O 2 | −4.08 | −123.279 | −119.107 | −4.172 |  |
| Tl 48 | −3.77 | −59.004 | −55.414 | −3.591 |  |
| Na 19 | −3.70 | −53.951 | −49.288 | −4.663 |  |
| K 27 | −3.48 | −86.576 | −82.471 | −4.106 |  |
| Ag 34 | −3.46 | −100.430 | −96.677 | −3.753 |  |
| Ag 33 | −3.36 | −100.087 | −96.260 | −3.827 |  |
| Hg 43 | −3.15 | −101.649 | −97.817 | −3.832 |  |
| O 3 | −2.92 | −123.729 | −119.822 | −3.907 |  |
| O 4 | −2.54 | −123.421 | −119.685 | −3.736 |  |
| O 5 | −2.02 | −124.069 | −120.093 | −3.976 |  |
| Tl 49 | −1.99 | −58.901 | −54.801 | −4.100 | yes |
| O 6 | −1.72 | −123.852 | −119.911 | −3.941 | yes |
| Na 20 | −1.50 | −53.478 | −49.410 | −4.067 | yes |
| Hg 44 | −1.36 | −101.613 | −97.434 | −4.178 | yes |
| Ag 35 | −1.32 | −100.218 | −95.877 | −4.342 |  |
| O 7 | −1.22 | −123.171 | −119.043 | −4.128 | yes |
| Na 21 | −1.19 | −53.420 | −49.156 | −4.264 | yes |
| Hg 45 | −1.11 | −101.574 | −97.476 | −4.098 | yes |
| Tl 50 | −0.92 | −59.224 | −54.911 | −4.313 | yes |
| Na 22 | −0.78 | −53.590 | −49.443 | −4.148 | yes |
| Ag 36 | −0.36 | −100.340 | −96.118 | −4.222 | yes |
| O 8 | 0.07 | −124.240 | −119.941 | −4.299 | yes |
| O 9 | 0.17 | −124.424 | −120.067 | −4.357 | yes |
| K 28 | 0.38 | −86.869 | −82.584 | −4.285 | yes |
| Na 23 | 0.62 | −54.744 | −49.980 | −4.763 | yes |
| O 10 | 0.68 | −123.918 | −119.445 | −4.473 | yes |
| O 11 | 0.73 | −124.422 | −119.909 | −4.514 | yes |
| Hg 46 | 1.05 | −102.898 | −98.241 | −4.657 | yes |
| O 12 | 1.37 | −124.778 | −120.217 | −4.561 | yes |
| Ag 37 | 1.41 | −100.554 | −96.073 | −4.481 | yes |
| K 29 | 1.52 | −86.884 | −82.382 | −4.502 | yes |
| Na 24 | 1.88 | −53.303 | −49.150 | −4.153 | yes |
| K 30 | 1.96 | −87.482 | −82.935 | −4.547 | yes |
| Tl 51 | 1.97 | −59.401 | −54.962 | −4.439 | yes |
| Tl 52 | 1.99 | −59.303 | −54.736 | −4.568 | yes |
| O 13 | 2.17 | −123.578 | −119.547 | −4.031 |  |
| O 14 | 2.43 | −123.675 | −119.118 | −4.557 |  |
| K 32 | 3.48 | −88.029 | −83.404 | −4.625 |  |
| Ag 38 | 3.51 | −100.653 | −96.206 | −4.447 |  |
| O 16 | 4.01 | −124.257 | −120.284 | −3.973 |  |
| K 31 | 4.17 | −88.358 | −83.238 | −5.119 |  |
| O 17 | 4.37 | −123.952 | −119.599 | −4.353 |  |
| Hg 47 | 4.38 | −102.389 | −98.101 | −4.288 |  |
| Tl 53 | 4.49 | −59.033 | −55.212 | −3.821 |  |
| O 18 | 4.49 | −123.940 | −119.234 | −4.705 |  |
| Na 25 | 4.49 | −54.374 | −49.248 | −5.126 |  |
| Tl 54 | 4.73 | −59.559 | −54.977 | −4.582 |  |
| Ag 39 | 4.78 | −100.523 | −96.052 | −4.471 |  |
| O 15 | 4.85 | −125.406 | −120.790 | −4.616 |  |

The 24 inner atoms' mean shift is −4.336 eV, with a scatter of 0.137 about a slope that, if it went on, would drop 0.62 eV from the middle to a side.

No band edges are taken from this face, since its two sides differ, and its middle holds a field of about 0.1 V/Å, in a slab 10 Å thick. Its own highest filled level lies 4.33 and 3.98 eV under the vacuum below and above.

### The (010) face

The slab has 54 atoms in 1 repeat of the crystal, and as cut is 10.1 Å thick. No thicker one was run in DFT.

This is VASP's electrostatic energy of an electron, averaged over planes, on the slab's own zero. Each pair is a height above the slab's middle in Å and the energy in eV.

```
−12.32 3.195; −11.82 3.195; −11.32 3.195; −10.82 3.195; −10.32 3.195; −9.82 3.196; −9.32 3.196; −8.82 3.196; −8.32 3.196; −7.82 3.194; −7.32 3.183; −6.82 3.131; −6.32 2.893; −5.82 1.709; −5.32 −1.754; −4.82 −4.543; −4.32 −5.900; −3.82 −2.578; −3.32 −2.599; −2.82 −3.080; −2.32 −2.850; −1.82 −5.173; −1.32 −3.702; −0.82 −2.762; −0.32 −4.494; 0.18 −3.968; 0.68 −3.600; 1.18 −3.529; 1.68 −5.573; 2.18 −6.755; 2.68 −4.309; 3.18 −2.466; 3.68 −4.564; 4.18 −5.537; 4.68 −2.844; 5.18 −0.069; 5.68 1.785; 6.18 2.445; 6.68 2.616; 7.18 2.662; 7.68 2.675; 8.18 2.679; 8.68 2.680; 9.18 2.680; 9.68 2.680; 10.18 2.680; 10.68 2.680; 11.18 2.680; 11.68 2.680; 12.18 2.680
```

The vacuum level, read 1.5 Å from the cell's edge, is 3.195 eV below the slab and 2.680 above it. It changes by 0.000 eV over the next 0.7 Å inward.

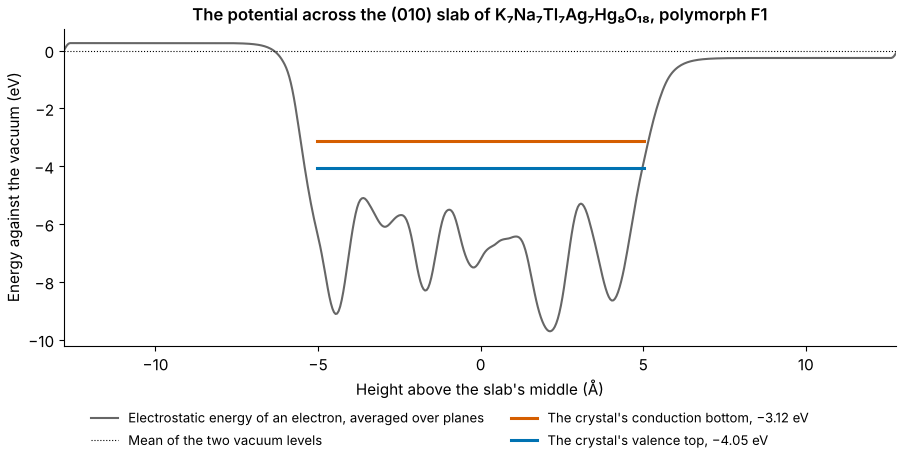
The potential across the (010) slab in r²SCAN+rVV10, with the crystal's band edges placed on it. The step at the cell's edge is the dipole correction.

VASP printed the potential at each atom's core, and the levels at the k-points of the slab's highest filled one and its lowest empty one:

```
 average (electrostatic) potential at core
       1-124.1935       2-124.4759       3-125.4469       4-124.6508       5-123.0772
       6-123.4751       7-124.7653       8-124.1342       9-123.6725      10-124.0148
      11-123.5175      12-124.5624      13-123.2186      14-123.5717      15-124.4134
      16-123.9620      17-124.4360      18-124.0594      19 -54.3795      20 -54.2547
      21 -54.3818      22 -53.5667      23 -53.7142      24 -55.0649      25 -54.5581
      26 -87.0272      27 -87.6702      28 -86.7866      29 -86.7282      30 -86.9590
      31 -87.5140      32 -87.9727      33-100.4769      34-100.7601      35-100.4694
      36-100.3815      37-100.3886      38-100.4686      39-100.2444      40-102.7376
      41-101.2724      42-102.0957      43-102.0594      44-102.0154      45-101.7081
      46-101.8204      47-101.8188      48 -59.4030      49 -59.1616      50 -59.1114
      51 -59.8466      52 -59.3169      53 -59.3293      54 -59.0443

 k-point     4 :       0.3333    0.5000    0.0000
  band No.  band energies     occupation 
    307      -1.6852      2.00000
    308      -1.4539      2.00000
    309      -1.1337      2.00000
    310       0.0188      0.00000
    311       0.2589      0.00000
    312       0.4358      0.00000
```

The potential at each atom's core, in eV, is compared with that at the same site of the crystal. The atoms marked as inner give the shift between the two zeros, and the others show how far the face's influence reaches.

| Atom | Height (Å) | In the slab | In the crystal | Shift | Inner |
| --- | --- | --- | --- | --- | --- |
| O 3 | −5.37 | −125.447 | −119.909 | −5.538 |  |
| Hg 42 | −4.90 | −102.096 | −98.241 | −3.854 |  |
| Hg 41 | −4.87 | −101.272 | −97.251 | −4.022 |  |
| Tl 48 | −4.69 | −59.403 | −54.911 | −4.492 |  |
| Hg 40 | −4.42 | −102.738 | −98.101 | −4.637 |  |
| O 1 | −4.40 | −124.194 | −119.911 | −4.283 |  |
| K 26 | −4.34 | −87.027 | −82.382 | −4.645 |  |
| O 2 | −4.33 | −124.476 | −120.217 | −4.259 |  |
| Na 19 | −3.75 | −54.380 | −49.156 | −5.223 |  |
| Hg 43 | −3.27 | −102.059 | −97.817 | −4.242 |  |
| O 4 | −3.17 | −124.651 | −120.284 | −4.366 |  |
| Tl 49 | −3.10 | −59.162 | −55.212 | −3.949 |  |
| K 27 | −2.71 | −87.670 | −83.404 | −4.266 |  |
| O 5 | −2.70 | −123.077 | −119.043 | −4.034 |  |
| O 6 | −2.22 | −123.475 | −119.547 | −3.928 |  |
| K 28 | −1.82 | −86.787 | −82.471 | −4.316 | yes |
| O 7 | −1.74 | −124.765 | −120.472 | −4.293 | yes |
| K 29 | −1.72 | −86.728 | −82.584 | −4.144 | yes |
| O 8 | −1.67 | −124.134 | −119.685 | −4.449 | yes |
| Na 21 | −1.64 | −54.382 | −49.443 | −4.939 | yes |
| Na 20 | −1.55 | −54.255 | −49.150 | −5.104 |  |
| K 30 | −1.45 | −86.959 | −82.784 | −4.175 | yes |
| O 9 | −0.92 | −123.672 | −119.599 | −4.074 | yes |
| Tl 50 | −0.66 | −59.111 | −54.801 | −4.310 | yes |
| O 10 | −0.48 | −124.015 | −119.445 | −4.570 | yes |
| O 11 | −0.31 | −123.517 | −119.118 | −4.400 | yes |
| O 12 | −0.30 | −124.562 | −120.093 | −4.469 | yes |
| Na 22 | −0.21 | −53.567 | −49.248 | −4.319 | yes |
| Tl 51 | −0.11 | −59.847 | −55.414 | −4.433 | yes |
| Tl 52 | −0.06 | −59.317 | −54.962 | −4.354 | yes |
| O 13 | 0.16 | −123.219 | −119.107 | −4.112 | yes |
| Tl 53 | 0.63 | −59.329 | −54.736 | −4.593 | yes |
| Ag 33 | 0.64 | −100.477 | −96.118 | −4.359 | yes |
| Hg 44 | 1.06 | −102.015 | −97.476 | −4.540 | yes |
| Tl 54 | 1.15 | −59.044 | −54.977 | −4.067 | yes |
| Na 23 | 1.36 | −53.714 | −49.288 | −4.426 | yes |
| O 14 | 1.77 | −123.572 | −119.234 | −4.337 | yes |
| Ag 36 | 1.94 | −100.382 | −95.877 | −4.505 |  |
| Ag 35 | 2.16 | −100.469 | −96.206 | −4.263 |  |
| Ag 38 | 2.17 | −100.469 | −96.052 | −4.416 |  |
| Ag 34 | 2.19 | −100.760 | −96.677 | −4.083 |  |
| Ag 37 | 2.21 | −100.389 | −96.073 | −4.316 |  |
| O 15 | 2.45 | −124.413 | −119.941 | −4.473 |  |
| K 31 | 2.66 | −87.514 | −82.935 | −4.579 |  |
| O 16 | 3.31 | −123.962 | −119.822 | −4.140 |  |
| Hg 46 | 3.48 | −101.820 | −97.434 | −4.386 |  |
| O 17 | 3.71 | −124.436 | −120.790 | −3.646 |  |
| Na 24 | 3.85 | −55.065 | −49.410 | −5.654 |  |
| Na 25 | 3.96 | −54.558 | −49.980 | −4.578 |  |
| Ag 39 | 4.06 | −100.244 | −96.260 | −3.984 |  |
| O 18 | 4.08 | −124.059 | −120.067 | −3.992 |  |
| K 32 | 4.21 | −87.973 | −83.238 | −4.734 |  |
| Hg 45 | 4.45 | −101.708 | −97.587 | −4.121 |  |
| Hg 47 | 4.87 | −101.819 | −97.419 | −4.400 |  |

The 21 inner atoms' mean shift is −4.366 eV, with a scatter of 0.197 about a slope that, if it went on, would drop 0.01 eV from the middle to a side.

So the crystal's valence top lies at 3.254 + (−4.366) = −1.112 eV on the slab's zero. The ionisation energy is 2.938 − (−1.112) = 4.050 eV, as the mean of 4.31 below and 3.79 above. The electron affinity is that less the gap, 4.050 − 0.933 = 3.117 eV.

At each point of the relaxation the driver returned the mean vacuum level and the held cores' mean potential, in eV.

| Point | Vacuum | Cores | Difference |
| --- | --- | --- | --- |
| 1 | 2.919 | −91.032 | 93.951 |
| 2 | 2.937 | −91.083 | 94.020 |

For both energies the error in eV is 0.197 for the inner cores' scatter, 0.013 for the field inside, 0.069 for the last step of the relaxation and 0.001 for the mesh, which combine as √(0.197² + 0.013² + 0.069² + 0.001²) = 0.209, with the mesh's taken from (001). The slab's highest filled level lies 0.02 eV below the crystal's valence top. Within the atoms' spheres it is 48% O p, 13% Ag d and 13% Tl s, with 22% on the 44% of the atoms that lie within 2.5 Å of the outermost. The slab's lowest empty level lies 0.20 eV above the crystal's conduction bottom. Within the atoms' spheres it is 24% O p, 21% Hg p and 12% Tl s, with 49% on the 44% of the atoms that lie within 2.5 Å of the outermost.

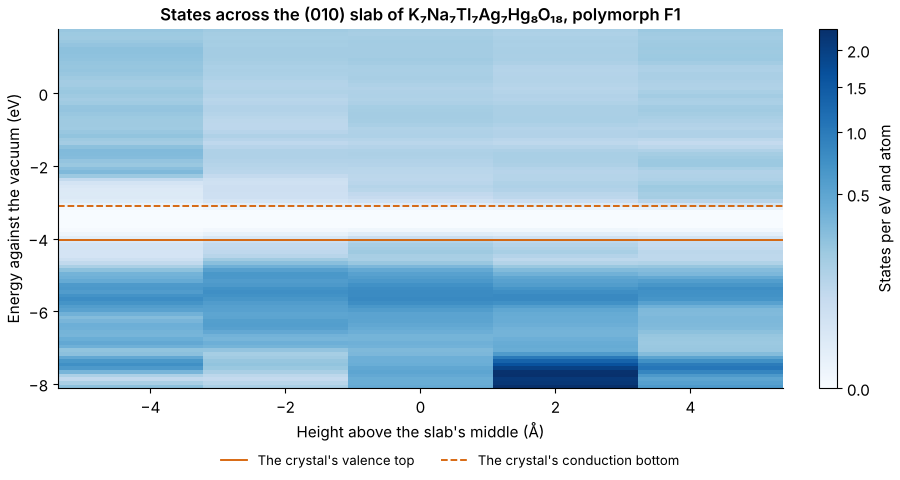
The density of states in slices across the (010) slab in r²SCAN+rVV10, counting only what lies within the atoms' spheres, with each atom shared between its two nearest slices. It comes from a 3×2×1 mesh with each level broadened by a Gaussian of 0.1 eV, so edges are blurred and a wide band can show false dips. The colour scale is stretched at its low end, so that faint states show.

These are the states per eV and atom near the edges, by slices of height in Å. Energies are in eV from the crystal's valence top.

| Energy | −5.4 to −3.2 | −3.2 to −1.1 | −1.1 to 1.1 | 1.1 to 3.2 | 3.2 to 5.4 |
| --- | --- | --- | --- | --- | --- |
| −2.42 | 0.393 | 0.544 | 0.442 | 0.377 | 0.303 |
| −2.22 | 0.351 | 0.566 | 0.514 | 0.433 | 0.324 |
| −2.02 | 0.388 | 0.505 | 0.524 | 0.441 | 0.315 |
| −1.82 | 0.589 | 0.557 | 0.663 | 0.578 | 0.390 |
| −1.62 | 0.773 | 0.671 | 0.816 | 0.821 | 0.680 |
| −1.42 | 0.593 | 0.751 | 0.792 | 0.764 | 0.730 |
| −1.22 | 0.623 | 0.633 | 0.723 | 0.587 | 0.675 |
| −1.02 | 0.396 | 0.638 | 0.591 | 0.489 | 0.455 |
| −0.82 | 0.263 | 0.549 | 0.462 | 0.306 | 0.294 |
| −0.62 | 0.085 | 0.274 | 0.218 | 0.124 | 0.135 |
| −0.42 | 0.031 | 0.111 | 0.162 | 0.122 | 0.091 |
| −0.22 | 0.032 | 0.082 | 0.180 | 0.135 | 0.082 |
| −0.02 | 0.021 | 0.056 | 0.130 | 0.096 | 0.067 |
| 0.18 | 0.001 | 0.004 | 0.012 | 0.009 | 0.007 |
| 0.38 | 0.000 | 0.000 | 0.000 | 0.000 | 0.000 |
| 0.58 | 0.000 | 0.000 | 0.000 | 0.000 | 0.000 |
| 0.78 | 0.000 | 0.000 | 0.000 | 0.000 | 0.000 |
| 0.98 | 0.003 | 0.009 | 0.012 | 0.018 | 0.032 |
| 1.18 | 0.017 | 0.046 | 0.072 | 0.096 | 0.171 |
| 1.38 | 0.017 | 0.052 | 0.108 | 0.128 | 0.193 |
| 1.58 | 0.031 | 0.044 | 0.103 | 0.132 | 0.169 |
| 1.78 | 0.209 | 0.076 | 0.099 | 0.119 | 0.135 |
| 1.98 | 0.272 | 0.110 | 0.107 | 0.123 | 0.160 |
| 2.18 | 0.237 | 0.131 | 0.130 | 0.155 | 0.211 |
| 2.38 | 0.304 | 0.137 | 0.147 | 0.162 | 0.175 |
| 2.58 | 0.263 | 0.114 | 0.121 | 0.119 | 0.099 |
| 2.78 | 0.200 | 0.115 | 0.117 | 0.104 | 0.101 |
| 2.98 | 0.220 | 0.115 | 0.136 | 0.127 | 0.136 |
| 3.18 | 0.197 | 0.097 | 0.159 | 0.141 | 0.129 |
| 3.38 | 0.202 | 0.108 | 0.176 | 0.159 | 0.160 |

### The hybrid's correction

A semilocal functional usually puts a crystal's filled levels too high and its gap too narrow. The effect of the hybrid HSE06 is found on a thin slab of 54 atoms cut on (101) and relaxed in PET-MAD, and on the crystal. Each is run in both functionals at one geometry, cutoff (500 eV) and mesh, so that those errors cancel. The slab gives the move of the valence top against the vacuum, and the crystal the change of the gap.

The thin slab in r²SCAN+rVV10, with its cycles, its levels at the two edges and its planar average:

```
       N       E                     dE             d eps       ncg     rms          rms(c)
DAV:   1    -0.110891235187E+04   -0.11089E+04   -0.11003E+01   885   0.148E+01    0.360E+00
DAV:   2    -0.110889656532E+04    0.15787E-01   -0.10515E+00  1290   0.392E+00    0.299E+00
DAV:   3    -0.110884534614E+04    0.51219E-01   -0.16808E-01  1200   0.157E+00    0.186E+00
DAV:   4    -0.110883639594E+04    0.89502E-02   -0.50208E-02  1245   0.833E-01    0.116E+00
DAV:   5    -0.110883356085E+04    0.28351E-02   -0.21683E-02  1200   0.696E-01    0.385E-01
DAV:   6    -0.110883306310E+04    0.49775E-03   -0.54165E-03  1185   0.350E-01    0.258E-01
DAV:   7    -0.110883307283E+04   -0.97247E-05   -0.83869E-04  1230   0.141E-01    0.193E-01
DAV:   8    -0.110883304356E+04    0.29273E-04   -0.40314E-04  1110   0.790E-02    0.105E-01
DAV:   9    -0.110883331164E+04   -0.26808E-03   -0.23538E-04  1035   0.636E-02    0.477E-02
DAV:  10    -0.110883341622E+04   -0.10458E-03   -0.47296E-05   600   0.379E-02    0.286E-02
DAV:  11    -0.110883362678E+04   -0.21056E-03   -0.64276E-05   705   0.267E-02    0.150E-02
DAV:  12    -0.110883378022E+04   -0.15344E-03   -0.16676E-05   525   0.201E-02    0.117E-02
DAV:  13    -0.110883398218E+04   -0.20196E-03   -0.28903E-05   555   0.193E-02    0.102E-02
DAV:  14    -0.110883417192E+04   -0.18974E-03   -0.22133E-05   540   0.197E-02    0.717E-03
DAV:  15    -0.110883431674E+04   -0.14482E-03   -0.30778E-05   630   0.163E-02    0.476E-03
DAV:  16    -0.110883436100E+04   -0.44268E-04   -0.90513E-06   540   0.156E-02    0.334E-03
DAV:  17    -0.110883447717E+04   -0.11616E-03   -0.40371E-05   555   0.149E-02    0.416E-03
DAV:  18    -0.110883448478E+04   -0.76101E-05   -0.78030E-06   540   0.151E-02
   1 F= -.11088345E+04 E0= -.11088345E+04  d E =-.179840E-14

 k-point     1 :       0.0000    0.0000    0.0000
  band No.  band energies     occupation 
    307      -1.9998      2.00000
    308      -1.9683      2.00000
    309      -1.8112      2.00000
    310      -0.4876      0.00000
    311      -0.0582      0.00000
    312       0.0167      0.00000

−11.16 2.012; −10.66 2.012; −10.16 2.012; −9.66 2.011; −9.16 2.011; −8.66 2.011; −8.16 2.010; −7.66 2.009; −7.16 2.008; −6.66 2.003; −6.16 1.987; −5.66 1.928; −5.16 1.701; −4.66 1.039; −4.16 −0.229; −3.66 −1.755; −3.16 −3.442; −2.66 −4.337; −2.16 −5.951; −1.66 −6.787; −1.16 −5.359; −0.66 −2.523; −0.16 −2.874; 0.34 −5.159; 0.84 −5.094; 1.34 −4.426; 1.84 −4.593; 2.34 −3.413; 2.84 −1.831; 3.34 −0.770; 3.84 −0.067; 4.34 1.350; 4.84 1.939; 5.34 2.066; 5.84 2.097; 6.34 2.105; 6.84 2.108; 7.34 2.109; 7.84 2.110; 8.34 2.110; 8.84 2.110; 9.34 2.110; 9.84 2.111; 10.34 2.111; 10.84 2.111; 11.34 2.111
```

The crystal in r²SCAN+rVV10:

```
       N       E                     dE             d eps       ncg     rms          rms(c)
DAV:   1    -0.111740672851E+04   -0.11174E+04   -0.10489E+01  1650   0.154E+01    0.325E+00
DAV:   2    -0.111738172716E+04    0.25001E-01   -0.10397E+00  2625   0.505E+00    0.199E+00
DAV:   3    -0.111737241798E+04    0.93092E-02   -0.11586E-01  2430   0.169E+00    0.911E-01
DAV:   4    -0.111737135188E+04    0.10661E-02   -0.16507E-02  2265   0.646E-01    0.369E-01
DAV:   5    -0.111737071806E+04    0.63382E-03   -0.30137E-03  2325   0.273E-01    0.180E-01
DAV:   6    -0.111737063796E+04    0.80102E-04   -0.51325E-04  2280   0.105E-01    0.127E-01
DAV:   7    -0.111737048101E+04    0.15695E-03   -0.13350E-04  1665   0.495E-02    0.308E-02
DAV:   8    -0.111737046727E+04    0.13740E-04   -0.25337E-05  1005   0.354E-02
   1 F= -.11173705E+04 E0= -.11173705E+04  d E =-.979181E-63

 k-point     2 :       0.5000    0.0000    0.0000
  band No.  band energies     occupation 
    307       2.6376      2.00000
    308       2.9844      2.00000
    309       3.1331      2.00000
    310       4.1421      0.00000
    311       4.3788      0.00000
    312       4.7201      0.00000
```

The thin slab in HSE06, with its cycles, its levels at the two edges and its planar average:

```
       N       E                     dE             d eps       ncg     rms          rms(c)
DAV:   1    -0.206472372256E+03   -0.20647E+03   -0.13836E+01  1050   0.155E+01    0.651E+00
DAV:   2    -0.206613286441E+03   -0.14091E+00   -0.19130E+00  1230   0.472E+00    0.605E+00
DAV:   3    -0.206469754560E+03    0.14353E+00   -0.23755E-01  1290   0.188E+00    0.461E+00
DAV:   4    -0.206345714203E+03    0.12404E+00   -0.56490E-01  1050   0.249E+00    0.155E+00
DAV:   5    -0.206341857546E+03    0.38567E-02   -0.57866E-02  1140   0.115E+00    0.824E-01
DAV:   6    -0.206339249327E+03    0.26082E-02   -0.63131E-02  1200   0.858E-01    0.411E-01
DAV:   7    -0.206336889939E+03    0.23594E-02   -0.94490E-03  1230   0.408E-01    0.261E-01
DAV:   8    -0.206338936758E+03   -0.20468E-02   -0.17345E-02  1260   0.384E-01    0.408E-01
DAV:   9    -0.206336778981E+03    0.21578E-02   -0.27035E-03  1140   0.206E-01    0.255E-01
DAV:  10    -0.206336629502E+03    0.14948E-03   -0.17811E-03  1200   0.109E-01    0.147E-01
DAV:  11    -0.206336789698E+03   -0.16020E-03   -0.14688E-03  1200   0.101E-01    0.353E-02
DAV:  12    -0.206337000742E+03   -0.21104E-03   -0.17006E-04  1140   0.439E-02    0.435E-02
DAV:  13    -0.206337247363E+03   -0.24662E-03   -0.10552E-04  1050   0.320E-02    0.673E-02
DAV:  14    -0.206337708335E+03   -0.46097E-03   -0.47440E-04  1110   0.668E-02    0.196E-02
DAV:  15    -0.206337971977E+03   -0.26364E-03   -0.20237E-04  1020   0.292E-02    0.468E-02
DAV:  16    -0.206338092189E+03   -0.12021E-03   -0.38666E-05   870   0.176E-02    0.456E-02
DAV:  17    -0.206338124569E+03   -0.32381E-04   -0.65184E-05   840   0.242E-02    0.188E-02
DAV:  18    -0.206338321600E+03   -0.19703E-03   -0.27484E-05   780   0.156E-02    0.143E-02
DAV:  19    -0.206338469154E+03   -0.14755E-03   -0.51563E-05   930   0.200E-02    0.105E-02
DAV:  20    -0.206338532072E+03   -0.62918E-04   -0.21647E-05   840   0.135E-02    0.208E-02
DAV:  21    -0.206338559399E+03   -0.27327E-04   -0.57126E-06   600   0.103E-02    0.152E-02
DAV:  22    -0.206338585217E+03   -0.25819E-04   -0.17702E-05   720   0.118E-02    0.516E-03
DAV:  23    -0.206338608263E+03   -0.23045E-04   -0.22482E-06   510   0.710E-03    0.307E-03
DAV:  24    -0.206338623207E+03   -0.14944E-04   -0.30721E-06   600   0.653E-03    0.219E-03
DAV:  25    -0.206338636936E+03   -0.13729E-04   -0.73097E-07   510   0.466E-03    0.189E-03
DAV:  26    -0.206338646024E+03   -0.90880E-05   -0.54224E-07   540   0.378E-03    0.138E-03
DAV:  27    -0.206338653103E+03   -0.70790E-05   -0.39780E-07   510   0.341E-03    0.996E-04
DAV:  28    -0.206338660542E+03   -0.74396E-05   -0.67745E-07   540   0.352E-03    0.188E-03
DAV:  29    -0.206338663336E+03   -0.27937E-05   -0.44747E-07   540   0.345E-03
   1 F= -.20633866E+03 E0= -.20633866E+03  d E =-.502493E-26

 k-point     1 :       0.0000    0.0000    0.0000
  band No.  band energies     occupation 
    307      -2.4413      2.00000
    308      -2.2671      2.00000
    309      -2.0690      2.00000
    310      -0.2436      0.00000
    311       0.1831      0.00000
    312       0.2614      0.00000

−11.16 1.973; −10.66 1.973; −10.16 1.973; −9.66 1.973; −9.16 1.973; −8.66 1.973; −8.16 1.973; −7.66 1.972; −7.16 1.971; −6.66 1.966; −6.16 1.950; −5.66 1.891; −5.16 1.664; −4.66 1.008; −4.16 −0.246; −3.66 −1.755; −3.16 −3.411; −2.66 −4.273; −2.16 −5.865; −1.66 −6.689; −1.16 −5.263; −0.66 −2.428; −0.16 −2.779; 0.34 −5.054; 0.84 −4.987; 1.34 −4.324; 1.84 −4.503; 2.34 −3.351; 2.84 −1.799; 3.34 −0.766; 3.84 −0.080; 4.34 1.324; 4.84 1.906; 5.34 2.033; 5.84 2.065; 6.34 2.073; 6.84 2.076; 7.34 2.076; 7.84 2.077; 8.34 2.077; 8.84 2.077; 9.34 2.077; 9.84 2.077; 10.34 2.077; 10.84 2.078; 11.34 2.078
```

The crystal in HSE06:

```
       N       E                     dE             d eps       ncg     rms          rms(c)
DAV:   1    -0.210562912790E+03   -0.21056E+03   -0.11869E+01  2040   0.155E+01    0.648E+00
DAV:   2    -0.210693800693E+03   -0.13089E+00   -0.15810E+00  2370   0.466E+00    0.639E+00
DAV:   3    -0.210588766630E+03    0.10503E+00   -0.18939E-01  2580   0.180E+00    0.505E+00
DAV:   4    -0.210478861036E+03    0.10991E+00   -0.31500E-01  2010   0.225E+00    0.152E+00
DAV:   5    -0.210480784307E+03   -0.19233E-02   -0.43764E-02  2310   0.935E-01    0.698E-01
DAV:   6    -0.210477487195E+03    0.32971E-02   -0.29605E-02  2340   0.755E-01    0.316E-01
DAV:   7    -0.210477067867E+03    0.41933E-03   -0.36366E-03  2520   0.308E-01    0.218E-01
DAV:   8    -0.210477941064E+03   -0.87320E-03   -0.52349E-03  2460   0.255E-01    0.257E-01
DAV:   9    -0.210476960497E+03    0.98057E-03   -0.15131E-03  2280   0.169E-01    0.136E-01
DAV:  10    -0.210477036977E+03   -0.76480E-04   -0.51817E-04  2400   0.610E-02    0.958E-02
DAV:  11    -0.210477058260E+03   -0.21283E-04   -0.30084E-04  2340   0.509E-02    0.260E-02
DAV:  12    -0.210477060306E+03   -0.20461E-05   -0.37311E-05  1560   0.322E-02
   1 F= -.21047706E+03 E0= -.21047706E+03  d E =-.625965E-43

 k-point     2 :       0.5000    0.0000    0.0000
  band No.  band energies     occupation 
    307       2.3582      2.00000
    308       2.7245      2.00000
    309       2.9351      2.00000
    310       4.3038      0.00000
    311       4.5073      0.00000
    312       4.9564      0.00000
```

| eV | r²SCAN+rVV10 | HSE06 |
| --- | --- | --- |
| Slab (1×1×1): vacuum level | 2.062 | 2.025 |
| Slab: highest filled level | −1.811 | −2.069 |
| Slab: their difference | 3.873 | 4.094 |
| Crystal (2×1×1): highest filled level | 3.133 | 2.935 |
| Crystal: lowest empty level | 4.142 | 4.304 |
| Crystal: gap on that mesh | 1.009 | 1.369 |

HSE06 changes the ionisation energy by 4.094 − 3.873 = +0.221 eV, and the gap by +0.360 eV, to 1.29. The electron affinity therefore changes by −0.139 eV. These changes are applied to every face, which assumes that the thin slab's levels respond as the crystal's do. As a test, the thin slab's own gap goes from 1.323 to 1.825 eV, a change that differs from the crystal's by 0.142 eV. That is taken as the error of the shift, though it tests the gap and not the valence top alone.

### The alignment

| Face | Ionisation energy, r²SCAN+rVV10 (eV) | Electron affinity (eV) | Ionisation energy, shifted by HSE06 (eV) | Electron affinity (eV) |
| --- | --- | --- | --- | --- |
| (101) | 3.47 | 2.53 | 3.69 | 2.39 |
| (010) | 4.05 | 3.12 | 4.27 | 2.98 |

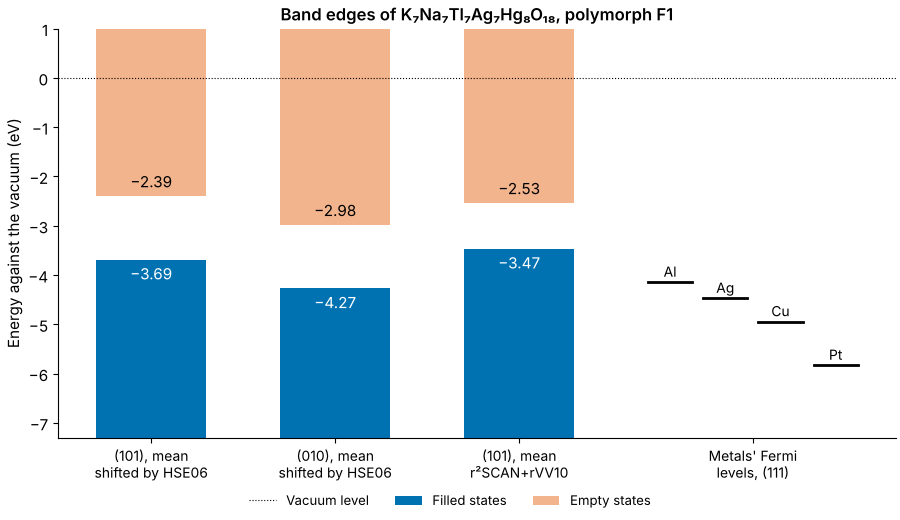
The band edges against the vacuum, face by face, beside the Fermi levels of metals as calculated in r²SCAN+rVV10. A mean is that of a slab's two unlike sides.

In r²SCAN+rVV10 the (101) slab has no state as much as 0.15 eV inside the crystal's gap, on its k-mesh.

By the Schottky–Mott rule a metal of work function Φ has a barrier of Φ less the affinity for electrons, and of the ionisation energy less Φ for holes. A negative barrier means that carriers spill in. Real interfaces have states of their own, which draw the barriers toward a common value. The metals' work functions come from (111) slabs, calculated in r²SCAN+rVV10 by the same method. For each, the Fermi level and the planar average were:

```
Al, 9 layers, 20×20×1 mesh

 E-fermi :   4.0038     XC(G=0):  -7.6679     alpha+bet : -9.9940

−14.64 8.146; −13.14 8.146; −11.64 8.032; −10.14 3.371; −8.64 −3.695; −7.14 −11.490; −5.64 3.044; −4.14 −6.661; −2.64 −9.401; −1.14 3.188; 0.36 −9.142; 1.86 −6.858; 3.36 3.047; 4.86 −11.383; 6.36 −4.547; 7.86 2.814; 9.36 −13.411; 10.86 7.278; 12.36 8.130; 13.86 8.147; 15.36 8.145
```

So Al has 8.146 − (4.004) = 4.14 eV.

```
Ag, 9 layers, 20×20×1 mesh

 E-fermi :   3.0705     XC(G=0):  -8.9833     alpha+bet : -6.3007

−15.12 7.538; −13.62 7.537; −12.12 7.489; −10.62 5.384; −9.12 −10.134; −7.62 −4.396; −6.12 2.654; −4.62 −13.264; −3.12 0.235; −1.62 −0.237; −0.12 −13.071; 1.38 2.918; 2.88 −5.026; 4.38 −9.917; 5.88 3.656; 7.38 −9.875; 8.88 −4.741; 10.38 3.585; 11.88 7.450; 13.38 7.536; 14.88 7.538
```

So Ag has 7.538 − (3.070) = 4.47 eV.

```
Cu, 10 layers, 22×22×1 mesh

 E-fermi :   1.7365     XC(G=0):  -9.4817     alpha+bet : -7.3724

−14.81 6.679; −13.31 6.674; −11.81 6.627; −10.31 4.255; −8.81 −5.879; −7.31 −8.695; −5.81 −1.137; −4.31 0.255; −2.81 −7.567; −1.31 −7.301; 0.19 0.661; 1.69 −1.623; 3.19 −9.003; 4.69 −5.147; 6.19 1.355; 7.69 −3.765; 9.19 −9.046; 10.69 5.743; 12.19 6.656; 13.69 6.675; 15.19 6.680
```

So Cu has 6.679 − (1.736) = 4.94 eV.

```
Pt, 9 layers, 20×20×1 mesh

 E-fermi :   4.3449     XC(G=0): -10.1580     alpha+bet : -9.2344

−14.69 10.172; −13.19 10.170; −11.69 10.127; −10.19 6.765; −8.69 −10.223; −7.19 −10.721; −5.69 3.965; −4.19 −12.144; −2.69 −10.215; −1.19 3.995; 0.31 −12.902; 1.81 −9.117; 3.31 3.831; 4.81 −13.684; 6.31 −8.427; 7.81 4.113; 9.31 −14.334; 10.81 9.616; 12.31 10.164; 13.81 10.171; 15.31 10.172
```

So Pt has 10.172 − (4.345) = 5.83 eV.

The barriers are those on (101), as the mean of its two sides, in the HSE06-shifted levels, whose ionisation energy is 3.69 eV and affinity 2.39 eV. Another face's differ as its edges do.

| Metal | Φ on (111) (eV) | Barrier for electrons (eV) | Barrier for holes (eV) |
| --- | --- | --- | --- |
| Al | 4.14 | 1.75 | −0.46 |
| Ag | 4.47 | 2.07 | −0.78 |
| Cu | 4.94 | 2.55 | −1.26 |
| Pt | 5.83 | 3.43 | −2.14 |

### Wall times

VASP, r²SCAN+rVV10: the crystal of 54 atoms on a 3×3×2 mesh took 26 minutes on a machine with 16 CPU cores. VASP, HSE06 and r²SCAN+rVV10 together: the crystal of 54 atoms on a 2×1×1 mesh took 16 minutes on a machine with 60 CPU cores. VASP, HSE06 and r²SCAN+rVV10 together: the thin slab of 54 atoms on a 1×1×1 mesh took 84 minutes on half of a machine with 60 CPU cores.

### Result

On (101), the lowest of the faces that give band edges in DFT, the ionisation energy is 3.69 ± 0.24 eV and the electron affinity 2.39 ± 0.24 eV in the HSE06-shifted levels, with a gap of 1.29 eV. These are the means of its two unlike sides. The error in eV is 0.060 for the inner cores' scatter, 0.173 for the field inside, 0.058 for the last step of the relaxation, 0.001 for the mesh and 0.142 for the hybrid's shift, which combine as √(0.060² + 0.173² + 0.058² + 0.001² + 0.142²) = 0.239, and leaves out the functional's own. In r²SCAN+rVV10 they are 3.47 and 2.53 eV, which shows how much the functional matters. In the HSE06-shifted levels they are 4.27 and 2.98 eV on (010).

By the Schottky–Mott rule, which ignores the interface's own states, the barrier for electrons from Al is 1.75 eV, and that for holes from Pt is none. Water's redox levels weren't simulated, so nothing is claimed about splitting it.

### Limits

The faces are clean and in vacuum. Water, adsorbates or another termination add dipoles, which would move these levels. Spin–orbit coupling is left out, and would move an edge that lies on a heavy element. (001) gives no band edges, since its two sides differ, and its middle holds a field of about 0.1 V/Å, in a slab 10 Å thick.

Further known sources of error: the mesh of k-points or wave vectors.

## Adsorption of small molecules on K₇Na₇Tl₇Ag₇Hg₈O₁₈, polymorph F1

### Set-up

The slabs are cut from polymorph F1, in its state F1-1, as DFT relaxed it. Its indices are those of the surface energies.

The adsorption energy is E = E_both − E_slab − E_molecule, which is negative where the molecule binds. It bears on how the crystal takes to air, and on its use as a sensor or a catalyst.

The face is (101), on its best cut. It is the upper side of the (101) slab, whose other side differs and isn't searched. It is in a slab of 108 atoms whose surface cell is 10.85 by 13.49 Å at 78.8°, with one molecule in it. The sites are searched in PET-MAD, an open machine-learned potential trained on r²SCAN, with the D3 dispersion correction added. In each try the molecule is turned at random, lowered at a random place until it touches, and relaxed together with 29 of the slab's atoms. Those over 4 Å under the top are held. Water is also started split, as OH and H. A molecule counts as split if its own bonds have changed. After each try the molecule is taken away and the face relaxed again. If that lies over 0.05 eV under the clean face, the molecule has also set off a change of the face, and E_slab is the changed face's energy. A try doesn't count if it gains over 6 eV, if it only swaps an H with the slab, or if the molecule or a piece of it ends over 4.5 Å from the slab.

### The search

PET-MAD returned −417.7658 eV for the clean slab, and the following for the molecules alone.

| Molecule | Energy (eV) | Bonds (Å) |
| --- | --- | --- |
| H₂O | −15.3019 | O–H 0.96, O–H 0.96 |
| CO₂ | −24.7570 | C–O 1.16, C–O 1.16 |
| CO | −16.0395 | O–C 1.13 |
| NH₃ | −20.7768 | N–H 1.01, N–H 1.01, N–H 1.01 |

#### H₂O

The contacts are the shortest distance from each of the molecule's elements to the slab, and name the molecule's atom first. The height is its mean above the face's outermost atom.

| Started | Ended | Energy (eV) | E_slab (eV) | Adsorption energy (eV) | Its bonds (Å) | Closest contacts (Å) | Height (Å) | Face's largest move (Å) | Counts |
| --- | --- | --- | --- | --- | --- | --- | --- | --- | --- |
| whole | split | −434.7039 | −417.7658 | −1.636 | O–H 0.96 | H–O 0.97, O–Ag 2.06 | 0.17 | 1.01 | yes |
| whole | split | −434.7228 | −417.8193 | −1.602 | O–H 0.96 | H–O 1.00, O–Ag 2.43 | −1.24 | 1.84 | yes |
| whole | split | −434.7214 | −417.8192 | −1.600 | O–H 0.96 | H–O 1.00, O–Ag 2.43 | −1.24 | 1.85 | yes |
| whole | split | −434.5084 | −417.7658 | −1.441 | O–H 0.96 | H–O 1.01, O–K 2.53 | −0.32 | 0.86 | yes |
| split | split | −434.6074 | −417.9043 | −1.401 | O–H 0.96 | H–O 0.98, O–Ag 2.07 | −0.07 | 1.41 | yes |
| whole | split | −434.5137 | −417.8179 | −1.394 | O–H 0.96 | H–O 1.01, O–K 2.54 | −0.36 | 1.02 | yes |
| split | split | −434.2072 | −417.7658 | −1.139 | O–H 0.96 | H–O 1.06, O–O 2.51 | −0.09 | 0.61 | yes |
| whole | whole | −434.1063 | −417.9604 | −0.844 | O–H 0.96, O–H 1.03 | H–O 1.53, O–O 2.54 | 1.24 | 1.11 | yes |
| whole | whole | −433.8973 | −417.7658 | −0.830 | O–H 0.96, O–H 1.02 | H–O 1.56, O–O 2.56 | 0.70 | 0.69 | yes |
| whole | whole | −433.8973 | −417.7658 | −0.830 | O–H 0.96, O–H 1.02 | H–O 1.55, O–O 2.56 | 0.68 | 0.70 | yes |
| split | whole | −433.8601 | −417.7658 | −0.792 | O–H 0.96, O–H 1.04 | H–O 1.50, O–O 2.53 | −0.27 | 0.72 | yes |
| split | whole | −433.8495 | −417.7658 | −0.782 | O–H 0.96, O–H 1.02 | H–O 1.55, O–O 2.57 | 0.73 | 0.79 | yes, though still falling |
| split | whole | −434.1016 | −418.0224 | −0.777 | O–H 0.96, O–H 1.00 | H–O 1.64, O–O 2.61 | 0.90 | 1.70 | yes |
| whole | whole | −434.1003 | −418.0218 | −0.777 | O–H 0.96, O–H 1.00 | H–O 1.63, O–O 2.61 | 0.89 | 1.71 | yes |
| split | whole | −433.9788 | −417.9634 | −0.713 | O–H 0.97, O–H 0.99 | H–O 1.77, O–K 2.68 | −1.17 | 1.73 | yes |
| split | split | −433.8936 | −418.0227 | −0.569 | O–H 0.96 | H–O 1.04, O–Hg 2.34 | 0.78 | 1.09 | yes |
| whole | whole | −433.5926 | −417.7658 | −0.525 | O–H 0.96, O–H 1.01 | H–O 1.60, O–O 2.60 | −1.11 | 0.20 | yes |
| whole | whole | −433.5825 | −417.7658 | −0.515 | O–H 0.96, O–H 1.01 | H–O 1.60, O–O 2.57 | −0.98 | 0.50 | yes |
| split | whole | −433.6223 | −417.8177 | −0.503 | O–H 0.96, O–H 0.97 | O–K 2.74, H–Tl 2.80 | 1.04 | 1.82 | yes, though still falling |
| whole | whole | −433.4512 | −417.7658 | −0.383 | O–H 0.96, O–H 0.96 | O–K 2.82, H–K 3.36 | 3.17 | 0.22 | yes |
| split | whole | −433.4467 | −417.7658 | −0.379 | O–H 0.96, O–H 0.96 | O–K 2.78, H–K 3.31 | 2.65 | 0.18 | yes |
| whole | whole | −433.4435 | −417.7658 | −0.376 | O–H 0.96, O–H 0.96 | O–K 2.79, H–K 3.34 | 2.56 | 0.16 | yes |
| whole | whole | −433.4106 | −417.7658 | −0.343 | O–H 0.96, O–H 0.96 | O–K 2.83, H–K 3.46 | 3.02 | 0.08 | yes |
| split | split | −431.7775 | −417.7658 | 1.290 | O–H 0.96 | H–Hg 1.69, O–Ag 2.25 | 0.70 | 1.95 | yes |
| split | split | −431.3995 | −417.7658 | 1.668 | O–H 0.96 | O–O 1.48, H–Hg 1.62 | −0.62 | 1.46 | yes |
| split | split | −431.4281 | −417.8173 | 1.691 | O–H 0.96 | H–Tl 1.76, O–Hg 2.21 | 0.63 | 1.17 | yes |
| split | split | −431.3550 | −417.7658 | 1.713 | O–H 0.96 | H–Hg 1.62, O–Tl 2.25 | −0.48 | 1.06 | yes |
| split | split | −430.2775 | −417.8580 | 2.882 | O–H 0.96 | H–Hg 1.63, O–K 2.40 | 0.58 | 1.79 | yes, though still falling |

#### CO₂

| Started | Ended | Energy (eV) | E_slab (eV) | Adsorption energy (eV) | Its bonds (Å) | Closest contacts (Å) | Height (Å) | Face's largest move (Å) | Counts |
| --- | --- | --- | --- | --- | --- | --- | --- | --- | --- |
| whole | whole | −444.7525 | −417.8182 | −2.177 | C–O 1.26, C–O 1.29 | C–O 1.33, O–O 2.22 | −0.51 | 1.18 | yes |
| whole | whole | −444.4142 | −417.8186 | −1.839 | C–O 1.24, C–O 1.28 | C–O 1.37, O–O 2.19 | −0.46 | 1.88 | yes, though still falling |
| whole | whole | −444.1472 | −417.7658 | −1.624 | C–O 1.24, C–O 1.25 | C–O 1.41, O–O 2.21 | 0.07 | 0.60 | yes |
| whole | whole | −443.6197 | −418.0230 | −0.840 | C–O 1.25, C–O 1.36 | C–O 1.42, O–Ag 2.18 | −0.39 | 1.86 | yes, though still falling |
| whole | whole | −443.2559 | −418.0218 | −0.477 | C–O 1.16, C–O 1.16 | O–K 2.92, C–O 3.16 | 1.12 | 1.72 | yes |
| whole | whole | −443.1528 | −417.9616 | −0.434 | C–O 1.15, C–O 1.16 | O–K 2.84, C–O 3.13 | 2.17 | 1.71 | yes |
| whole | whole | −442.9303 | −417.7658 | −0.408 | C–O 1.16, C–O 1.16 | O–K 2.87, C–Hg 3.47 | 0.20 | 1.10 | yes |
| whole | whole | −442.9224 | −417.7658 | −0.400 | C–O 1.16, C–O 1.16 | O–K 2.97, C–O 3.77 | 2.23 | 0.28 | yes |
| whole | whole | −442.9034 | −417.7658 | −0.381 | C–O 1.16, C–O 1.16 | O–K 2.99, C–Tl 3.69 | 1.01 | 0.36 | yes |
| whole | whole | −442.8887 | −417.7658 | −0.366 | C–O 1.16, C–O 1.17 | O–K 3.00, C–K 4.07 | 3.98 | 0.33 | yes |
| whole | whole | −442.8816 | −417.7658 | −0.359 | C–O 1.16, C–O 1.17 | O–K 2.89, C–K 3.81 | 2.87 | 0.09 | yes |
| whole | whole | −442.8605 | −417.7658 | −0.338 | C–O 1.16, C–O 1.16 | O–K 2.91, C–K 3.89 | 2.71 | 0.17 | yes |
| whole | whole | −442.8087 | −417.7658 | −0.286 | C–O 1.16, C–O 1.17 | O–K 3.26, C–K 4.32 | 4.13 | 0.09 | yes |
| whole | whole | −442.7714 | −417.7658 | −0.249 | C–O 1.16, C–O 1.16 | C–Ag 3.49, O–Ag 3.65 | 1.85 | 0.22 | yes |

#### CO

| Started | Ended | Energy (eV) | E_slab (eV) | Adsorption energy (eV) | Its bonds (Å) | Closest contacts (Å) | Height (Å) | Face's largest move (Å) | Counts |
| --- | --- | --- | --- | --- | --- | --- | --- | --- | --- |
| whole | whole | −435.8727 | −417.7658 | −2.068 | O–C 1.16 | C–O 1.16, O–O 2.32 | 0.30 | 1.60 | yes |
| whole | whole | −435.2422 | −417.9635 | −1.239 | O–C 1.23 | C–O 1.26, O–O 2.27 | −0.10 | 1.28 | yes |
| whole | whole | −434.7840 | −418.0026 | −0.742 | O–C 1.13 | C–Ag 1.95, O–Ag 3.08 | 0.34 | 1.62 | yes |
| whole | whole | −434.2663 | −417.7658 | −0.461 | O–C 1.15 | C–O 1.99, O–O 2.54 | 0.46 | 0.65 | yes |
| whole | whole | −434.1775 | −417.7658 | −0.372 | O–C 1.15 | C–O 2.08, O–O 2.62 | 1.03 | 0.57 | yes |
| whole | whole | −434.0038 | −417.7658 | −0.199 | O–C 1.12 | C–K 3.15, O–Hg 3.70 | 1.95 | 0.45 | yes |
| whole | whole | −434.2553 | −418.0219 | −0.194 | O–C 1.13 | C–O 3.06, O–O 3.51 | 1.31 | 1.81 | yes |
| whole | whole | −433.9825 | −417.7658 | −0.177 | O–C 1.13 | O–K 3.20, C–Hg 3.29 | 1.73 | 0.24 | yes |
| whole | whole | −433.9761 | −417.7658 | −0.171 | O–C 1.13 | C–Hg 3.12, O–Hg 3.64 | 0.01 | 0.33 | yes |
| whole | whole | −433.9656 | −417.7658 | −0.160 | O–C 1.13 | C–K 3.07, O–K 4.18 | 2.60 | 0.12 | yes |
| whole | whole | −433.9377 | −417.7658 | −0.132 | O–C 1.13 | C–Hg 3.37, O–Hg 3.86 | 2.68 | 0.20 | yes |
| whole | whole | −433.9159 | −417.7658 | −0.111 | O–C 1.12 | C–K 3.15, O–K 4.25 | 3.58 | 0.49 | yes |
| whole | whole | −433.8961 | −417.7658 | −0.091 | O–C 1.13 | C–Tl 3.44, O–Tl 3.99 | 0.81 | 0.13 | yes |
| whole | whole | −433.8340 | −417.7658 | −0.029 | O–C 1.13 | O–K 4.05, C–K 5.17 | 4.39 | 0.28 | yes |

#### NH₃

| Started | Ended | Energy (eV) | E_slab (eV) | Adsorption energy (eV) | Its bonds (Å) | Closest contacts (Å) | Height (Å) | Face's largest move (Å) | Counts |
| --- | --- | --- | --- | --- | --- | --- | --- | --- | --- |
| whole | split | −440.0474 | −417.9867 | −1.284 | N–H 1.02, N–H 1.02 | H–O 0.98, N–Ag 2.06 | 0.34 | 1.56 | yes, though still falling |
| whole | whole | −439.4844 | −417.8199 | −0.888 | N–H 1.01, N–H 1.02, N–H 1.05 | H–O 1.77, N–K 2.79 | −0.28 | 1.96 | yes |
| whole | whole | −439.4820 | −417.8202 | −0.885 | N–H 1.01, N–H 1.02, N–H 1.05 | H–O 1.78, N–K 2.78 | −0.26 | 1.95 | yes |
| whole | whole | −439.5097 | −417.9642 | −0.769 | N–H 1.01, N–H 1.01, N–H 1.05 | H–O 1.77, N–K 2.79 | 0.53 | 1.66 | yes |
| whole | whole | −439.2317 | −417.7658 | −0.689 | N–H 1.01, N–H 1.01, N–H 1.05 | H–O 1.75, N–O 2.79 | 0.35 | 1.14 | yes |
| whole | whole | −439.2986 | −417.9548 | −0.567 | N–H 1.01, N–H 1.02, N–H 1.05 | H–O 1.80, N–K 2.82 | 0.97 | 0.84 | yes |
| whole | whole | −439.3080 | −418.0231 | −0.508 | N–H 1.01, N–H 1.01, N–H 1.03 | H–O 1.99, N–K 2.84 | 1.17 | 1.70 | yes |
| whole | whole | −438.9858 | −417.7658 | −0.443 | N–H 1.01, N–H 1.01, N–H 1.02 | N–K 2.79, H–O 2.90 | 1.46 | 0.37 | yes |
| whole | whole | −438.9257 | −417.7658 | −0.383 | N–H 1.01, N–H 1.01, N–H 1.01 | N–K 2.90, H–K 3.35 | 2.77 | 0.21 | yes |
| whole | whole | −438.9140 | −417.7658 | −0.371 | N–H 1.01, N–H 1.01, N–H 1.01 | N–K 2.94, H–K 3.37 | 3.22 | 0.10 | yes |
| whole | whole | −438.9111 | −417.7658 | −0.369 | N–H 1.01, N–H 1.01, N–H 1.01 | N–K 2.94, H–K 3.44 | 3.00 | 0.10 | yes |
| whole | whole | −438.9026 | −417.7658 | −0.360 | N–H 1.01, N–H 1.01, N–H 1.02 | H–O 2.22, N–K 3.03 | −0.45 | 0.73 | yes |
| whole | whole | −438.8308 | −417.7658 | −0.288 | N–H 1.01, N–H 1.01, N–H 1.03 | H–O 1.85, N–Hg 2.84 | 1.27 | 0.48 | yes |
| whole | whole | −438.8301 | −417.7658 | −0.288 | N–H 1.01, N–H 1.02, N–H 1.02 | H–O 2.19, N–Na 3.12 | −0.41 | 0.30 | yes |

For the most strongly bound try, CO₂, E = −444.7525 − (−417.8182) − (−24.7570) = −2.177 eV. The whole search took 16 minutes on a machine with 60 CPU cores.

### The check in DFT

These lowest tries are run as they are in r²SCAN+rVV10, with a dipole correction, a 600 eV cutoff and a 2×2×1 mesh. Forces remain, since DFT relaxes nothing here and the held atoms never moved. For the clean slab VASP printed:

```
       N       E                     dE             d eps       ncg     rms          rms(c)
DAV:   1    -0.222626153093E+04   -0.22263E+04   -0.22091E+01  7590   0.166E+01    0.554E+00
DAV:   2    -0.222611004863E+04    0.15148E+00   -0.22051E+00 10185   0.624E+00    0.298E+00
DAV:   3    -0.222610090413E+04    0.91445E-02   -0.38975E-01  9495   0.222E+00    0.164E+00
DAV:   4    -0.222609873101E+04    0.21731E-02   -0.64557E-02  9690   0.942E-01    0.653E-01
DAV:   5    -0.222609716695E+04    0.15641E-02   -0.10217E-02  9405   0.383E-01    0.294E-01
DAV:   6    -0.222609731318E+04   -0.14623E-03   -0.29746E-03  8955   0.172E-01    0.211E-01
DAV:   7    -0.222609742567E+04   -0.11249E-03   -0.63972E-04  5925   0.822E-02    0.631E-02
DAV:   8    -0.222609767412E+04   -0.24845E-03   -0.13271E-04  4200   0.564E-02    0.187E-02
DAV:   9    -0.222609786314E+04   -0.18902E-03   -0.91510E-05  4035   0.345E-02    0.132E-02
DAV:  10    -0.222609808200E+04   -0.21886E-03   -0.64253E-05  3960   0.330E-02    0.785E-03
DAV:  11    -0.222609828517E+04   -0.20318E-03   -0.79305E-05  4020   0.271E-02    0.527E-03
DAV:  12    -0.222609839601E+04   -0.11084E-03   -0.54865E-05  4110   0.251E-02    0.453E-03
DAV:  13    -0.222609851643E+04   -0.12042E-03   -0.58453E-05  3990   0.223E-02    0.306E-03
DAV:  14    -0.222609858777E+04   -0.71344E-04   -0.40912E-05  4065   0.204E-02
   1 F= -.22260986E+04 E0= -.22260986E+04  d E =-.123675E-62

  FREE ENERGIE OF THE ION-ELECTRON SYSTEM (eV)
  ---------------------------------------------------
  free  energy   TOTEN  =     -2226.09858777 eV

  energy  without entropy=    -2226.09858777  energy(sigma->0) =    -2226.09858777

 dipolmoment           0.000000      0.000000      0.288326 electrons x Angstroem
```

With CO:

```
       N       E                     dE             d eps       ncg     rms          rms(c)
DAV:   1    -0.224682982157E+04   -0.22468E+04   -0.40920E+01  8970   0.299E+01    0.243E+01
DAV:   2    -0.226078092878E+04   -0.13951E+02   -0.24611E+02 10515   0.427E+01    0.395E+01
DAV:   3    -0.224760543335E+04    0.13175E+02   -0.34059E+02 10545   0.371E+01    0.144E+01
DAV:   4    -0.224498577313E+04    0.26197E+01   -0.11164E+01 10185   0.845E+00    0.914E+00
DAV:   5    -0.224387393409E+04    0.11118E+01   -0.31059E+00 10545   0.533E+00    0.699E+00
DAV:   6    -0.224374217592E+04    0.13176E+00   -0.67675E-01 10065   0.280E+00    0.568E+00
DAV:   7    -0.224350268442E+04    0.23949E+00   -0.21298E-01 10755   0.252E+00    0.525E+00
DAV:   8    -0.224334037526E+04    0.16231E+00   -0.33252E-01 10800   0.403E+00    0.357E+00
DAV:   9    -0.224332328434E+04    0.17091E-01   -0.59458E-01 10455   0.238E+00    0.253E+00
DAV:  10    -0.224332609320E+04   -0.28089E-02   -0.15716E-01  9660   0.967E-01    0.268E+00
DAV:  11    -0.224331085147E+04    0.15242E-01   -0.22633E-02  9885   0.453E-01    0.199E+00
DAV:  12    -0.224327893751E+04    0.31914E-01   -0.41274E-02  9810   0.728E-01    0.114E+00
DAV:  13    -0.224327653846E+04    0.23991E-02   -0.50898E-02 10335   0.708E-01    0.133E+00
DAV:  14    -0.224325891916E+04    0.17619E-01   -0.39045E-02 10125   0.959E-01    0.785E-01
DAV:  15    -0.224325205924E+04    0.68599E-02   -0.28353E-02  9735   0.105E+00    0.207E-01
DAV:  16    -0.224325401569E+04   -0.19564E-02   -0.17608E-02  8685   0.282E-01    0.240E-01
DAV:  17    -0.224325410582E+04   -0.90136E-04   -0.16296E-03  7335   0.981E-02    0.207E-01
DAV:  18    -0.224325413962E+04   -0.33800E-04   -0.33621E-04  5205   0.719E-02
   1 F= -.22432541E+04 E0= -.22432517E+04  d E =-.497874E-02

  FREE ENERGIE OF THE ION-ELECTRON SYSTEM (eV)
  ---------------------------------------------------
  free  energy   TOTEN  =     -2243.25413962 eV

  energy  without entropy=    -2243.24916089  energy(sigma->0) =    -2243.25165026

 dipolmoment           0.000000      0.000000      0.167162 electrons x Angstroem

 POSITION                                       TOTAL-FORCE (eV/Angst)
 -----------------------------------------------------------------------------------
      9.69848     10.60964     23.02269         0.031931     -0.009006     -0.303104
      2.92639      9.91354      8.81466         0.086844      0.006043      0.000253
      3.57840      0.63638      8.95014         0.013144      0.079239     -0.060463
      3.99412      7.06263     10.05409         0.034602     -0.025923     -0.013949
      3.72316      4.04169     10.52092         0.104460      0.024962     -0.097371
     11.08828      9.94910     10.44656         0.027001     -0.020131     -0.068395
      7.04414      2.17743     10.84979         0.021134      0.065806     -0.048010
      4.67966     12.12165     10.88440         0.017645     -0.111604     -0.083894
     11.64574      6.63754     11.38642        -0.021212      0.034452     -0.062871
      4.26374      0.74499     12.05954         0.029277     -0.021704     -0.025295
      3.06656      9.16853     12.43329         0.011967     -0.016622     -0.050902
      6.04129      5.68327     12.39728         0.115441      0.063485     -0.046401
      6.49547      8.98915     12.75999         0.001003     -0.057228     -0.011019
      9.57562      3.97140     13.12331         0.040664      0.046623      0.093353
      9.41111      7.78947     13.36302        -0.059922     -0.085608     -0.081462
      6.24291      2.24097     14.00837        -0.028010     -0.105639      0.098321
      4.66488     12.22963     14.14367        -0.104037      0.011586      0.084067
     11.88749     10.52625     14.63527        -0.046721     -0.070922     -0.046836
      4.16297      4.46820     15.78246         0.026605      0.033813     -0.056981
      7.61170      8.72113     15.96679         0.058250     -0.006289      0.083219
      2.63690      7.50481     15.98600         0.061435      0.119381      0.024426
      5.16813      1.78652     17.18662         0.076393      0.117962      0.042393
      7.25300     12.11335     17.59395         0.088529      0.131094     -0.032202
      1.38948      4.77828     17.72624         0.025588      0.088283     -0.117727
     10.68666     10.13819     17.90867        -0.102454     -0.300987      0.232578
      5.87849      7.04565     18.00531         0.264394      0.006858     -0.085175
      1.93768      1.66399     18.69184        -0.117589      0.293960      0.090438
      8.02510      8.78847     19.41119        -0.215244     -0.063662     -0.190512
      4.30471      4.09744     19.59946        -0.004811     -0.116564      0.167360
      7.13619      0.52173     19.73050        -0.085793      0.077238     -0.150708
      7.72112      4.00173     19.85126        -0.064982     -0.082213     -0.219984
      2.49309     12.08618     20.31034         0.113354      0.341678     -0.426271
     10.44133      2.66810     20.85183        -0.029305      0.026244      0.014287
      9.99636     11.52783     22.37448        -0.072370      0.191138      0.063189
      5.43093      7.23288     21.12456        -0.034930      0.051052     -0.039965
      1.96329      5.28046     21.66576         0.192515     -0.014046      0.030445
      2.95737      1.25590     22.01309         0.150531      0.189609     -0.153576
      9.36450      9.68865     23.64445        -0.044669     -0.183585      0.162331
      4.90293      2.06856     10.16195        -0.018448      0.000355      0.058119
      2.15691      8.33148     10.38285        -0.013072      0.014575      0.008019
      4.83654      7.65571     12.07526        -0.028974      0.023200      0.030317
      5.02965     10.63188     12.54089         0.009644      0.024390     -0.002991
      7.34836      3.70010     12.66628         0.042497     -0.010056      0.012679
     11.26410      8.86066     12.50677         0.012125      0.022492     -0.017503
     10.63875      5.90982     13.28890         0.002297     -0.139303     -0.052163
      8.45916     10.22328     17.45856        -0.139842      0.125092      0.358402
      3.41118      3.21611     17.57104        -0.029428      0.037936      0.071479
      6.07872      2.61323     19.16983        -0.017516      0.031641      0.051455
      6.08637      5.50251     19.70641         0.015030      0.004482      0.054422
     11.18105     11.90871     19.51036         0.008688     -0.137597      0.146673
      1.50789      3.86633     19.82418        -0.054684      0.058775      0.003640
      1.06163      0.80342     20.65550        -0.054767     -0.047998      0.028869
      4.51867     12.02603      8.17972        -0.007580      0.052712      0.089479
      2.21570      2.67801      8.88548         0.035665     -0.027424      0.023901
      9.26582      1.22755     10.58155         0.033357      0.015430      0.015967
      2.32985     11.23429     11.10518         0.002191      0.046212      0.011529
      4.15897      3.54662     13.19804         0.037764     -0.061294     -0.141164
      4.41239      0.30946     14.84933        -0.063573     -0.010711     -0.048449
      5.53849      6.72809     15.36350         0.025825      0.010629      0.003558
     10.62488      8.39092     15.77004         0.021165      0.023413     -0.123781
      5.64282     10.49459     16.15540        -0.014429      0.047640     -0.020163
      2.23127      9.33218     17.73770         0.075973      0.015530      0.103875
      3.50200      6.18511     18.09102         0.052004     -0.117484      0.012530
      7.52751     12.80466     21.05061         0.083372     -0.065272      0.047945
      7.74849      7.74279     21.91836         0.016304      0.082310      0.023494
      1.21720      3.09786     23.00437         0.017589      0.031742      0.008539
      7.69342      3.94960      9.81946        -0.113095     -0.024747     -0.014916
      7.78459      6.69020      9.52147        -0.039702     -0.142792      0.047070
      7.18625      9.49723     10.70533        -0.007210      0.020338     -0.015352
      9.38125     11.29328     11.01198        -0.034899      0.019885      0.041086
     11.15712      2.60933     12.89250         0.005870      0.004970     -0.078556
     10.13437     11.68464     13.73258         0.017786      0.001617     -0.039270
      8.99279      3.66923     15.19417         0.074318      0.003890     -0.055299
     11.15690     11.80202     16.46428         0.161311      0.158214     -0.193142
      9.02268      1.30621     16.91495         0.072366     -0.085995      0.037257
      8.25109      4.10442     17.76119         0.173623     -0.018889     -0.192673
     10.43819      5.98450     18.17476         0.161354     -0.046091     -0.005060
      4.27169     11.01205     19.65306        -0.070995      0.033559     -0.023182
     11.39920      6.70137     20.87733         0.023319     -0.164415     -0.093010
      2.37993     10.57589     21.72183        -0.103053     -0.001782      0.121683
      9.63344      8.44181      9.89645         0.058989      0.059026      0.007320
     10.13792      4.94255     10.33374         0.046639      0.061157      0.090618
      2.29558      5.38463     10.99557        -0.151185     -0.077777      0.011097
      7.75704      6.74480     12.74579        -0.013745     -0.022265     -0.010669
      9.18406      0.82150     14.15887         0.077426     -0.020377     -0.081384
      2.90329      8.37033     14.22987        -0.279095     -0.031203     -0.038283
      2.80674     11.51756     14.42116         0.089253      0.117885      0.120583
      1.42639      1.56741     15.40058        -0.015821     -0.051819     -0.086535
     10.88600      3.07388     17.48150        -0.033406     -0.137384     -0.085151
      2.85320     12.63084     17.68959         0.021176      0.189529     -0.138583
      3.28777      0.27800     18.18014        -0.250117     -0.270297     -0.132200
      8.81415      1.61292     20.17511         0.078419     -0.004113      0.035355
      1.70401      8.38695     23.03213         0.022965     -0.287693      0.052347
      3.77079      2.68715     20.91770        -0.139962     -0.020844     -0.051151
      3.69794      6.29395     21.43974        -0.126431     -0.170667      0.064074
      5.18444     10.23845     22.47063        -0.063163     -0.028448     -0.037024
     11.73389     10.18217      7.99840         0.045290      0.016563      0.177773
      4.92274      8.82602      8.96001        -0.074648      0.078245     -0.020415
      5.41995      5.42847     10.01263         0.031455     -0.124440      0.113323
      6.90141     12.34835     10.27937        -0.049806      0.076719      0.032669
      2.02786      0.67392     12.11412        -0.092685      0.065219      0.057183
      6.51587      0.68466     12.44058        -0.013749     -0.046927     -0.023062
      8.20899      9.71068     13.97556        -0.030716      0.052833      0.039849
      2.00908      5.13781     15.35889         0.017432     -0.032159      0.018750
      6.18406      3.41374     15.92593        -0.093485     -0.006769      0.100110
      6.56053      0.14769     17.39287        -0.205778     -0.204744      0.168541
      8.03369      7.14290     17.51320        -0.168046     -0.004944      0.064083
      5.71626      8.79242     19.31728         0.114402      0.008910      0.078639
     10.23968      8.70421     19.53488         0.187124      0.254840      0.373730
      9.29046      4.68003     21.19558         0.080439      0.043992      0.089514
 -----------------------------------------------------------------------------------
    total drift:                                0.026962      0.035702     -0.138267
```

For CO alone:

```
  FREE ENERGIE OF THE ION-ELECTRON SYSTEM (eV)
  ---------------------------------------------------
  free  energy   TOTEN  =       -16.20059487 eV

  energy  without entropy=      -16.20059487  energy(sigma->0) =      -16.20059487
```

So E = −2243.2517 − (−2226.0986) − (−16.2006) = −0.952 eV, against PET-MAD's −2.068. The largest force on the molecule's atoms is 0.30 eV/Å.

With H₂O, split:

```
       N       E                     dE             d eps       ncg     rms          rms(c)
DAV:   1    -0.224646378463E+04   -0.22465E+04   -0.20919E+01  9120   0.339E+01    0.294E+01
DAV:   2    -0.231143299552E+04   -0.64969E+02   -0.68196E+02 10680   0.581E+01    0.677E+01
DAV:   3    -0.225735292747E+04    0.54080E+02   -0.46056E+02 10920   0.531E+01    0.238E+01
DAV:   4    -0.224716156488E+04    0.10191E+02   -0.78830E+01 10560   0.151E+01    0.169E+01
DAV:   5    -0.224551987748E+04    0.16417E+01   -0.71592E+00 10155   0.760E+00    0.111E+01
DAV:   6    -0.224415864695E+04    0.13612E+01   -0.22721E+00 10680   0.499E+00    0.781E+00
DAV:   7    -0.224386583973E+04    0.29281E+00   -0.85797E-01 10485   0.206E+00    0.611E+00
DAV:   8    -0.224336253495E+04    0.50330E+00   -0.26602E-01 10515   0.281E+00    0.462E+00
DAV:   9    -0.224290315540E+04    0.45938E+00   -0.63584E-01 10845   0.381E+00    0.214E+00
DAV:  10    -0.224290501319E+04   -0.18578E-02   -0.46697E-01 10290   0.127E+00    0.146E+00
DAV:  11    -0.224286714235E+04    0.37871E-01   -0.31217E-02  9975   0.999E-01    0.121E+00
DAV:  12    -0.224282564274E+04    0.41500E-01   -0.39421E-02  9975   0.158E+00    0.779E-01
DAV:  13    -0.224281225940E+04    0.13383E-01   -0.71995E-02 10080   0.154E+00    0.346E-01
DAV:  14    -0.224282033658E+04   -0.80772E-02   -0.61788E-02 10005   0.683E-01    0.490E-01
DAV:  15    -0.224282452550E+04   -0.41889E-02   -0.86344E-03  9165   0.319E-01    0.465E-01
DAV:  16    -0.224282782521E+04   -0.32997E-02   -0.31265E-03  7710   0.193E-01    0.405E-01
DAV:  17    -0.224282749800E+04    0.32721E-03   -0.14492E-03  6930   0.223E-01    0.364E-01
DAV:  18    -0.224282708031E+04    0.41769E-03   -0.23535E-04  4755   0.107E-01    0.300E-01
DAV:  19    -0.224282522297E+04    0.18573E-02   -0.37404E-04  5130   0.234E-01    0.226E-01
DAV:  20    -0.224282460235E+04    0.62062E-03   -0.16526E-03  7620   0.117E-01    0.214E-01
DAV:  21    -0.224282508730E+04   -0.48494E-03   -0.37469E-04  5235   0.111E-01    0.213E-01
DAV:  22    -0.224282386335E+04    0.12239E-02   -0.23323E-04  3870   0.232E-01    0.154E-01
DAV:  23    -0.224282236187E+04    0.15015E-02   -0.73231E-04  4830   0.313E-01    0.921E-02
DAV:  24    -0.224282192250E+04    0.43936E-03   -0.19524E-03  7725   0.182E-01    0.656E-02
DAV:  25    -0.224282203305E+04   -0.11055E-03   -0.10863E-03  6225   0.640E-02
   1 F= -.22428220E+04 E0= -.22428220E+04  d E =-.100803E-17

  FREE ENERGIE OF THE ION-ELECTRON SYSTEM (eV)
  ---------------------------------------------------
  free  energy   TOTEN  =     -2242.82203305 eV

  energy  without entropy=    -2242.82203305  energy(sigma->0) =    -2242.82203305

 dipolmoment           0.000000      0.000000      0.392497 electrons x Angstroem

 POSITION                                       TOTAL-FORCE (eV/Angst)
 -----------------------------------------------------------------------------------
     10.12531     10.59456     21.88488        -0.022449     -0.000603      0.053857
     11.45655     11.32152     24.20483        -0.001417      0.022435      0.113047
      2.92639      9.91354      8.81466         0.087618      0.004976     -0.002395
      3.57840      0.63638      8.95014         0.009487      0.071253     -0.063356
      3.99412      7.06263     10.05409         0.033135     -0.017394     -0.024656
      3.72316      4.04169     10.52092         0.089556      0.031093     -0.093894
     11.08828      9.94910     10.44656         0.032348     -0.013802     -0.072171
      7.04414      2.17743     10.84979         0.046459      0.068448     -0.062363
      4.67966     12.12165     10.88440         0.021335     -0.127001     -0.100400
     11.64574      6.63754     11.38642        -0.006974      0.018972     -0.066501
      4.26374      0.74499     12.05954         0.024106     -0.033498     -0.037009
      3.06656      9.16853     12.43329         0.012419     -0.006406     -0.078591
      6.04129      5.68327     12.39728         0.109974      0.059004     -0.073190
      6.49547      8.98915     12.75999        -0.013396     -0.059445     -0.054892
      9.57562      3.97140     13.12331         0.075896      0.001717      0.035544
      9.41111      7.78947     13.36302        -0.064624     -0.092865     -0.123993
      6.24291      2.24097     14.00837        -0.019689     -0.183174     -0.014933
      4.66488     12.22963     14.14367        -0.102834      0.009803      0.053841
     11.88749     10.52625     14.63527        -0.008903     -0.036984     -0.060773
      4.16297      4.46820     15.78246        -0.023265      0.025706     -0.110908
      7.61170      8.72113     15.96679         0.010605      0.137904     -0.144275
      2.63690      7.50481     15.98600         0.060168      0.109576     -0.029140
      5.16813      1.78652     17.18662         0.108082      0.008745      0.021267
      7.25300     12.11335     17.59395         0.075518      0.190485      0.009298
      1.38948      4.77828     17.72624        -0.039557      0.009261     -0.069843
     10.68666     10.13819     17.90867        -0.046734     -0.174968      0.250074
      5.87849      7.04565     18.00531         0.080536      0.014437     -0.093729
      1.93768      1.66399     18.69184         0.033967      0.117198     -0.048724
      7.98977      8.69361     19.24873        -0.084370      0.027831     -0.028591
      4.38721      4.09591     19.56110        -0.063130     -0.115753      0.188849
      7.22214      0.62851     19.64496        -0.094970     -0.012608      0.021128
      7.78789      4.05511     19.84796         0.009342     -0.086073     -0.010099
      2.58339     12.20706     20.15848        -0.023752      0.054933     -0.076746
     10.51319      2.73837     20.83046        -0.021751      0.002063      0.064284
      9.56495     10.52805     21.09095        -0.032547      0.018309     -0.118593
      5.50733      7.31535     21.16784         0.035400      0.011689      0.074538
      2.05198      5.30070     21.54334         0.035622      0.053924      0.053348
      3.02396      1.30210     22.01944         0.080483      0.117858     -0.105279
     11.29746     10.91517     23.35046         0.045596      0.008324      0.001224
      4.90293      2.06856     10.16195        -0.015441      0.003468      0.061240
      2.15691      8.33148     10.38285        -0.010999      0.014608      0.019463
      4.83654      7.65571     12.07526        -0.026960      0.023828      0.047738
      5.02965     10.63188     12.54089         0.010758      0.020351      0.008408
      7.34836      3.70010     12.66628         0.034403      0.000856      0.031564
     11.26410      8.86066     12.50677         0.010524      0.020911     -0.000114
     10.63875      5.90982     13.28890        -0.009956     -0.127873     -0.026359
      8.45916     10.22328     17.45856        -0.120434      0.053107      0.326292
      3.41118      3.21611     17.57104         0.055021      0.037796      0.104422
      6.13698      2.65056     19.16259        -0.024208      0.062263      0.011624
      6.15484      5.55839     19.78005        -0.018204     -0.027145      0.022721
     10.97430     11.83599     19.59410        -0.001969     -0.055312      0.000474
      1.54834      3.87443     19.81376        -0.006665      0.011350      0.025899
      1.14646      0.84752     20.67627         0.015709      0.035357      0.014422
      4.51867     12.02603      8.17972        -0.015636      0.045480      0.084786
      2.21570      2.67801      8.88548         0.032152     -0.019964      0.021464
      9.26582      1.22755     10.58155         0.027137      0.021603      0.003286
      2.32985     11.23429     11.10518         0.002051      0.036165      0.014468
      4.15897      3.54662     13.19804         0.049094     -0.058180     -0.122173
      4.41239      0.30946     14.84933        -0.060223     -0.005079     -0.031049
      5.53849      6.72809     15.36350         0.055212      0.011843      0.051426
     10.62488      8.39092     15.77004        -0.007581      0.024092     -0.015967
      5.64282     10.49459     16.15540         0.001286      0.030061      0.027359
      2.23127      9.33218     17.73770        -0.046231     -0.003116      0.134302
      3.50200      6.18511     18.09102         0.119389     -0.164609      0.069886
      7.87344     12.67225     21.13776         0.016436     -0.012602      0.010673
      7.80546      8.43381     21.95354        -0.049807     -0.001918     -0.055815
      1.30557      3.20510     22.98073         0.026356      0.002560      0.000088
      7.69342      3.94960      9.81946        -0.115387     -0.032751     -0.015693
      7.78459      6.69020      9.52147        -0.041526     -0.133549      0.040579
      7.18625      9.49723     10.70533        -0.006032      0.016684      0.006735
      9.38125     11.29328     11.01198        -0.044792      0.019499      0.033525
     11.15712      2.60933     12.89250        -0.004938      0.020546     -0.082639
     10.13437     11.68464     13.73258         0.020337     -0.006213     -0.008926
      8.99279      3.66923     15.19417         0.057569      0.019532      0.009133
     11.15690     11.80202     16.46428         0.065267      0.060870     -0.053896
      9.02268      1.30621     16.91495        -0.006322     -0.003672      0.095638
      8.25109      4.10442     17.76119         0.250297      0.112627     -0.340211
     10.43819      5.98450     18.17476         0.059283      0.018708     -0.061194
      4.18784     10.88999     19.80313        -0.040046     -0.017064      0.034384
     11.51726      6.81100     20.82398         0.053837     -0.124023     -0.011595
     12.63170     11.59248     21.93145        -0.014160     -0.039768     -0.098942
      9.63344      8.44181      9.89645         0.046886      0.057291      0.013186
     10.13792      4.94255     10.33374         0.039972      0.062308      0.099338
      2.29558      5.38463     10.99557        -0.141701     -0.063964      0.013348
      7.75704      6.74480     12.74579         0.001249     -0.008651      0.022235
      9.18406      0.82150     14.15887         0.043564      0.003014     -0.023750
      2.90329      8.37033     14.22987        -0.287698     -0.049154     -0.002148
      2.80674     11.51756     14.42116         0.108316      0.089305      0.120276
      1.42639      1.56741     15.40058         0.012930     -0.044207     -0.088981
     10.88600      3.07388     17.48150        -0.016166     -0.094175     -0.147212
      2.85320     12.63084     17.68959        -0.009475      0.153840     -0.056711
      3.28777      0.27800     18.18014        -0.140605     -0.130687     -0.064679
      8.90623      1.67067     20.15313         0.058038      0.043408     -0.052785
     12.55485      8.64779     22.73779         0.043819      0.034300      0.024404
      3.84193      2.69280     20.89102        -0.069883      0.036451     -0.098410
      3.77130      6.35283     21.43356        -0.074515     -0.085678     -0.112322
      4.49322     10.18176     22.60843         0.007117     -0.032006      0.038182
     11.73389     10.18217      7.99840         0.043626      0.015929      0.183305
      4.92274      8.82602      8.96001        -0.075401      0.082110     -0.005206
      5.41995      5.42847     10.01263         0.044923     -0.118466      0.128420
      6.90141     12.34835     10.27937        -0.041714      0.097453      0.034862
      2.02786      0.67392     12.11412        -0.069519      0.051194      0.058414
      6.51587      0.68466     12.44058        -0.058433      0.003097      0.015770
      8.20899      9.71068     13.97556        -0.026297     -0.001314      0.118479
      2.00908      5.13781     15.35889         0.038495     -0.018565      0.021100
      6.18406      3.41374     15.92593        -0.065387      0.008677      0.200962
      6.56053      0.14769     17.39287        -0.176437      0.008689     -0.000284
      8.03369      7.14290     17.51320        -0.019210     -0.217189      0.046736
      5.72110      8.77793     19.31947        -0.033776      0.023752     -0.054068
     10.19868      8.81808     19.64333         0.083476     -0.034040      0.075533
      9.34194      4.78840     21.20019         0.011922      0.000584     -0.070676
 -----------------------------------------------------------------------------------
    total drift:                               -0.025515      0.019623     -0.247178
```

For H₂O alone:

```
  FREE ENERGIE OF THE ION-ELECTRON SYSTEM (eV)
  ---------------------------------------------------
  free  energy   TOTEN  =       -15.06444121 eV

  energy  without entropy=      -15.06444121  energy(sigma->0) =      -15.06444121
```

So E = −2242.8220 − (−2226.0986) − (−15.0644) = −1.659 eV, against PET-MAD's −1.636. The largest force on the molecule's atoms is 0.12 eV/Å.

With H₂O:

```
       N       E                     dE             d eps       ncg     rms          rms(c)
DAV:   1    -0.224229176647E+04   -0.22423E+04   -0.21235E+01  8205   0.182E+01    0.527E+00
DAV:   2    -0.224219443240E+04    0.97334E-01   -0.31823E+00  9780   0.813E+00    0.315E+00
DAV:   3    -0.224217301126E+04    0.21421E-01   -0.48272E-01 10050   0.297E+00    0.199E+00
DAV:   4    -0.224217316424E+04   -0.15298E-03   -0.14741E-01 10245   0.129E+00    0.654E-01
DAV:   5    -0.224217252018E+04    0.64406E-03   -0.25810E-02  8745   0.646E-01    0.362E-01
DAV:   6    -0.224217277617E+04   -0.25598E-03   -0.59018E-03  8715   0.280E-01    0.273E-01
DAV:   7    -0.224217289397E+04   -0.11780E-03   -0.13842E-03  7920   0.132E-01    0.959E-02
DAV:   8    -0.224217303487E+04   -0.14090E-03   -0.25294E-04  4845   0.884E-02    0.308E-02
DAV:   9    -0.224217319587E+04   -0.16100E-03   -0.12569E-04  4200   0.431E-02    0.201E-02
DAV:  10    -0.224217340666E+04   -0.21079E-03   -0.11077E-04  4245   0.367E-02    0.116E-02
DAV:  11    -0.224217355787E+04   -0.15121E-03   -0.78500E-05  4290   0.285E-02    0.889E-03
DAV:  12    -0.224217366300E+04   -0.10513E-03   -0.47853E-05  4230   0.253E-02
   1 F= -.22421737E+04 E0= -.22421737E+04  d E =-.518634E-28

  FREE ENERGIE OF THE ION-ELECTRON SYSTEM (eV)
  ---------------------------------------------------
  free  energy   TOTEN  =     -2242.17366300 eV

  energy  without entropy=    -2242.17366300  energy(sigma->0) =    -2242.17366300

 dipolmoment           0.000000      0.000000      0.499619 electrons x Angstroem

 POSITION                                       TOTAL-FORCE (eV/Angst)
 -----------------------------------------------------------------------------------
      2.61718      0.99367     25.04286         0.050563     -0.050596      0.063620
      2.56225      1.31866     23.48772         0.038421     -0.025708     -0.060866
      2.92639      9.91354      8.81466         0.089482      0.001044     -0.006093
      3.57840      0.63638      8.95014         0.014228      0.066954     -0.055901
      3.99412      7.06263     10.05409         0.033646     -0.020250     -0.026007
      3.72316      4.04169     10.52092         0.089298      0.034861     -0.091382
     11.08828      9.94910     10.44656         0.027716     -0.010927     -0.068313
      7.04414      2.17743     10.84979         0.043166      0.062966     -0.056324
      4.67966     12.12165     10.88440         0.021837     -0.122307     -0.094664
     11.64574      6.63754     11.38642        -0.004939      0.018935     -0.065931
      4.26374      0.74499     12.05954         0.026371     -0.030833     -0.029833
      3.06656      9.16853     12.43329         0.012366     -0.010590     -0.066874
      6.04129      5.68327     12.39728         0.110655      0.061532     -0.067214
      6.49547      8.98915     12.75999        -0.012172     -0.058583     -0.045604
      9.57562      3.97140     13.12331         0.075000      0.002091      0.032741
      9.41111      7.78947     13.36302        -0.067901     -0.090383     -0.121682
      6.24291      2.24097     14.00837        -0.026391     -0.182043     -0.006011
      4.66488     12.22963     14.14367        -0.090401      0.008642      0.059502
     11.88749     10.52625     14.63527        -0.009498     -0.038691     -0.081147
      4.16297      4.46820     15.78246        -0.034420      0.036832     -0.031384
      7.61170      8.72113     15.96679         0.022477      0.113016     -0.114977
      2.63690      7.50481     15.98600         0.073601      0.079074     -0.008511
      5.16813      1.78652     17.18662         0.079760      0.016837      0.067703
      7.25300     12.11335     17.59395         0.129014      0.080740      0.168323
      1.38948      4.77828     17.72624         0.038266     -0.043259     -0.049187
     10.68666     10.13819     17.90867        -0.060928     -0.100159     -0.059680
      5.87849      7.04565     18.00531         0.074707     -0.045978      0.000812
      1.93768      1.66399     18.69184        -0.010213      0.039574      0.089138
      7.98755      8.79356     19.30216         0.028266      0.004555     -0.048724
      4.27339      3.94876     19.71558        -0.065442     -0.131391      0.130672
      7.20248      0.56043     19.62346        -0.105468      0.020446      0.011476
      7.70849      3.99231     19.81778         0.019742     -0.062316      0.087691
      2.48881     12.04950     20.17407         0.064041      0.050796     -0.069435
     10.44608      2.77411     20.74971         0.023177      0.039645      0.090414
     10.13800     10.33551     21.15574        -0.067635     -0.008097     -0.100752
      5.58964      7.17799     21.18840        -0.021556     -0.011298      0.086535
      2.03900      5.36549     21.63978         0.020971      0.005753      0.077080
      2.80277      1.04458     22.00146         0.032821      0.121409     -0.019255
      2.21989      1.59652     24.41627        -0.074772      0.106090     -0.046030
      4.90293      2.06856     10.16195        -0.016271      0.004231      0.055511
      2.15691      8.33148     10.38285        -0.010701      0.015040      0.014525
      4.83654      7.65571     12.07526        -0.026583      0.023827      0.040747
      5.02965     10.63188     12.54089         0.011112      0.021019      0.002507
      7.34836      3.70010     12.66628         0.035164      0.002200      0.026215
     11.26410      8.86066     12.50677         0.009899      0.021415     -0.005441
     10.63875      5.90982     13.28890        -0.010147     -0.126585     -0.032236
      8.45916     10.22328     17.45856        -0.063719     -0.083621      0.173866
      3.41118      3.21611     17.57104        -0.000477     -0.011859      0.134420
      6.05323      2.56523     19.23834        -0.009132      0.042629      0.011806
      6.07880      5.46964     19.73343        -0.017773     -0.041769      0.017094
     11.08848     11.88676     19.42998         0.015313     -0.051497      0.028883
      1.56931      3.90155     19.83902         0.008675     -0.007178      0.007061
      0.94085      0.79597     20.61455        -0.027251      0.023045      0.008929
      4.51867     12.02603      8.17972        -0.012485      0.045354      0.077688
      2.21570      2.67801      8.88548         0.034946     -0.016689      0.016595
      9.26582      1.22755     10.58155         0.023895      0.025711      0.006616
      2.32985     11.23429     11.10518         0.002629      0.032940      0.011195
      4.15897      3.54662     13.19804         0.049488     -0.056585     -0.127281
      4.41239      0.30946     14.84933        -0.058501     -0.003414     -0.041923
      5.53849      6.72809     15.36350         0.059384      0.022698      0.041618
     10.62488      8.39092     15.77004        -0.003840      0.029836      0.008883
      5.64282     10.49459     16.15540        -0.008103     -0.009078      0.069999
      2.23127      9.33218     17.73770         0.014046      0.048860      0.161937
      3.50200      6.18511     18.09102         0.068754     -0.130935      0.056797
      8.14405     11.85840     20.50374         0.055002     -0.030212      0.010993
      7.90936      8.30851     21.96899        -0.057301      0.011067     -0.048526
      0.97884      3.41186     23.07951         0.059870     -0.001191     -0.030971
      7.69342      3.94960      9.81946        -0.112446     -0.030624     -0.013693
      7.78459      6.69020      9.52147        -0.041801     -0.136701      0.043816
      7.18625      9.49723     10.70533        -0.004782      0.018450      0.006581
      9.38125     11.29328     11.01198        -0.042326      0.022930      0.041481
     11.15712      2.60933     12.89250        -0.007543      0.018838     -0.072672
     10.13437     11.68464     13.73258         0.026999     -0.009025     -0.005535
      8.99279      3.66923     15.19417         0.070929      0.020427      0.017239
     11.15690     11.80202     16.46428         0.065811      0.029105     -0.149949
      9.02268      1.30621     16.91495         0.014288     -0.006274      0.057733
      8.25109      4.10442     17.76119         0.191132      0.062311     -0.406142
     10.43819      5.98450     18.17476         0.030672      0.125003     -0.051741
      4.15032     10.79151     19.98039        -0.119205     -0.023658      0.032377
     11.60953      6.74765     20.67099         0.011141     -0.019135      0.076330
     12.25630     10.64047     21.44111         0.038092      0.008388      0.006204
      9.63344      8.44181      9.89645         0.044549      0.059762      0.009645
     10.13792      4.94255     10.33374         0.039631      0.061384      0.093586
      2.29558      5.38463     10.99557        -0.143756     -0.067489      0.013968
      7.75704      6.74480     12.74579         0.001124     -0.013397      0.014215
      9.18406      0.82150     14.15887         0.043938      0.002573     -0.023320
      2.90329      8.37033     14.22987        -0.284323     -0.042230     -0.009963
      2.80674     11.51756     14.42116         0.100431      0.091133      0.128392
      1.42639      1.56741     15.40058         0.006400     -0.046068     -0.086337
     10.88600      3.07388     17.48150        -0.014017     -0.046151     -0.099737
      2.85320     12.63084     17.68959         0.033238      0.056566      0.061825
      3.28777      0.27800     18.18014        -0.243845     -0.080180     -0.043088
      8.84899      1.68084     20.09758         0.032811      0.014328     -0.067311
      2.42052      8.70861     23.04733         0.067733     -0.073985     -0.033463
      3.69111      2.47294     20.95291        -0.017221      0.186203     -0.146169
      3.81463      6.30931     21.49814         0.004203     -0.070985     -0.141745
      5.37643     11.77721     22.40388        -0.043621     -0.091559      0.046865
     11.73389     10.18217      7.99840         0.041649      0.017233      0.174382
      4.92274      8.82602      8.96001        -0.075561      0.082795     -0.008089
      5.41995      5.42847     10.01263         0.043011     -0.116423      0.121200
      6.90141     12.34835     10.27937        -0.044104      0.099173      0.033690
      2.02786      0.67392     12.11412        -0.072193      0.051932      0.056840
      6.51587      0.68466     12.44058        -0.058070      0.003402      0.018519
      8.20899      9.71068     13.97556        -0.021627      0.003876      0.108919
      2.00908      5.13781     15.35889         0.015223     -0.015925      0.003674
      6.18406      3.41374     15.92593        -0.010572      0.005402      0.187431
      6.56053      0.14769     17.39287        -0.126446      0.119652     -0.287192
      8.03369      7.14290     17.51320        -0.140933     -0.035380      0.192452
      5.71652      8.73166     19.40178        -0.050188      0.017307     -0.044761
     10.26243      8.77226     19.62303         0.038117      0.036082      0.091821
      9.23358      4.79344     21.17357        -0.000287     -0.016708     -0.119707
 -----------------------------------------------------------------------------------
    total drift:                               -0.008265     -0.052529      0.154563
```

So E = −2242.1737 − (−2226.0986) − (−15.0644) = −1.011 eV, against PET-MAD's −1.039. Both include the face's own change, which gains 0.195 eV in PET-MAD. Without that, DFT's value is −0.816 eV. The largest force on the molecule's atoms is 0.14 eV/Å.

### Result

| Molecule | PET-MAD (eV) | DFT at that geometry, where checked (eV) | Closest contacts (Å) |
| --- | --- | --- | --- |
| CO₂ | −2.18 |  | C–O 1.33, O–O 2.22 |
| CO | −2.07 | −0.95 | C–O 1.16, O–O 2.32 |
| H₂O, split | −1.64 | −1.66 | H–O 0.97, O–Ag 2.06 |
| NH₃, split | −1.28 or lower |  | H–O 0.98, N–Ag 2.06 |
| NH₃ | −0.89 |  | H–O 1.77, N–K 2.79 |
| H₂O | −0.84 | −0.82 | H–O 1.53, O–O 2.54 |

DFT differs from PET-MAD by +1.12, −0.02 and +0.03 eV. The largest in size, 1.12 eV, is taken as PET-MAD's error bar for the molecules that were checked.

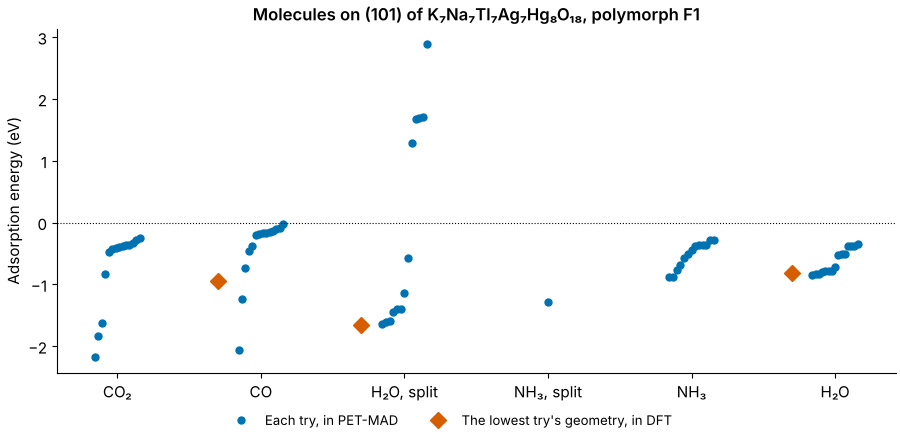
The adsorption energy at the end of each try that counts. Below zero the molecule is bound.

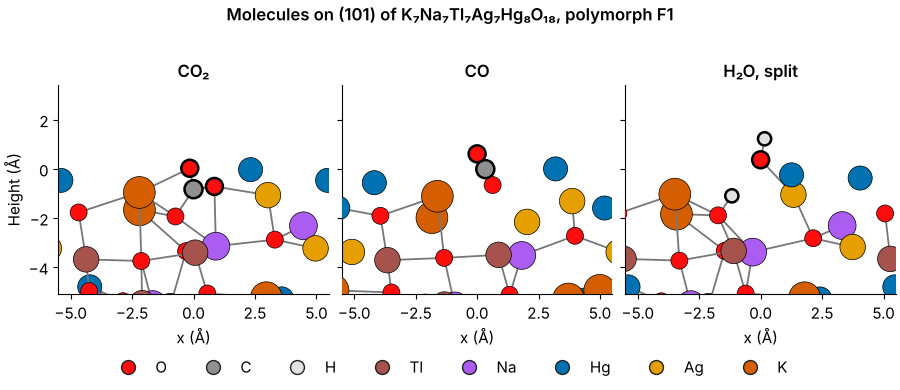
The geometries of the most strongly bound molecules in PET-MAD, seen along y, with a slice of the slab 7.2 Å deep. The molecule's atoms have heavy outlines and are drawn in front, and heights are from the face's outermost atom, which can lie outside the slice.

### Limits

These are static energies at 0 K for one molecule in each cell, with no zero-point energy or entropy. No barrier to splitting was calculated, and a search from random starts can miss the lowest site. Molecules with a spin, such as O₂, were left out, as PET-MAD has none. The lowest try of NH₃, split hadn't finished relaxing, so its energy is an upper bound in PET-MAD. Under CO₂ an atom of the face moves 1.2 Å. Under CO an atom of the face moves 1.6 Å. Under H₂O, split, an atom of the face moves 1.0 Å. Under NH₃, split, an atom of the face moves 1.6 Å. Under NH₃ an atom of the face moves 2.0 Å. Under H₂O an atom of the face moves 1.1 Å. Spin–orbit coupling is left out, though it is strong in Hg and Tl.
